# Simulated properties of K2AgPb3AuO6, polymorph F3 (part 4 of 4)

The nominal charges in K2AgPb3AuO6 are K +1, Ag +1, Pb +2, Au +3 and O -2. A structure search gave the polymorphs and their orderings their names. “The learned potential” is the interatomic potential of that search. PET-MAD and PET-OMat are open learned potentials, and are named wherever they're used. These logs supplement a report on the compound, whose other calculations supply the inputs that aren't derived here.

F3-20, an ordering of polymorph F3, as relaxed in r²SCAN+rVV10 with no U, in fractional coordinates:
P1; a 5.954, b 6.950, c 23.105, α 85.3, β 83.7, γ 85.4
K 0.622 0.760 0.877
K 0.122 0.753 0.876
K 0.874 0.245 0.624
K 0.371 0.251 0.625
K 0.120 0.759 0.376
K 0.620 0.762 0.376
K 0.369 0.269 0.128
K 0.872 0.261 0.126
Ag 0.997 0.010 0.001
Ag 0.247 0.504 0.750
Ag 0.621 0.262 0.376
Ag 0.868 0.762 0.127
Pb 0.720 0.228 0.787
Pb 0.524 0.286 0.966
Pb 0.247 0.004 0.751
Pb 0.959 0.728 0.539
Pb 0.774 0.780 0.715
Pb 0.496 0.508 0.500
Pb 0.201 0.232 0.289
Pb 0.041 0.289 0.462
Pb 0.746 0.012 0.251
Pb 0.461 0.730 0.038
Pb 0.290 0.793 0.214
Pb 0.996 0.510 0.002
Au 0.121 0.256 0.876
Au 0.375 0.749 0.627
Au 0.496 0.008 0.500
Au 0.746 0.512 0.251
O 0.890 0.435 0.919
O 0.353 0.078 0.834
O 0.824 0.788 0.978
O 0.420 0.726 0.775
O 0.342 0.590 0.962
O 0.902 0.924 0.791
O 0.142 0.928 0.668
O 0.608 0.571 0.584
O 0.074 0.282 0.726
O 0.664 0.224 0.524
O 0.592 0.084 0.711
O 0.151 0.427 0.540
O 0.379 0.443 0.419
O 0.863 0.079 0.333
O 0.327 0.792 0.477
O 0.912 0.728 0.275
O 0.841 0.587 0.461
O 0.401 0.933 0.292
O 0.629 0.945 0.170
O 0.108 0.583 0.083
O 0.579 0.296 0.228
O 0.168 0.230 0.026
O 0.091 0.091 0.211
O 0.650 0.430 0.042
K has 6 O at 2.62–2.83 Å; Ag has 2 O at 2.05–2.07 Å; Pb has 4 or 6 O at 2.17–2.59 Å; Au has 2 O at 2.01–2.02 Å.
By those neighbours, the K polyhedra share faces with one another and form chains; no two Ag share an anion; the Pb polyhedra share edges with one another and form chains; no two Au share an anion. All the bonds between cations and anions together form a three-dimensional network.

A calculation below may use another cell or other axes, or relax the structure again.

## Surface energies, cleavage and equilibrium shape of K₂AgPb₃AuO₆, polymorph F3

### Set-up

The slabs are cut from F3-20, the ordering of polymorph F3 that stands for the most weight at 300 K, 52%. Miller indices refer to the conventional P1 cell with a = 5.954, b = 6.950 and c = 23.105 Å, α = 85.3°, β = 83.7° and γ = 85.4°.

A face's energy γ is what it costs to make a unit of its area, found from a slab with two faces: γ = (E_slab − N e_crystal)/2A, where the slab has N atoms and A is the area of one side. It sets which faces a crystal shows, where it cleaves, and how much small particles or thin films pay for their surface.

The many faces and cuts are ranked first in PET-MAD, an open machine-learned potential trained on r²SCAN, with the D3 dispersion correction added. The faces tried are the lattice's densest planes and those whose planes of atoms lie furthest apart. Each is cut between every two planes of atoms, through a plane whose atoms can be shared between the two sides, and along the path that breaks the weakest bonds, which needn't be flat. Every slab has the crystal's own composition. The lowest cuts are relaxed with their middle held, first in their own symmetry and then after a random shake of 0.1 Å.

### The ranking in PET-MAD

| Face | Spacing of lattice planes (Å) | Widest empty space between planes of atoms (Å) | Faces of its kind, with their opposites |
| --- | --- | --- | --- |
| (001) | 22.90 | 0.99 | 2 |
| (010) | 6.91 | 0.94 | 2 |
| (011) | 6.75 | 0.47 | 2 |
| (0 1 −1) | 6.48 | 0.36 | 2 |
| (012) | 6.12 | 1.28 | 2 |
| (100) | 5.90 | 0.33 | 2 |
| (101) | 5.87 | 1.09 | 2 |
| (0 1 −2) | 5.73 | 0.94 | 2 |
| (1 0 −1) | 5.58 | 0.55 | 2 |
| (102) | 5.48 | 0.51 | 2 |
| (2 1 −4) | 2.39 | 1.01 | 2 |
| (0 1 −6) | 3.24 | 0.99 | 2 |

(2 1 −4) gave no usable slab, being too large or rejected as below.

For the cuts that were relaxed the program returned the following, with energies in J/m². Each relaxation has at most 90 steps, and a shake is kept only if it gains over 0.02 J/m² and 4%. A result is rejected if an atom moves over 3 Å, atoms come too close, the slab swells by 2.4 Å or its surface energy falls below −0.03 J/m², which may also drop a real reconstruction. Broken bonds are counted for one surface cell, whose area is given. A bond's cutoff is put in the widest gap among that pair's distances in the crystal, between 1.15 and 1.4 times the shortest, which gives 2.61 Å for Ag–O, 2.56 Å for Au–O, 3.34 Å for K–O and 2.82 Å for Pb–O.

| Face | Atoms | Area (Å²) | Like sides | Broken bonds | Largest move (Å) | As cut | Relaxed | Shaken |
| --- | --- | --- | --- | --- | --- | --- | --- | --- |
| (102) | 104 | 172.3 | no | 14 K–O, 13 Pb–O | 1.05 | 0.943 | 0.671 | 0.671 |
| (101) | 104 | 161.1 | no | 12 K–O, 12 Pb–O | 1.45 | 0.945 | 0.681 | 0.681 |
| (101) | 104 | 161.1 | no | 12 Pb–O, 12 K–O | 1.25 | 0.949 | 0.686 | 0.686 |
| (001) | 104 | 82.5 | no | 2 Ag–O, 12 K–O | 1.01 | 0.918 | 0.695 | 0.695 |
| (001) | 104 | 82.5 | no | 2 Ag–O, 12 K–O | 1.01 | 0.922 | 0.697 | 0.697 |
| (100) | 104 | 160.0 | no | 12 K–O, 14 Pb–O | 2.57 | 1.024 | 0.728 | 0.728 |
| (100) | 104 | 160.0 | no | 13 Pb–O, 2 Ag–O, 12 K–O, 1 Au–O | 2.04 | 1.461 | 0.737 | rejected |
| (001) | 52 | 41.2 | no | 2 Pb–O, 4 K–O | 1.06 | 0.937 | 0.737 | 0.737 |
| (001) | 52 | 41.2 | no | 2 Pb–O, 4 K–O | 1.06 | 0.964 | 0.753 | 0.753 |
| (102) | 104 | 172.3 | no | 13 Pb–O, 12 K–O, 2 Ag–O, 1 Au–O | 1.89 | 1.437 | 0.764 | 0.764 |
| (100) | 104 | 160.0 | no | 1 Au–O, 12 Pb–O, 12 K–O | 1.92 | 1.057 | 0.776 | 0.776 |
| (0 1 −2) | 104 | 164.9 | no | 8 Pb–O, 16 K–O | 1.06 | 0.980 | 0.780 | 0.780 |
| (0 1 −2) | 104 | 164.9 | no | 8 Pb–O, 16 K–O | 1.04 | 0.992 | 0.785 | 0.785 |
| (1 0 −1) | 104 | 169.3 | no | 1 Ag–O, 12 K–O, 12 Pb–O, 1 Au–O | 1.75 | 1.088 | 0.790 | 0.790 |
| (1 0 −1) | 104 | 169.3 | no | 2 Ag–O, 12 K–O, 13 Pb–O | 1.17 | 1.050 | 0.793 | 0.793 |
| (100) | 104 | 160.0 | no | 12 K–O, 12 Pb–O, 1 Ag–O | 1.93 | 1.050 | 0.811 | 0.811 |
| (1 0 −1) | 104 | 169.3 | no | 1 Ag–O, 12 K–O, 12 Pb–O, 1 Au–O | 1.49 | 1.122 | 0.828 | 0.828 |
| (102) | 104 | 172.3 | no | 14 K–O, 13 Pb–O | 1.68 | 1.132 | 0.837 | 0.837 |
| (1 0 −1) | 104 | 169.3 | no | 12 K–O, 16 Pb–O | 1.53 | 1.043 | 0.859 | 0.859 |
| (0 1 −1) | 104 | 145.7 | no | 2 Ag–O, 10 K–O, 9 Pb–O | 1.88 | 1.258 | 0.889 | 0.889 |
| (0 1 −1) | 104 | 145.7 | no | 10 K–O, 2 Ag–O, 9 Pb–O | 1.77 | 1.255 | 0.910 | 0.910 |
| (0 1 −1) | 104 | 145.7 | no | 4 Pb–O, 14 K–O, 3 Ag–O | 1.81 | 1.256 | 0.952 | 0.952 |
| (0 1 −6) | 156 | 291.5 | no | 16 Pb–O, 32 K–O | 1.82 | 1.351 | 0.972 | 0.972 |
| (0 1 −6) | 156 | 291.5 | no | 16 Pb–O, 32 K–O | 1.88 | 1.389 | 0.978 | 0.978 |
| (010) | 104 | 136.7 | no | 10 Pb–O, 1 Au–O, 1 Ag–O, 8 K–O | 1.75 | 1.388 | 0.984 | 0.984 |
| (010) | 104 | 136.7 | no | 1 Ag–O, 10 Pb–O, 1 Au–O, 8 K–O | 1.72 | 1.391 | 0.987 | 0.987 |
| (0 1 −1) | 104 | 145.7 | no | 16 K–O, 10 Pb–O | 2.34 | 1.408 | 0.987 | 0.987 |
| (011) | 104 | 139.9 | no | 2 Pb–O, 4 Ag–O, 4 K–O, 2 Au–O | 1.64 | 1.257 | 0.988 | 0.988 |
| (0 1 −2) | 104 | 164.9 | no | 4 Pb–O, 20 K–O, 2 Ag–O | 1.04 | 1.224 | 0.988 | 0.988 |
| (0 1 −6) | 156 | 291.5 | no | 32 K–O, 16 Pb–O | 1.90 | 1.397 | 0.991 | 0.991 |
| (011) | 104 | 139.9 | no | 8 Pb–O, 1 Au–O, 10 K–O, 2 Ag–O | 1.70 | 1.478 | 1.066 (cut to 40 steps, as more were rejected) | rejected |
| (011) | 104 | 139.9 | no | 2 K–O, 3 Au–O, 5 Pb–O, 3 Ag–O | 1.57 | 1.469 | 1.071 | 1.071 |
| (012) | 104 | 154.4 | no | 4 Au–O, 4 Ag–O | 2.96 | 1.340 | 1.074 | 1.074 |
| (012) | 104 | 154.4 | no | 4 Au–O, 4 Ag–O | 1.33 | 1.359 | 1.096 | 1.096 |
| (012) | 104 | 154.4 | no | 4 Au–O, 4 Ag–O | 1.48 | 1.354 | 1.097 | 1.097 |
| (010) | 104 | 136.7 | no | 16 K–O, 12 Pb–O | 2.88 | 1.835 | 1.180 (cut to 40 steps, as more were rejected) | rejected |
| (010) | 104 | 136.7 | no | 2 Pb–O, 10 K–O, 4 Ag–O, 1 Au–O | 1.08 | 1.443 | 1.248 (cut to 15 steps, as more were rejected) | rejected |
| (012) | 104 | 154.4 | no | 16 K–O, 16 Pb–O | 2.34 | 2.265 | 1.558 | 1.558 |

A face's best cut is its lowest, though a tie within 5% goes to one with like sides, and then to the one with fewest atoms. The whole ranking took 15 minutes on a machine with 16 CPU cores.

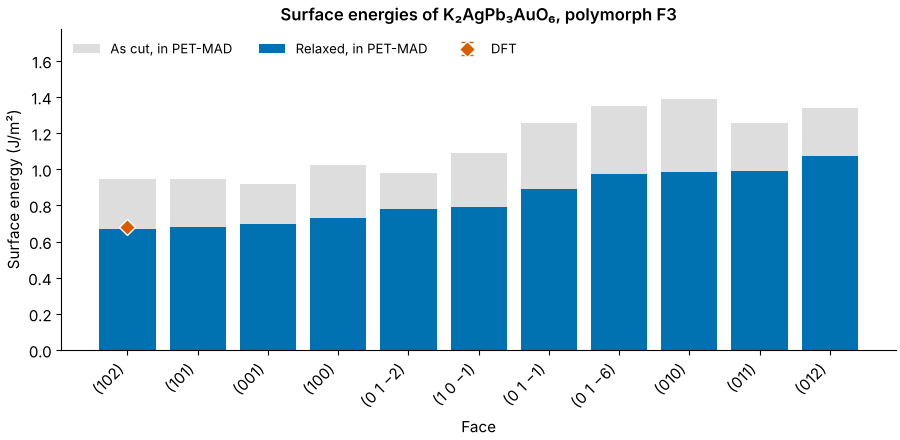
The energy of each face's best cut, before and after relaxing in PET-MAD, and in DFT for the faces that were run there, with their numerical errors where those are larger than the markers.

### The equilibrium shape

By Wulff's construction, the shape of least surface energy for its volume has each face at a distance from the centre in proportion to its γ. A face whose plane lies outside the others' doesn't appear. Where a slab's sides differ, both get their mean energy.

| Face | γ (J/m²) | Share of the area |
| --- | --- | --- |
| (102) | 0.671 | 17% |
| (101) | 0.681 | 10% |
| (001) | 0.695 | 24% |
| (100) | 0.728 | 8% |
| (0 1 −2) | 0.780 | 19% |
| (1 0 −1) | 0.790 | 8% |
| (0 1 −1) | 0.889 | 2% |
| (0 1 −6) | 0.972 | none |
| (010) | 0.984 | none |
| (011) | 0.988 | 13% |
| (012) | 1.074 | 1% |

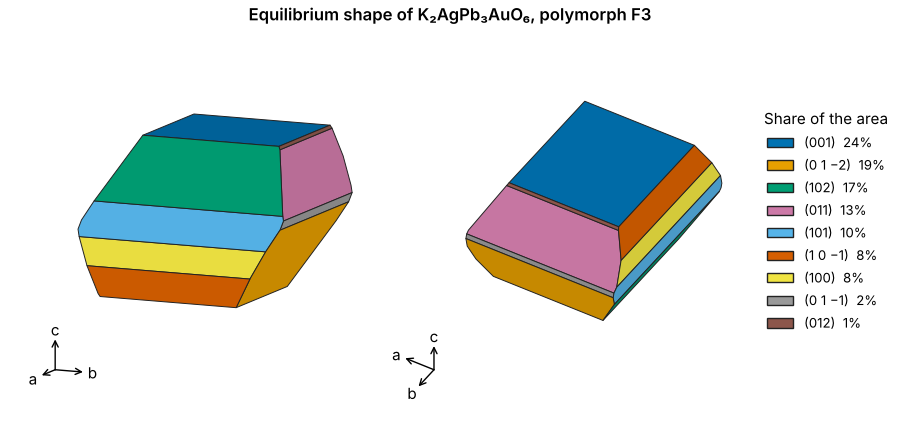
The equilibrium shape by Wulff's construction from PET-MAD's surface energies, seen from two directions. Faces that symmetry makes equal share a colour with their opposites, and the arrows are the cell's edges. It lacks (2 1 −4), which gave no usable slab.

The mean over the area is Σ share × γ = 0.759 J/m², and the faces' spread about it is 14% of that. With the distances in units of γ, the shape has an area of 11.43 and a volume of 2.889, so its shape factor A/V^(2/3) is 5.63, against (36π)^(1/3) = 4.84 for a sphere. The crystal has 18.17 Å³ an atom, so a particle whose volume is that of a cube of side L has a surface energy per atom of 47.35 meV/Å² × 5.63 × 18.17 Å³/L, which is 97 meV for 5 nm, 24 meV for 20 nm and 5 meV for 100 nm.

### Slabs in DFT

The face (102) is calculated in r²SCAN+rVV10, in VASP with a 600 eV cutoff. Each run starts from PET-MAD's slab. After each DFT point, the next geometry is the least of PET-MAD's energy with its slope corrected to DFT's forces, within 0.2 Å.

#### The (102) face

The slab has 104 atoms in 2 repeats of the crystal, and as cut is 12.6 Å thick between its outermost atoms, with 15.6 Å of vacuum. Its surface cell is 6.950 by 24.808 Å at 87.8°, with an area of 172.28 Å², and its k-mesh is 3×1×1. The cut breaks 14 K–O bonds and 13 Pb–O bonds in each surface cell. For speed the projectors are applied in real space, here and in the crystal's run. Its two sides differ, so a dipole correction is applied, and the energy is the mean of the two. The 49 atoms nearest the middle are held.

The crystal itself is calculated first, in a cell with the same surface vectors and a 3×1×4 mesh, so that errors of the mesh cancel. VASP printed:

```
  FREE ENERGIE OF THE ION-ELECTRON SYSTEM (eV)
  ---------------------------------------------------
  free  energy   TOTEN  =     -1199.43170866 eV

  energy  without entropy=    -1199.43170866  energy(sigma->0) =    -1199.43170866

 POSITION                                       TOTAL-FORCE (eV/Angst)
 -----------------------------------------------------------------------------------
      4.72225     18.85472      4.94778         0.000849     -0.011399     -0.000951
      1.81833     18.35575      1.06963        -0.000456      0.008745     -0.000822
      7.25015     20.19179      5.22940         0.010322     -0.009110     -0.000516
      6.24224     17.01665      0.79429        -0.004020      0.014277     -0.003383
      5.61508     20.96341      2.40949         0.008402     -0.013058     -0.006462
      7.88162     16.23784      3.60785        -0.007225      0.007948      0.004801
      7.79098     13.20698      3.57983         0.001844     -0.009556     -0.002690
      5.36616     10.43900      5.20873        -0.006883      0.014011      0.001184
      3.37567     14.53752      3.84393         0.005433     -0.014332      0.001863
      2.86721      9.09276      4.85615        -0.014133      0.006337     -0.001641
      1.74300     15.32066      1.03404         0.008102     -0.012491     -0.007989
      4.06722     10.59637      2.22871        -0.008726      0.012949      0.002521
      4.05406      7.61489      2.14558         0.009845     -0.010763     -0.003146
      1.59309      4.78154      3.85544        -0.009647      0.011916      0.002332
      6.56550      8.92044      2.49891         0.006606     -0.007084      0.006370
      6.01712      3.49732      3.49084        -0.011415      0.008668     -0.004658
      5.35688      7.42483      5.13840         0.015717     -0.010478     -0.001199
      0.28192      4.99234      0.86684        -0.015757      0.011815      0.003663
      0.24212      2.00801      0.78359         0.013156     -0.008840     -0.002972
      4.73831     -0.83018      2.46160        -0.001781      0.009078      0.006082
      2.76628      3.29685      1.14802         0.013557     -0.009845      0.004265
      3.15379     22.65437      2.15998        -0.006453      0.014049     -0.005539
      1.55525      1.80209      3.77317         0.006676     -0.012457     -0.003730
      4.80317     21.89073      4.98347        -0.013208      0.007572      0.006911
      6.77024     18.61592      3.01599         0.000892      0.002180      0.000248
      6.48573     19.72535      0.26596         0.002033      0.001426     -0.001211
      2.83136     12.92902      1.62825         0.003098      0.000940     -0.002011
      3.10922     11.81391      4.36630        -0.000056      0.003386     -0.001584
      6.04850      7.33267      0.25396        -0.000902     -0.000256     -0.000454
      6.30824      6.21077      3.00264        -0.000938      0.000088     -0.000849
      2.76393     -0.52328      4.38238         0.002761      0.000679      0.001834
      2.46645      0.57848      1.64137         0.000206      0.002259     -0.001470
      1.49385     22.53943      0.94556         0.006716      0.012026      0.010025
      5.04786     14.63347      5.05843        -0.002862     -0.001395      0.002109
      2.82802      6.19474      3.00042        -0.007254      0.001182     -0.003401
      5.94673      0.59754      1.62176         0.014975     -0.017247      0.009568
      3.03031     19.74210      0.26629        -0.000291      0.001168     -0.001370
      6.57335     11.83711      4.39917         0.002386      0.003768     -0.003021
      1.24458      8.99906      3.67542        -0.000498      0.001236     -0.004258
      4.39200      3.39727      2.31885        -0.000459     -0.004073      0.005255
      2.94493     16.56365      2.56455         0.004165      0.006557     -0.003705
      3.60037     20.63696      3.45422        -0.003153     -0.009647      0.001209
      1.57465     14.64469      5.06391        -0.001839      0.000179      0.001082
      6.06361     10.99714      1.15568         0.004904      0.005343     -0.002923
      6.67582     15.00031      2.07876        -0.007135     -0.006839      0.002786
      4.71466      9.00445      3.68322        -0.001697     -0.001881     -0.000746
      2.73154      3.12548      5.22926         0.006787     -0.002473     -0.005399
      2.90588      9.27137      0.76746        -0.007388     -0.003289      0.003105
      0.91700      3.39629      2.31955        -0.003100      0.001647      0.001613
      6.79347     22.23879      3.89836         0.001066      0.003839     -0.006122
      6.53093      1.39428      4.89180        -0.011916      0.001355      0.002970
      4.97168     22.56715      0.95301        -0.001304     -0.000113      0.002426
 -----------------------------------------------------------------------------------
    total drift:                                0.007034     -0.001182     -0.005237
```

Its 52 atoms have −1199.4317 eV, or −23.06599 eV each, and its largest force is 0.025 eV/Å. Those leftover forces are taken off the slab's, and the work that they do is added back to its energy, so that only the face moves the atoms.

The slab's point 1:

```
       N       E                     dE             d eps       ncg     rms          rms(c)
DAV:   1    -0.238453047883E+04   -0.23845E+04   -0.22297E+01  4136   0.202E+01    0.104E+01
DAV:   2    -0.238466190357E+04   -0.13142E+00   -0.38259E+00  4744   0.881E+00    0.999E+00
DAV:   3    -0.238435734681E+04    0.30456E+00   -0.35677E-01  4672   0.411E+00    0.857E+00
DAV:   4    -0.238433082312E+04    0.26524E-01   -0.24863E-01  4696   0.236E+00    0.808E+00
DAV:   5    -0.238493570647E+04   -0.60488E+00   -0.66668E-01  4976   0.654E+00    0.934E+00
DAV:   6    -0.238434685807E+04    0.58885E+00   -0.58826E-01  4688   0.272E+00    0.540E+00
DAV:   7    -0.238423425449E+04    0.11260E+00   -0.41408E-01  4896   0.293E+00    0.398E+00
DAV:   8    -0.238418677761E+04    0.47477E-01   -0.39077E-01  4632   0.175E+00    0.143E+00
DAV:   9    -0.238418811833E+04   -0.13407E-02   -0.69310E-02  4568   0.811E-01    0.954E-01
DAV:  10    -0.238418479482E+04    0.33235E-02   -0.16034E-02  4664   0.595E-01    0.878E-01
DAV:  11    -0.238418382498E+04    0.96984E-03   -0.13506E-02  4656   0.447E-01    0.873E-01
DAV:  12    -0.238418395731E+04   -0.13232E-03   -0.97905E-03  4464   0.405E-01    0.770E-01
DAV:  13    -0.238418153576E+04    0.24215E-02   -0.55109E-03  4280   0.325E-01    0.539E-01
DAV:  14    -0.238418109751E+04    0.43825E-03   -0.21921E-03  4280   0.174E-01    0.212E-01
DAV:  15    -0.238418166719E+04   -0.56968E-03   -0.12756E-03  4104   0.122E-01    0.122E-01
DAV:  16    -0.238418197560E+04   -0.30841E-03   -0.37400E-04  3272   0.100E-01    0.194E-01
DAV:  17    -0.238418214823E+04   -0.17263E-03   -0.32301E-04  3408   0.969E-02    0.150E-01
DAV:  18    -0.238418232276E+04   -0.17453E-03   -0.28610E-04  3136   0.548E-02    0.101E-01
DAV:  19    -0.238418256831E+04   -0.24555E-03   -0.70936E-05  2280   0.315E-02    0.470E-02
DAV:  20    -0.238418270499E+04   -0.13668E-03   -0.31154E-05  2008   0.264E-02    0.628E-02
DAV:  21    -0.238418287011E+04   -0.16512E-03   -0.71966E-05  2016   0.303E-02    0.441E-02
DAV:  22    -0.238418312009E+04   -0.24997E-03   -0.10505E-04  2344   0.285E-02    0.193E-02
DAV:  23    -0.238418325604E+04   -0.13596E-03   -0.26643E-05  1992   0.223E-02    0.263E-02
DAV:  24    -0.238418332429E+04   -0.68245E-04   -0.23846E-05  1976   0.184E-02    0.176E-02
DAV:  25    -0.238418345378E+04   -0.12949E-03   -0.31818E-05  2048   0.185E-02    0.268E-02
DAV:  26    -0.238418362988E+04   -0.17609E-03   -0.66228E-05  2224   0.190E-02    0.114E-02
DAV:  27    -0.238418371112E+04   -0.81248E-04   -0.19589E-05  2016   0.189E-02    0.131E-02
DAV:  28    -0.238418380360E+04   -0.92476E-04   -0.30703E-05  2048   0.150E-02    0.171E-02
DAV:  29    -0.238418382232E+04   -0.18720E-04   -0.17296E-05  2000   0.176E-02
   1 F= -.23841838E+04 E0= -.23841755E+04  d E =-.166278E-01

  FREE ENERGIE OF THE ION-ELECTRON SYSTEM (eV)
  ---------------------------------------------------
  free  energy   TOTEN  =     -2384.18382232 eV

  energy  without entropy=    -2384.16719457  energy(sigma->0) =    -2384.17550844

 dipolmoment           0.000000      0.000000     -0.434813 electrons x Angstroem

 POSITION                                       TOTAL-FORCE (eV/Angst)
 -----------------------------------------------------------------------------------
      0.90853     12.85025      8.03067        -0.067393     -0.001596      0.143049
      3.41432     14.42879      8.16650        -0.007075     -0.002067      0.072927
      4.60946     18.79782      9.29049        -0.030383     -0.011938      0.059357
      5.42259      7.20488      9.36509         0.172770      0.119021      0.123788
      5.06425     10.48358      9.55868         0.215132      0.150074     -0.051253
      7.23273     20.18565      9.52998        -0.069398     -0.010645      0.040000
      1.55592     24.52754     10.45262        -0.041768     -0.106207      0.026010
      6.80096     14.76883     10.40662        -0.053265      0.033558     -0.017534
      0.49832      2.59886     10.57667        -0.044223      0.097880     -0.042890
      2.25244     12.95606     10.84554         0.040680      0.012976     -0.126614
      2.29304     15.94974     10.81384         0.029216      0.099754     -0.084283
      3.22855      0.95225     10.90849         0.057039     -0.008510     -0.006661
      4.52857      5.34343     11.82911        -0.036190     -0.059996     -0.138966
      3.62830     20.38291     11.84351         0.133846      0.145930      0.053217
      4.54173      8.32491     11.91224        -0.146571     -0.146522     -0.181570
      6.08960     18.69195     12.09302         0.132022     -0.507517      0.603645
      6.16619     21.68827     12.14512        -0.391233     -0.354915      0.049853
      7.04001      6.64898     12.18244         0.296008      0.015931      0.514608
      6.49163      1.22586     13.17437         0.163720     -0.146048      0.213028
      1.31591     10.93552     13.26336        -0.100835      0.105173      0.283595
      1.40655     13.96638     13.29138         0.054814      0.078411      0.778951
      2.98313     24.32054     13.45669        -0.159202     -0.255869     -0.111646
      3.85018     12.26606     13.52746        -0.003394     -0.103774      0.523425
      2.06760      2.51008     13.53897         0.115978      0.167853      0.171782
      3.34172      6.82130     14.53967         0.026504      0.065409      0.104095
      5.19676     16.58326     14.63131        -0.025257     -0.182334      0.470897
      5.27768     19.61927     14.66700         0.098228     -0.195327      0.603998
      5.83140      5.15337     14.82192         0.141974      0.204941      0.105983
      5.84067      8.16754     14.89226        -0.010363      0.185910      0.123872
      0.77508     17.92033     14.91293        -0.056583     -0.213051      0.380658
      2.14451     22.25500     15.95048         0.133889     -0.265469      0.004570
      7.19126     12.47373     15.96117        -0.058786      0.044175      0.428724
      1.23095      0.44942     16.03372         0.127269      0.051088      0.234071
      2.69202     10.77774     16.20093         0.080938      0.136764      0.265714
      2.76736     13.81283     16.23652        -0.026473     -0.058160      0.503128
      4.66867     23.54384     16.31491        -0.200346      0.087827     -0.182876
      5.06181      3.16967     17.31339        -0.055868     -0.033683     -0.041172
      4.06939     18.15557     17.35554        -0.006378      0.009039     -0.060783
      5.06100      6.12027     17.38435         0.021729      0.044334     -0.097256
      6.48213     16.49242     17.73958        -0.013768      0.002967     -0.125249
      6.66394     19.42072     17.64594        -0.021355     -0.010171     -0.112938
      0.59660      4.44196     17.58490         0.435303      0.043556      0.288373
      0.97645     23.89452     18.57964        -0.065533      0.008434     -0.025624
      1.78256     11.94213     18.62706         0.016561     -0.011476     -0.148126
      3.73144     22.22560     18.97240         0.026939     -0.054142      0.039421
      2.70490      0.29259     18.96680         0.028995      0.030399      0.011430
      3.68460      4.91718     19.93197        -0.172679      0.029436      0.056989
      5.31939     17.79780     20.05667         0.011496     -0.021601     -0.105448
      3.39589     11.84597      7.69077        -0.042891      0.034505      0.035017
      7.06681      5.31300      9.88432        -0.032157     -0.085941     -0.004925
      6.96827     17.62020      9.02163        -0.004348     -0.002061      0.059623
      3.12724     10.57463     11.19423        -0.033244      0.037395      0.051209
      3.83223     23.15648     10.86118        -0.004376      0.095074     -0.004211
      6.78275      3.93931     12.68617        -0.055238     -0.023133     -0.171446
      7.24475     16.34445     12.69951        -0.040388      0.189921     -0.725222
      3.58374      9.54245     14.04982         0.090536     -0.071173     -0.137387
      4.19181     21.99517     14.06591        -0.080134      0.214056     -0.330835
      6.99753      2.78975     15.42085         0.022418     -0.175962      0.253959
      7.43476     15.18243     15.43285        -0.004066      0.055395      0.133333
      3.68330      8.17393     16.87705         0.040458     -0.028581     -0.037196
      4.51508     20.90463     16.88933         0.004756      0.021718      0.011503
      0.46690      1.72935     18.60423        -0.009269     -0.098679     -0.027595
      7.45842     14.06786     18.34734         0.042232     -0.060633      0.010082
      3.64398     19.77712     19.77375         0.060967     -0.007026      0.011673
      5.06526     14.59390      9.32824         0.073510     -0.009728      0.010022
      1.93139     20.23935     10.69545         0.075276     -0.029359      0.027867
      7.36092     23.06759     11.29935         0.026186     -0.090108     -0.005481
      3.30254      3.92327     12.68394        -0.110956     -0.204694      0.038355
      5.52237     12.36201     14.74196        -0.239388     -0.091443     -0.249898
      2.44288     17.99650     16.11244        -0.265266      0.096452     -0.157392
      0.95003     20.84286     16.79634         0.030389     -0.006324      0.031039
      3.85330      1.73893     18.07929         0.054929      0.028931     -0.007643
      6.47207     11.71980      8.87246        -0.109086      0.034239     -0.143495
      3.47410     17.40469     10.11608        -0.008447     -0.078814     -0.067970
      4.86651      1.12581     12.00237        -0.421980     -0.212900      0.307589
      1.71910      6.72760     13.35895        -0.368982     -0.071744     -0.167673
      7.04786      9.56564     14.08270        -0.050456     -0.078543      0.087600
      3.97934     15.19918     15.43318         0.305571      0.288895     -0.052534
      6.34096     23.73724     17.39843        -0.049972     -0.008173      0.100991
      2.21628      4.67166     18.70311        -0.102384     -0.035297     -0.141180
      6.27052      1.22886      9.47223        -0.016757     -0.007261      0.011878
      1.68573     14.38877      9.31118        -0.000852      0.026585     -0.135010
      3.61672      6.85654     10.42361        -0.079375      0.005790     -0.037262
      5.48145     20.16447     10.66445         0.043091      0.169446     -0.072415
      6.32702      8.85667     10.47010        -0.201281     -0.331889      0.107239
      7.15034     12.72885     11.76229        -0.361578     -0.196347      0.164454
      1.39151      1.12483     12.00308         0.551580      0.588148     -0.367846
      3.41944     14.29219     12.24808         0.227251      0.056206     -0.085912
      4.07488     18.36550     13.13774        -0.207433      0.049238     -0.334250
      5.18917      6.73299     13.36675         0.579102      0.424766     -0.271112
      7.26798     19.96733     13.58189         0.094459      0.243258     -0.319339
      1.00923     23.91273     14.57533         0.178055      0.329479     -0.240898
      2.04916     12.37323     14.74743         0.046444     -0.243655     -1.792717
      3.20605      0.85402     14.91279        -0.218221     -0.090098     -0.048011
      3.85490      4.72845     15.93435         0.130860     -0.071123     -0.101733
      5.92071     18.02423     16.11990         0.037022      0.196133     -0.678473
      7.01263      6.45422     16.32257        -0.150912     -0.005021     -0.409680
      0.66375     10.65153     17.24515        -0.031390     -0.005576      0.083792
      2.78803     23.63102     17.50781         0.014768      0.018376      0.027988
      3.66122     12.23417     17.66499        -0.031240     -0.029194      0.131607
      4.39249     16.41034     18.68228        -0.000040      0.004988      0.080210
      5.57787      4.60664     18.90277        -0.059970      0.004484     -0.084775
      7.27759     18.02477     19.23372        -0.029500      0.007210      0.113786
      4.98220     23.65860     19.95391        -0.005014      0.019971     -0.097566
 -----------------------------------------------------------------------------------
    total drift:                                0.000963      0.022452     -0.025684
```

The slab's point 2, which is its lowest:

```
       N       E                     dE             d eps       ncg     rms          rms(c)
DAV:   1    -0.237138590017E+04   -0.23714E+04   -0.19201E+03  4088   0.117E+02    0.141E+01
DAV:   2    -0.238382354739E+04   -0.12438E+02   -0.11892E+02  4168   0.296E+01    0.920E+00
DAV:   3    -0.238444576911E+04   -0.62222E+00   -0.80499E+00  4744   0.995E+00    0.533E+00
DAV:   4    -0.238431201915E+04    0.13375E+00   -0.77000E-01  4792   0.433E+00    0.360E+00
DAV:   5    -0.238428262105E+04    0.29398E-01   -0.34950E-01  4744   0.198E+00    0.264E+00
DAV:   6    -0.238427610932E+04    0.65117E-02   -0.55711E-02  4528   0.792E-01    0.223E+00
DAV:   7    -0.238426687507E+04    0.92342E-02   -0.11203E-01  4624   0.935E-01    0.177E+00
DAV:   8    -0.238428991881E+04   -0.23044E-01   -0.16366E-01  4848   0.118E+00    0.301E+00
DAV:   9    -0.238425507861E+04    0.34840E-01   -0.55011E-02  4608   0.721E-01    0.628E-01
DAV:  10    -0.238426519970E+04   -0.10121E-01   -0.12559E-02  4296   0.285E-01    0.574E-01
DAV:  11    -0.238426502687E+04    0.17284E-03   -0.25317E-03  4528   0.163E-01    0.306E-01
DAV:  12    -0.238426599190E+04   -0.96504E-03   -0.35591E-03  4560   0.168E-01    0.500E-01
DAV:  13    -0.238426496713E+04    0.10248E-02   -0.15166E-03  4264   0.142E-01    0.946E-02
DAV:  14    -0.238426558846E+04   -0.62132E-03   -0.36745E-04  3632   0.545E-02    0.109E-01
DAV:  15    -0.238426574036E+04   -0.15190E-03   -0.39360E-05  2104   0.395E-02    0.365E-02
DAV:  16    -0.238426597163E+04   -0.23127E-03   -0.14124E-04  2744   0.322E-02    0.670E-02
DAV:  17    -0.238426602977E+04   -0.58137E-04   -0.36568E-05  1968   0.253E-02    0.179E-02
DAV:  18    -0.238426612391E+04   -0.94148E-04   -0.23178E-05  1944   0.210E-02    0.299E-02
DAV:  19    -0.238426621058E+04   -0.86670E-04   -0.32837E-05  1968   0.190E-02    0.146E-02
DAV:  20    -0.238426630812E+04   -0.97532E-04   -0.22438E-05  1976   0.170E-02    0.183E-02
DAV:  21    -0.238426641908E+04   -0.11097E-03   -0.36099E-05  2080   0.173E-02    0.167E-02
DAV:  22    -0.238426652023E+04   -0.10115E-03   -0.26646E-05  2048   0.161E-02    0.123E-02
DAV:  23    -0.238426659138E+04   -0.71153E-04   -0.20234E-05  1984   0.153E-02    0.185E-02
DAV:  24    -0.238426666448E+04   -0.73104E-04   -0.25416E-05  2032   0.144E-02    0.123E-02
DAV:  25    -0.238426677035E+04   -0.10587E-03   -0.54430E-05  2152   0.148E-02    0.105E-02
DAV:  26    -0.238426680131E+04   -0.30964E-04   -0.14310E-05  2008   0.133E-02
   1 F= -.23842668E+04 E0= -.23842591E+04  d E =-.153417E-01

  FREE ENERGIE OF THE ION-ELECTRON SYSTEM (eV)
  ---------------------------------------------------
  free  energy   TOTEN  =     -2384.26680131 eV

  energy  without entropy=    -2384.25145957  energy(sigma->0) =    -2384.25913044

 dipolmoment           0.000000      0.000000     -0.534520 electrons x Angstroem

 POSITION                                       TOTAL-FORCE (eV/Angst)
 -----------------------------------------------------------------------------------
      0.82869     12.96708      8.00653        -0.034668     -0.042614      0.007781
      3.41915     14.43322      8.20088        -0.019387     -0.011646     -0.000367
      4.60578     18.83583      9.28445         0.011805     -0.016969     -0.001307
      5.45614      7.18862      9.40885         0.008879      0.004943      0.015306
      5.14447     10.49415      9.59439         0.008257      0.055917     -0.021736
      7.22918     20.20270      9.54350         0.018095     -0.006279     -0.001378
      1.56949     24.50317     10.46042         0.009343     -0.008166      0.011476
      6.78967     14.78651     10.45168         0.003122      0.003144      0.012253
      0.46893      2.58405     10.56518        -0.002812      0.025969      0.005560
      2.24971     12.97623     10.81003        -0.008174     -0.014051     -0.000104
      2.27218     16.00401     10.78787        -0.001733     -0.027388      0.020364
      3.22977      0.97990     10.90204         0.010456      0.000231      0.009602
      4.52857      5.34343     11.82911        -0.065120     -0.039980     -0.152115
      3.62830     20.38291     11.84351         0.167270      0.167052      0.142521
      4.54173      8.32491     11.91224        -0.207153     -0.157758     -0.089955
      6.08960     18.69195     12.09302         0.107528     -0.442029      0.514417
      6.16619     21.68827     12.14512        -0.411834     -0.329745      0.164113
      7.04001      6.64898     12.18244         0.237731      0.001996      0.463489
      6.49163      1.22586     13.17437         0.177277     -0.159158      0.229404
      1.31591     10.93552     13.26336        -0.059477      0.093090      0.312668
      1.40655     13.96638     13.29138         0.093717      0.043326      0.760733
      2.98313     24.32054     13.45669        -0.138042     -0.229862     -0.106546
      3.85018     12.26606     13.52746         0.003053     -0.071834      0.458402
      2.06760      2.51008     13.53897         0.101938      0.175210      0.179266
      3.34172      6.82130     14.53967         0.072420      0.082580      0.085409
      5.19676     16.58326     14.63131        -0.038015     -0.200362      0.462842
      5.27768     19.61927     14.66700         0.083299     -0.192958      0.621616
      5.83140      5.15337     14.82192         0.164115      0.179807      0.115187
      5.84067      8.16754     14.89226         0.011471      0.148054      0.178183
      0.77508     17.92033     14.91293        -0.047386     -0.204485      0.383386
      2.14451     22.25500     15.95048         0.155466     -0.248419      0.036793
      7.19126     12.47373     15.96117        -0.078026      0.019625      0.435368
      1.23095      0.44942     16.03372         0.128375      0.040591      0.271329
      2.69202     10.77774     16.20093         0.070857      0.112480      0.255426
      2.76736     13.81283     16.23652        -0.005867     -0.119197      0.547183
      4.66867     23.54384     16.31491        -0.191774      0.078775     -0.162070
      5.07277      3.18143     17.29428         0.000901     -0.042539     -0.020819
      4.07104     18.14699     17.35275        -0.005916      0.012027     -0.004205
      5.06877      6.12182     17.37085        -0.004111      0.031982     -0.015913
      6.48789     16.48736     17.71456         0.006748     -0.007692     -0.003107
      6.66568     19.41627     17.63787         0.003333      0.008648      0.007880
      0.64959      4.44810     17.69126         0.011154      0.030782     -0.116406
      0.97585     23.87665     18.58281        -0.014225      0.005951     -0.013224
      1.77267     11.92751     18.61095        -0.003716      0.010847      0.008404
      3.74557     22.22600     18.98215         0.000338     -0.006387     -0.008682
      2.71871      0.30441     18.95581        -0.010764     -0.006488     -0.005273
      3.72285      4.96894     20.00113         0.013324     -0.004190     -0.022950
      5.34441     17.78016     20.03930         0.002749     -0.020361      0.001961
      3.31505     11.87334      7.76958        -0.002582      0.005880     -0.003864
      7.00197      5.21637      9.87489        -0.001223      0.009308      0.001162
      6.95801     17.60682      9.16580         0.001708      0.001585     -0.000943
      3.18251     10.62773     11.23442         0.014754      0.011568     -0.007473
      3.86476     23.19744     10.84510        -0.004944      0.006250      0.001318
      6.78275      3.93931     12.68617        -0.045227     -0.040786     -0.155563
      7.24475     16.34445     12.69951        -0.036802      0.200335     -0.675859
      3.58374      9.54245     14.04982         0.070142     -0.080262     -0.130629
      4.19181     21.99517     14.06591        -0.084710      0.204575     -0.359010
      6.99753      2.78975     15.42085         0.057087     -0.165555      0.269650
      7.43476     15.18243     15.43285        -0.008715      0.066737      0.113703
      3.72144      8.18535     16.84978         0.006461     -0.010716      0.002429
      4.51492     20.90487     16.88869         0.000478      0.002189     -0.003584
      0.46792      1.69683     18.59278        -0.002305      0.015142      0.000086
      0.54161     14.06446     18.34084         0.003902      0.000669     -0.002523
      3.72190     19.78032     19.78806         0.012870     -0.003994      0.003381
      5.07011     14.59531      9.35779        -0.021406      0.012635     -0.004671
      1.94001     20.23728     10.69325         0.003922      0.004345      0.009156
      7.39101     23.02924     11.29265         0.029251     -0.023885      0.004699
      3.30254      3.92327     12.68394        -0.108566     -0.199856      0.034799
      5.52237     12.36201     14.74196        -0.226411     -0.080090     -0.240748
      2.44288     17.99650     16.11244        -0.280264      0.088212     -0.168772
      0.95467     20.84169     16.79958         0.017080     -0.014345      0.011122
      3.87479      1.74525     18.06920         0.015177      0.011730     -0.010886
      6.45122     11.78048      8.85346         0.010813     -0.068580      0.022557
      3.46783     17.43647     10.08693         0.002195      0.015174      0.004813
      4.86651      1.12581     12.00237        -0.411229     -0.163342      0.328476
      1.71910      6.72760     13.35895        -0.341769     -0.066041     -0.151606
      7.04786      9.56564     14.08270        -0.022885     -0.053784      0.084590
      3.97934     15.19918     15.43318         0.314825      0.294055     -0.054112
      6.33830     23.72903     17.40347        -0.004697     -0.004532      0.017707
      2.25918      4.68815     18.78078        -0.056652      0.030892      0.057894
      6.26154      1.18192      9.47541        -0.009837     -0.009448      0.001320
      1.66676     14.44543      9.30857         0.010951      0.053578      0.004836
      3.61339      6.85839     10.41630        -0.010311     -0.019937     -0.004665
      5.47842     20.18857     10.66649        -0.003136      0.007993     -0.025102
      6.35213      8.79964     10.53936         0.013456      0.009752     -0.019650
      7.15034     12.72885     11.76229        -0.323098     -0.139262      0.034889
      1.39151      1.12483     12.00308         0.500996      0.574977     -0.414554
      3.41944     14.29219     12.24808         0.136726      0.104324     -0.202159
      4.07488     18.36550     13.13774        -0.185902      0.068639     -0.388891
      5.18917      6.73299     13.36675         0.507163      0.341530     -0.251500
      7.26798     19.96733     13.58189         0.095792      0.216553     -0.341901
      1.00923     23.91273     14.57533         0.171443      0.325767     -0.261537
      2.04916     12.37323     14.74743         0.029361     -0.219563     -1.731520
      3.20605      0.85402     14.91279        -0.228233     -0.095506     -0.065773
      3.85490      4.72845     15.93435         0.035143     -0.066546     -0.129678
      5.92071     18.02423     16.11990         0.037509      0.172187     -0.800498
      7.01263      6.45422     16.32257        -0.061876     -0.040499     -0.442560
      0.65290     10.64439     17.24013        -0.009495     -0.021676     -0.003485
      2.79253     23.62615     17.51114        -0.003623      0.015096     -0.006240
      3.65633     12.22241     17.67796        -0.000262      0.007324     -0.005303
      4.40422     16.39902     18.67700        -0.001780     -0.006926     -0.002565
      5.57499      4.61003     18.89553         0.049673     -0.013363      0.099624
      7.29764     18.01595     19.22218         0.003861      0.000465     -0.005459
      4.99615     23.67273     19.94415         0.010384      0.006555     -0.007090
 -----------------------------------------------------------------------------------
    total drift:                                0.004060     -0.011603     -0.020131
```

The whole job in r²SCAN+rVV10, with the crystal's run, took 115 minutes on a machine with 16 CPU cores. For each point the relaxation's driver returned the following. Its force is the largest on a free atom, after the crystal's are taken off.

| Point | Energy (eV) | Work added back (eV) | Largest force (eV/Å) | Surface energy (J/m²) | Expected further fall (J/m²) | Electronic cycles |
| --- | --- | --- | --- | --- | --- | --- |
| 1 | −2384.1755 | 0.0166 | 0.516 | 0.6838 | 0.0041 | 29 |
| 2 | −2384.2591 | 0.0181 | 0.128 | 0.6799 | 0.0005 | 26 |

At the lowest point, γ = (E_slab + W − N e_crystal)/2A = (−2384.2591 + (0.0181) − 104 × (−23.06599))/(2 × 172.28) = 0.04244 eV/Å², or 0.680 J/m². PET-MAD gave 0.671. The largest force on a held atom is 1.75 eV/Å. The relaxation ends here, since a further step is expected to gain under 0.004 J/m².

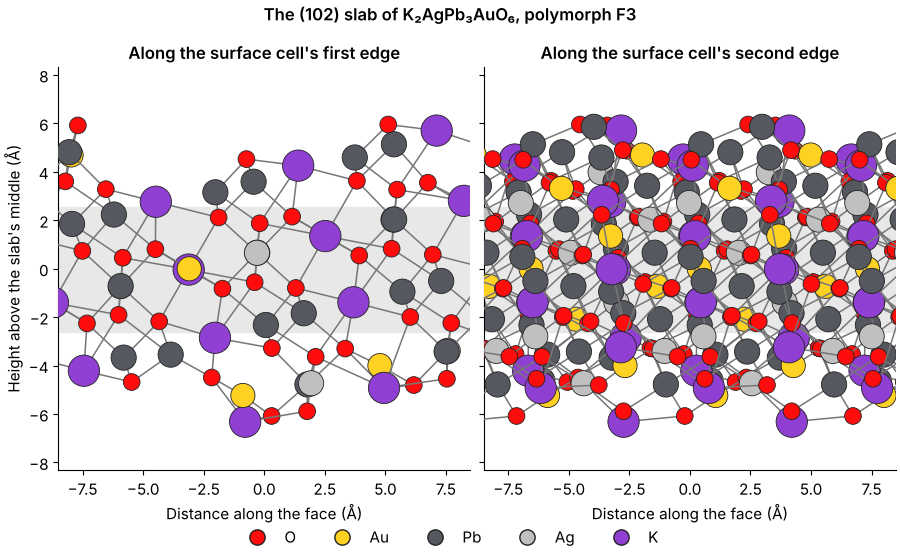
The (102) slab at its lowest point in DFT, seen edge on from two directions, with vacuum above and below. The grey band spans the atoms that were held where the crystal has them.

The crystal has a gap of 1.73 eV, but this slab has none. Its sides differ, so charge may pass between them, which PET-MAD can't test. So this γ is rough and has no error bar.

To test the mesh, the first point is run again on 4×2×1, with the crystal on 4×2×5. The crystal's energy and then the slab's:

```
  FREE ENERGIE OF THE ION-ELECTRON SYSTEM (eV)
  ---------------------------------------------------
  free  energy   TOTEN  =     -1199.43186411 eV

  energy  without entropy=    -1199.43186411  energy(sigma->0) =    -1199.43186411

  FREE ENERGIE OF THE ION-ELECTRON SYSTEM (eV)
  ---------------------------------------------------
  free  energy   TOTEN  =     -2384.19999098 eV

  energy  without entropy=    -2384.18488210  energy(sigma->0) =    -2384.19243654
```

With 0.0160 eV of work added back, they give 0.6829 J/m² against 0.6838, a change of −0.0009.

Once relaxed it has O, Pb and K outermost on top and K and O below. The atom that moved most is K 64, by 0.98 Å. The atoms are numbered in the order of VASP's output. In the table x and y lie in the face and z is the height above the slab's middle, all in Å. The move is from the atom's place in the crystal, and a positive outward move is away from the middle. Neighbours are counted out to the bonds' cutoffs.

| Atom | x | y | z | Move | Outward | Neighbours in the crystal, as cut and relaxed |
| --- | --- | --- | --- | --- | --- | --- |
| O 1 | 0.829 | 12.967 | −6.082 | 0.330 | −0.227 | 5, 3, 3 |
| O 2 | 3.419 | 14.433 | −5.887 | 0.193 | −0.157 | 5, 3, 3 |
| O 3 | 4.606 | 18.836 | −4.804 | 0.180 | −0.137 | 5, 3, 3 |
| O 4 | 5.456 | 7.189 | −4.679 | 0.266 | −0.070 | 5, 3, 3 |
| O 5 | 5.144 | 10.494 | −4.494 | 0.294 | −0.185 | 5, 4, 4 |
| O 6 | 7.229 | 20.203 | −4.545 | 0.116 | −0.114 | 5, 3, 3 |
| O 7 | 1.569 | 24.503 | −3.628 | 0.103 | +0.007 | 5, 4, 4 |
| O 8 | 6.790 | 14.787 | −3.636 | 0.088 | +0.026 | 5, 5, 5 |
| O 9 | 0.469 | 2.584 | −3.523 | 0.319 | −0.015 | 5, 4, 4 |
| O 10 | 2.250 | 12.976 | −3.278 | 0.122 | −0.092 | 5, 5, 4 |
| O 11 | 2.272 | 16.004 | −3.300 | 0.090 | −0.035 | 5, 5, 5 |
| O 12 | 3.230 | 0.980 | −3.186 | 0.085 | −0.070 | 5, 3, 3 |
| O 13 | 4.529 | 5.343 | −2.259 | held |  | 5, 5, 5 |
| O 14 | 3.628 | 20.383 | −2.245 | held |  | 5, 5, 5 |
| O 15 | 4.542 | 8.325 | −2.176 | held |  | 5, 5, 5 |
| O 16 | 6.090 | 18.692 | −1.995 | held |  | 5, 5, 5 |
| O 17 | 6.166 | 21.688 | −1.943 | held |  | 5, 5, 5 |
| O 18 | 7.040 | 6.649 | −1.906 | held |  | 5, 5, 5 |
| O 19 | 6.492 | 1.226 | −0.914 | held |  | 5, 5, 5 |
| O 20 | 1.316 | 10.936 | −0.825 | held |  | 5, 5, 5 |
| O 21 | 1.407 | 13.966 | −0.797 | held |  | 5, 5, 5 |
| O 22 | 2.983 | 24.321 | −0.631 | held |  | 5, 5, 5 |
| O 23 | 3.850 | 12.266 | −0.561 | held |  | 5, 5, 5 |
| O 24 | 2.068 | 2.510 | −0.549 | held |  | 5, 5, 5 |
| O 25 | 3.342 | 6.821 | 0.452 | held |  | 5, 5, 5 |
| O 26 | 5.197 | 16.583 | 0.543 | held |  | 5, 5, 5 |
| O 27 | 5.278 | 19.619 | 0.579 | held |  | 5, 5, 5 |
| O 28 | 5.831 | 5.153 | 0.734 | held |  | 5, 5, 5 |
| O 29 | 5.841 | 8.168 | 0.804 | held |  | 5, 5, 5 |
| O 30 | 0.775 | 17.920 | 0.825 | held |  | 5, 5, 5 |
| O 31 | 2.145 | 22.255 | 1.862 | held |  | 5, 5, 5 |
| O 32 | 7.191 | 12.474 | 1.873 | held |  | 5, 5, 5 |
| O 33 | 1.231 | 0.449 | 1.946 | held |  | 5, 5, 5 |
| O 34 | 2.692 | 10.778 | 2.113 | held |  | 5, 5, 5 |
| O 35 | 2.767 | 13.813 | 2.148 | held |  | 5, 5, 5 |
| O 36 | 4.669 | 23.544 | 2.227 | held |  | 5, 5, 5 |
| O 37 | 5.073 | 3.181 | 3.206 | 0.131 | −0.018 | 5, 5, 5 |
| O 38 | 4.071 | 18.147 | 3.265 | 0.054 | +0.026 | 5, 5, 5 |
| O 39 | 5.069 | 6.122 | 3.283 | 0.090 | −0.025 | 5, 4, 4 |
| O 40 | 6.488 | 16.487 | 3.626 | 0.171 | +0.138 | 5, 5, 5 |
| O 41 | 6.666 | 19.416 | 3.550 | 0.027 | +0.009 | 5, 5, 4 |
| O 42 | 0.650 | 4.448 | 3.603 | 0.113 | +0.025 | 5, 5, 5 |
| O 43 | 0.976 | 23.877 | 4.495 | 0.152 | −0.075 | 5, 3, 3 |
| O 44 | 1.773 | 11.928 | 4.523 | 0.304 | −0.164 | 5, 3, 3 |
| O 45 | 3.746 | 22.226 | 4.894 | 0.341 | +0.042 | 5, 4, 4 |
| O 46 | 2.719 | 0.304 | 4.868 | 0.200 | −0.067 | 5, 4, 4 |
| O 47 | 3.723 | 4.969 | 5.913 | 0.430 | −0.022 | 5, 2, 2 |
| O 48 | 5.344 | 17.780 | 5.951 | 0.605 | −0.111 | 5, 3, 3 |
| K 49 | 3.315 | 11.873 | −6.318 | 0.825 | +0.797 | 6, 4, 3 |
| K 50 | 7.002 | 5.216 | −4.213 | 0.507 | +0.063 | 6, 4, 4 |
| K 51 | 6.958 | 17.607 | −4.922 | 0.798 | +0.784 | 6, 5, 5 |
| K 52 | 3.183 | 10.628 | −2.854 | 0.149 | +0.077 | 6, 5, 5 |
| K 53 | 3.865 | 23.197 | −3.243 | 0.491 | +0.480 | 6, 5, 5 |
| K 54 | 6.783 | 3.939 | −1.402 | held |  | 6, 6, 6 |
| K 55 | 7.245 | 16.344 | −1.389 | held |  | 6, 6, 6 |
| K 56 | 3.584 | 9.542 | −0.038 | held |  | 6, 6, 6 |
| K 57 | 4.192 | 21.995 | −0.022 | held |  | 6, 6, 6 |
| K 58 | 6.998 | 2.790 | 1.333 | held |  | 6, 6, 6 |
| K 59 | 7.435 | 15.182 | 1.345 | held |  | 6, 6, 6 |
| K 60 | 3.721 | 8.185 | 2.762 | 0.216 | +0.055 | 6, 4, 4 |
| K 61 | 4.515 | 20.905 | 2.801 | 0.185 | +0.080 | 6, 6, 6 |
| K 62 | 0.468 | 1.697 | 4.505 | 0.453 | +0.423 | 6, 5, 5 |
| K 63 | 0.542 | 14.064 | 4.253 | 0.278 | +0.158 | 6, 4, 4 |
| K 64 | 3.722 | 19.780 | 5.700 | 0.976 | +0.239 | 6, 4, 3 |
| Ag 65 | 5.070 | 14.595 | −4.730 | 0.109 | −0.099 | 2, 2, 2 |
| Ag 66 | 1.940 | 20.237 | −3.395 | 0.077 | −0.064 | 2, 2, 2 |
| Ag 67 | 7.391 | 23.029 | −2.795 | 0.089 | +0.013 | 2, 2, 2 |
| Ag 68 | 3.303 | 3.923 | −1.404 | held |  | 2, 2, 2 |
| Ag 69 | 5.522 | 12.362 | 0.654 | held |  | 2, 2, 2 |
| Ag 70 | 2.443 | 17.997 | 2.024 | held |  | 2, 2, 2 |
| Ag 71 | 0.955 | 20.842 | 2.712 | 0.056 | +0.011 | 2, 2, 2 |
| Ag 72 | 3.875 | 1.745 | 3.981 | 0.167 | −0.098 | 2, 2, 2 |
| Au 73 | 6.451 | 11.780 | −5.235 | 0.288 | −0.254 | 2, 2, 2 |
| Au 74 | 3.468 | 17.436 | −4.001 | 0.146 | −0.137 | 2, 2, 2 |
| Au 75 | 4.867 | 1.126 | −2.086 | held |  | 2, 2, 2 |
| Au 76 | 1.719 | 6.728 | −0.729 | held |  | 2, 2, 2 |
| Au 77 | 7.048 | 9.566 | −0.005 | held |  | 2, 2, 2 |
| Au 78 | 3.979 | 15.199 | 1.345 | held |  | 2, 2, 2 |
| Au 79 | 6.338 | 23.729 | 3.315 | 0.126 | −0.082 | 2, 2, 2 |
| Au 80 | 2.259 | 4.688 | 4.693 | 0.249 | −0.062 | 2, 2, 2 |
| Pb 81 | 6.262 | 1.182 | −4.613 | 0.514 | −0.383 | 4, 2, 2 |
| Pb 82 | 1.667 | 14.445 | −4.780 | 0.224 | −0.044 | 6, 5, 5 |
| Pb 83 | 3.613 | 6.858 | −3.672 | 0.275 | +0.035 | 4, 3, 3 |
| Pb 84 | 5.478 | 20.189 | −3.422 | 0.116 | −0.030 | 6, 5, 5 |
| Pb 85 | 6.352 | 8.800 | −3.549 | 0.361 | +0.300 | 4, 4, 4 |
| Pb 86 | 7.150 | 12.729 | −2.326 | held |  | 4, 4, 4 |
| Pb 87 | 1.392 | 1.125 | −2.085 | held |  | 6, 6, 6 |
| Pb 88 | 3.419 | 14.292 | −1.840 | held |  | 4, 4, 4 |
| Pb 89 | 4.075 | 18.366 | −0.950 | held |  | 4, 4, 4 |
| Pb 90 | 5.189 | 6.733 | −0.721 | held |  | 6, 6, 6 |
| Pb 91 | 7.268 | 19.967 | −0.506 | held |  | 4, 4, 4 |
| Pb 92 | 1.009 | 23.913 | 0.487 | held |  | 4, 4, 4 |
| Pb 93 | 2.049 | 12.373 | 0.659 | held |  | 6, 6, 6 |
| Pb 94 | 3.206 | 0.854 | 0.825 | held |  | 4, 4, 4 |
| Pb 95 | 3.855 | 4.728 | 1.846 | held |  | 4, 4, 4 |
| Pb 96 | 5.921 | 18.024 | 2.032 | held |  | 6, 6, 6 |
| Pb 97 | 7.013 | 6.454 | 2.234 | held |  | 4, 4, 4 |
| Pb 98 | 0.653 | 10.644 | 3.152 | 0.188 | −0.006 | 4, 3, 3 |
| Pb 99 | 2.793 | 23.626 | 3.423 | 0.040 | +0.025 | 6, 6, 6 |
| Pb 100 | 3.656 | 12.222 | 3.590 | 0.316 | −0.053 | 4, 3, 3 |
| Pb 101 | 4.404 | 16.399 | 4.589 | 0.342 | +0.056 | 4, 3, 3 |
| Pb 102 | 5.575 | 4.610 | 4.807 | 0.179 | +0.045 | 6, 4, 4 |
| Pb 103 | 0.348 | 18.016 | 5.134 | 0.570 | +0.157 | 4, 3, 3 |
| Pb 104 | 4.996 | 23.673 | 5.856 | 0.652 | −0.452 | 4, 2, 2 |

These are the cut slab's bonds that have an atom within 2 Å of the outermost ones, with the same pairs of atoms after relaxing.

| Bond | Count | Mean and range as cut (Å) | Relaxed (Å) |
| --- | --- | --- | --- |
| Ag–O | 5 | 2.064 (2.06 to 2.07) | 2.033 (2.02 to 2.05) |
| Au–O | 6 | 2.010 (2.01 to 2.02) | 1.965 (1.93 to 1.98) |
| K–O | 25 | 2.740 (2.62 to 2.81) | 2.854 (2.48 to 3.66) |
| Pb–O | 29 | 2.280 (2.17 to 2.52) | 2.186 (2.07 to 2.36) |

No surface stress is taken from this slab, since a held atom is under more than 0.5 eV/Å or has lost a neighbour.

### What the slabs give

| Face | DFT (J/m²) | PET-MAD (J/m²) | Ratio | 2γ in DFT (meV/Å²) |
| --- | --- | --- | --- | --- |
| (102) | 0.680 | 0.671 | 1.01 | 84.9 |

The least work that parts the crystal along (102) is that of making two faces, 2γ = 1.360 J/m². A real crack takes more.

### Other orderings of this polymorph

Each of these is ranked in the same way, and the faces below are calculated in DFT. Its indices refer to its own conventional cell, so they needn't name the same plane.

#### F3-1

It stands for 33% of the weight, and its P-1 cell has a = 5.955, b = 6.581 and c = 6.910 Å, α = 62.4°, β = 85.0° and γ = 80.1°. In PET-MAD its faces have (011) 0.691, (111) 0.710, (100) 0.716, (1 −1 0) 0.724, (010) 0.740, (−1 1 1) 0.741, (101) 0.741, (110) 0.760, (1 0 −1) 0.769, (021) 0.979 and (001) 1.115 J/m².

##### The (011) face of F3-1

The slab has 104 atoms in 1 repeat of the crystal, and as cut is 22.8 Å thick between its outermost atoms, with 15.6 Å of vacuum. Its surface cell is 6.991 by 11.909 Å at 94.4°, with an area of 83.02 Å², and its k-mesh is 3×2×1. The cut breaks 12 K–O bonds and 2 Ag–O bonds in each surface cell. For speed the projectors are applied in real space, here and in the crystal's run. The cell is twice the face's smallest, so that a plane of atoms can be shared between the two sides. Its two sides differ, so a dipole correction is applied, and the energy is the mean of the two. The 58 atoms nearest the middle are held.

The crystal itself is calculated first, in a cell with the same surface vectors and a 3×2×1 mesh, so that errors of the mesh cancel. VASP printed:

```
  FREE ENERGIE OF THE ION-ELECTRON SYSTEM (eV)
  ---------------------------------------------------
  free  energy   TOTEN  =     -2398.96579893 eV

  energy  without entropy=    -2398.96579893  energy(sigma->0) =    -2398.96579893

 POSITION                                       TOTAL-FORCE (eV/Angst)
 -----------------------------------------------------------------------------------
     -4.15137      4.47484     18.54810         0.001951      0.001835     -0.030227
     -7.63287      1.80729     16.59031        -0.003590     -0.002714      0.030878
     -4.10323      7.00814     19.87779         0.000334      0.032824      0.006382
     -7.14857      6.24543     15.25973         0.002009     -0.028897     -0.006099
     -7.17021      5.55183     19.49591        -0.016940      0.012558     -0.025653
     -4.08184      7.70198     15.64148         0.018547     -0.014489      0.029977
     -8.97078      7.57784     12.85572         0.001204      0.003622     -0.030714
     -6.49719      4.91059     10.89934        -0.000808     -0.003014      0.030015
     -9.45600      3.13910     14.18539        -0.001374      0.033937      0.007170
     -6.54303      2.37948      9.56605         0.001789     -0.029316     -0.004869
     -6.56817      1.68398     13.80389        -0.017840      0.013118     -0.026978
     -9.43285      3.83383      9.94850         0.017687     -0.011652      0.032261
     -8.36690      3.71226      7.16327         0.002017      0.005480     -0.030610
     -5.89699      1.04254      5.20486        -0.002988     -0.004426      0.031443
     -8.31936      6.24455      8.49546         0.000316      0.031761      0.004945
     -5.41062      5.48014      3.87449         0.001445     -0.030284     -0.005050
     -5.43144      4.79051      8.11308        -0.018018      0.010640     -0.027832
     -8.29949      6.93534      4.25576         0.017812     -0.012757      0.031872
     -7.23475      6.81213      1.46996         0.002388      0.001978     -0.030471
     -8.23615      5.67753     22.28225        -0.000916     -0.002960      0.030755
     -7.71882      2.37375      2.80099        -0.000866      0.032665      0.005201
     -8.28256      3.14313     20.95314         0.000607     -0.029161     -0.006687
    -10.78633      0.91806      2.41902        -0.017772      0.013876     -0.027234
     -5.21678      4.59913     21.33388         0.016623     -0.012785      0.030838
      1.80320      4.47484     18.54810         0.001951      0.001835     -0.030227
     -1.67830      1.80729     16.59031        -0.003590     -0.002714      0.030878
      1.85135      7.00814     19.87779         0.000334      0.032824      0.006382
     -1.19400      6.24543     15.25973         0.002009     -0.028897     -0.006099
     -1.21563      5.55183     19.49591        -0.016940      0.012558     -0.025653
      1.87274      7.70198     15.64148         0.018547     -0.014489      0.029977
     -3.01620      7.57784     12.85572         0.001204      0.003622     -0.030714
     -0.54261      4.91059     10.89934        -0.000808     -0.003014      0.030015
     -3.50143      3.13910     14.18539        -0.001374      0.033937      0.007170
     -0.58845      2.37948      9.56605         0.001789     -0.029316     -0.004869
     -0.61359      1.68398     13.80389        -0.017840      0.013118     -0.026978
     -3.47828      3.83383      9.94850         0.017687     -0.011652      0.032261
     -2.41233      3.71226      7.16327         0.002017      0.005480     -0.030610
      0.05758      1.04254      5.20486        -0.002988     -0.004426      0.031443
     -2.36479      6.24455      8.49546         0.000316      0.031761      0.004945
      0.54395      5.48014      3.87449         0.001445     -0.030284     -0.005050
      0.52313      4.79051      8.11308        -0.018018      0.010640     -0.027832
     -2.34492      6.93534      4.25576         0.017812     -0.012757      0.031872
     -1.28018      6.81213      1.46996         0.002388      0.001978     -0.030471
     -2.28157      5.67753     22.28225        -0.000916     -0.002960      0.030755
     -1.76425      2.37375      2.80099        -0.000866      0.032665      0.005201
     -2.32798      3.14313     20.95314         0.000607     -0.029161     -0.006687
     -4.83175      0.91806      2.41902        -0.017772      0.013876     -0.027234
      0.73779      4.59913     21.33388         0.016623     -0.012785      0.030838
     -5.62585      6.62339     17.56717        -0.000706      0.001575      0.000308
     -8.60332      6.62734     17.56906        -0.000603      0.000708      0.001034
     -5.02303      2.75953     11.87704         0.001249     -0.000434     -0.000703
     -8.00049      2.75705     11.87547         0.000997      0.000726      0.000110
     -9.84209      5.86560      6.18671        -0.001801     -0.000882     -0.001397
     -6.86494      5.86109      6.18359        -0.001863      0.000724     -0.000162
     -9.24335      1.99616      0.49415        -0.000031     -0.002186     -0.001896
     -6.26625      1.98838      0.48946         0.001021      0.000946     -0.000633
      0.32872      6.62339     17.56717        -0.000706      0.001575      0.000308
     -2.64875      6.62734     17.56906        -0.000603      0.000708      0.001034
      0.93154      2.75953     11.87704         0.001249     -0.000434     -0.000703
     -2.04592      2.75705     11.87547         0.000997      0.000726      0.000110
     -3.88752      5.86560      6.18671        -0.001801     -0.000882     -0.001397
     -0.91036      5.86109      6.18359        -0.001863      0.000724     -0.000162
     -3.28878      1.99616      0.49415        -0.000031     -0.002186     -0.001896
     -0.31168      1.98838      0.48946         0.001021      0.000946     -0.000633
     -8.86942      3.14090     17.56967         0.001535     -0.000070     -0.002574
     -7.73374      6.24379     11.87820        -0.002374      0.001493     -0.000819
     -7.13268      2.37687      6.18405         0.003741     -0.002392     -0.002088
     -6.00073      5.47622      0.49048        -0.000267     -0.000257     -0.001332
     -2.91485      3.14090     17.56967         0.001535     -0.000070     -0.002574
     -1.77917      6.24379     11.87820        -0.002374      0.001493     -0.000819
     -1.17811      2.37687      6.18405         0.003741     -0.002392     -0.002088
     -0.04616      5.47622      0.49048        -0.000267     -0.000257     -0.001332
     -9.43675      1.59005     20.41541        -0.001458     -0.001923     -0.001209
     -8.30273      4.69253     14.72264         0.000691     -0.002459     -0.002304
     -7.69734      0.82639      9.03019        -0.002716     -0.005696     -0.001303
     -6.56458      3.92688      3.33735        -0.000642     -0.003725     -0.001265
     -3.48218      1.59005     20.41541        -0.001458     -0.001923     -0.001209
     -2.34816      4.69253     14.72264         0.000691     -0.002459     -0.002304
     -1.74277      0.82639      9.03019        -0.002716     -0.005696     -0.001303
     -0.61001      3.92688      3.33735        -0.000642     -0.003725     -0.001265
     -5.64521      2.79281     15.58252         0.010868      0.018563      0.003452
     -6.14068      3.48915     19.55685        -0.008484     -0.017657     -0.001918
     -8.56858      1.20717     14.72300        -0.002415     -0.001949      0.000313
     -4.50811      5.89648      9.89331         0.010045      0.018310     -0.003393
     -5.00482      6.59308     13.86317        -0.008860     -0.018077     -0.002364
     -7.43186      4.31192      9.03112        -0.003063     -0.000267     -0.002333
     -9.86343      2.02653      4.19801         0.012195      0.019937     -0.000603
    -10.35656      2.72798      8.16899        -0.007452     -0.019654      0.000209
     -6.83210      0.44103      3.33735        -0.003085      0.000885      0.000380
     -6.24687      6.66173     21.27315         0.010155      0.020275      0.004377
     -9.22304      5.82713      2.47752        -0.009178     -0.018091     -0.001976
     -9.17075      5.07549     20.41520        -0.001116     -0.000261      0.000777
      0.30937      2.79281     15.58252         0.010868      0.018563      0.003452
     -0.18611      3.48915     19.55685        -0.008484     -0.017657     -0.001918
     -2.61401      1.20717     14.72300        -0.002415     -0.001949      0.000313
      1.44646      5.89648      9.89331         0.010045      0.018310     -0.003393
      0.94975      6.59308     13.86317        -0.008860     -0.018077     -0.002364
     -1.47728      4.31192      9.03112        -0.003063     -0.000267     -0.002333
     -3.90885      2.02653      4.19801         0.012195      0.019937     -0.000603
     -4.40199      2.72798      8.16899        -0.007452     -0.019654      0.000209
     -0.87753      0.44103      3.33735        -0.003085      0.000885      0.000380
     -0.29229      6.66173     21.27315         0.010155      0.020275      0.004377
     -3.26847      5.82713      2.47752        -0.009178     -0.018091     -0.001976
     -3.21618      5.07549     20.41520        -0.001116     -0.000261      0.000777
 -----------------------------------------------------------------------------------
    total drift:                                0.009565      0.031993      0.027580
```

Its 104 atoms have −2398.9658 eV, or −23.06698 eV each, and its largest force is 0.039 eV/Å. Those leftover forces are taken off the slab's, and the work that they do is added back to its energy, so that only the face moves the atoms.

The slab's point 1:

```
       N       E                     dE             d eps       ncg     rms          rms(c)
DAV:   1    -0.239189067339E+04   -0.23919E+04   -0.20241E+01  7464   0.177E+01    0.914E+00
DAV:   2    -0.239200378453E+04   -0.11311E+00   -0.26112E+00  9584   0.563E+00    0.884E+00
DAV:   3    -0.239194384027E+04    0.59944E-01   -0.17692E-01  9696   0.142E+00    0.715E+00
DAV:   4    -0.239195904834E+04   -0.15208E-01   -0.50661E-01  9696   0.209E+00    0.162E+00
DAV:   5    -0.239192980257E+04    0.29246E-01   -0.10585E-01  9192   0.137E+00    0.635E-01
DAV:   6    -0.239192604230E+04    0.37603E-02   -0.33429E-02  9472   0.522E-01    0.507E-01
DAV:   7    -0.239192668766E+04   -0.64536E-03   -0.78202E-03  8600   0.457E-01    0.277E-01
DAV:   8    -0.239192617208E+04    0.51558E-03   -0.22448E-03  8848   0.155E-01    0.130E-01
DAV:   9    -0.239192599676E+04    0.17532E-03   -0.12639E-03  7768   0.167E-01    0.780E-02
DAV:  10    -0.239192608068E+04   -0.83915E-04   -0.43712E-04  7032   0.540E-02    0.528E-02
DAV:  11    -0.239192609623E+04   -0.15552E-04   -0.19684E-05  3840   0.395E-02
   1 F= -.23919261E+04 E0= -.23919261E+04  d E =-.401239-132

  FREE ENERGIE OF THE ION-ELECTRON SYSTEM (eV)
  ---------------------------------------------------
  free  energy   TOTEN  =     -2391.92609623 eV

  energy  without entropy=    -2391.92609623  energy(sigma->0) =    -2391.92609623

 dipolmoment           0.000000      0.000000      0.194924 electrons x Angstroem

 POSITION                                       TOTAL-FORCE (eV/Angst)
 -----------------------------------------------------------------------------------
     -9.40617      0.62952      8.75383         0.076147      0.055381     -0.096703
     -3.38643      0.44978      8.75859        -0.018860      0.060703     -0.066200
     -6.59664      1.76653      9.62983         0.047545      0.001367     -0.061317
     -0.66567      1.78548      9.63109         0.001171      0.101022      0.032932
     -9.42988      3.16118     10.23708         0.045225      0.028126     -0.073066
     -3.51919      3.07125     10.16066         0.046490     -0.012821     -0.067340
     -7.06044      6.25458     11.16859        -0.009892     -0.119457     -0.051217
     -1.24261      6.16885     11.27769        -0.049471     -0.029346     -0.064180
     -4.63438      0.71544     11.47195         0.006440     -0.082157     -0.043090
    -10.58926      0.69483     11.41530         0.077269      0.006863      0.037265
     -7.63122      1.79111     12.52083        -0.014777     -0.008924     -0.034992
     -1.66761      1.79532     12.52429        -0.051405     -0.000630     -0.012225
     -4.15137      4.47484     14.45263         0.031627     -0.017577     -0.071796
    -10.10594      4.47484     14.45263        -0.002246      0.010501     -0.020852
     -7.17021      5.55183     15.40044        -0.031210      0.024072     -0.037976
     -1.21563      5.55183     15.40044        -0.035976      0.014839     -0.026824
     -4.63644      0.03704     15.78232         0.006961      0.032602      0.018925
    -10.59102      0.03704     15.78232         0.006408      0.032676     -0.000973
     -8.28256      3.14313     16.85767         0.000330     -0.028366     -0.002577
     -2.32798      3.14313     16.85767        -0.012327     -0.031778     -0.011365
     -5.21678      4.59913     17.23841         0.034265     -0.004006      0.030027
    -11.17135      4.59913     17.23841         0.017161     -0.009472      0.031593
     -8.23615      5.67753     18.18679         0.000841     -0.000072      0.031291
     -2.28157      5.67753     18.18679        -0.003959      0.001731      0.034598
     -5.28367      1.37708     20.14620         0.010744      0.000263     -0.032828
    -11.23824      1.37708     20.14620         0.001194      0.002452     -0.027026
     -8.30202      2.45411     21.09526        -0.008185      0.014179     -0.032067
     -2.34745      2.45411     21.09526        -0.015770      0.019484     -0.019493
     -5.23452      3.90980     21.47723         0.004112      0.033237      0.006081
    -11.18909      3.90980     21.47723        -0.016459      0.031146      0.001509
     -3.45954      0.04509     22.55073         0.010304     -0.034257     -0.015531
     -9.41411      0.04509     22.55073         0.000187     -0.038983     -0.007643
     -6.34841      1.50029     22.93200         0.021596      0.001245      0.013326
     -0.39383      1.50029     22.93200         0.001782     -0.006839      0.034399
     -3.41269      2.57859     23.88110        -0.014606      0.003069      0.032923
     -9.36726      2.57859     23.88110        -0.016037     -0.019344     -0.037466
     -5.85950      5.26459     25.83365         0.029349     -0.013709     -0.018749
      0.11545      5.26775     25.87145         0.030828     -0.003488     -0.003236
     -2.93097      6.34556     26.81032        -0.035623      0.031131      0.000830
     -8.88300      6.38222     26.83149        -0.109959     -0.015151      0.005953
     -6.31262      0.81141     27.11204         0.019155      0.050425      0.055682
     -0.46094      0.74729     27.23251         0.052427      0.169846      0.023516
     -3.99774      3.91487     28.12132         0.018527     -0.042812      0.016336
     -9.98113      3.85225     28.07498         0.000974     -0.077905     -0.001724
     -6.96164      5.27085     28.60908        -0.041118     -0.067326     -0.018419
     -1.02865      5.32724     28.64526        -0.031398     -0.041390      0.064308
     -4.06649      6.52991     29.59661         0.043974     -0.051469      0.001439
     -9.85678      6.38729     29.57150        -0.058695     -0.044857      0.056546
     -8.35955      2.87531      7.88346        -0.029814     -0.049961      0.188555
     -2.49185      2.68879      7.82331         0.004878     -0.052429      0.166308
     -5.62585      6.62339     13.47170         0.062921      0.041104     -0.064211
      0.32872      6.62339     13.47170         0.083111      0.019543     -0.133006
     -8.60332      6.62734     13.47359        -0.070744      0.053617     -0.059280
     -2.64875      6.62734     13.47359        -0.148377      0.038343      0.185941
     -3.78195      3.52443     19.16570        -0.001779      0.001921     -0.000334
     -9.73652      3.52443     19.16570        -0.000468      0.001046     -0.000907
     -6.75905      3.53220     19.17039        -0.004155     -0.001221     -0.003028
     -0.80447      3.53220     19.17039         0.000939     -0.001251     -0.001902
     -4.91385      0.42604     24.85983         0.044795     -0.087090     -0.012982
    -10.86842      0.42604     24.85983        -0.013983     -0.092079      0.194524
     -7.89100      0.43055     24.86295         0.012409      0.059047      0.053118
     -1.93643      0.43055     24.86295         0.025716      0.012346      0.010800
     -2.76743      4.31839     30.30498        -0.078653      0.059065     -0.090465
     -8.72444      4.10142     30.25771        -0.035759      0.061975     -0.100847
     -1.29141      5.93447      8.60742         0.007830     -0.085757      0.017720
     -8.86942      3.14090     13.47420         0.021763     -0.031659      0.004973
     -2.91485      3.14090     13.47420         0.009967      0.009022      0.034957
     -4.04965      0.04117     19.16672         0.001289      0.000639     -0.001430
    -10.00422      0.04117     19.16672         0.001779      0.000086     -0.002028
     -4.64838      3.91292     24.86029         0.049193     -0.030423     -0.045062
    -10.60295      3.91292     24.86029        -0.008939      0.078668      0.066819
     -6.15842      1.05991     29.80096         0.055076      0.046527      0.006296
     -8.25435      4.70736     10.72445        -0.008948      0.053961      0.014327
     -2.39250      4.61246     10.75419         0.017210      0.003548      0.026103
     -9.43675      1.59005     16.31994        -0.000289      0.004474      0.007600
     -3.48218      1.59005     16.31994        -0.000355     -0.003748     -0.002572
     -4.08028      5.46292     22.01359         0.001507     -0.001419      0.001695
    -10.03485      5.46292     22.01359         0.000397     -0.001872     -0.000998
     -5.16454      2.38226     27.59745        -0.027591      0.025853     -0.030340
    -11.18452      2.31490     27.64496         0.024490     -0.043401     -0.001729
     -4.98985      6.70635      9.62860        -0.050085      0.079988      0.102519
    -10.75191      6.87961      9.46967        -0.001414     -0.136542      0.039380
     -8.50172      1.19555     10.63247        -0.070847     -0.006233      0.074272
     -2.57716      1.15546     10.68279         0.018058      0.014976      0.026306
     -5.61802      2.82245     11.40411        -0.036843      0.026174      0.023812
    -11.55978      2.84180     11.39636         0.035321      0.012186     -0.022064
     -6.14068      3.48915     15.46138        -0.035283     -0.040271     -0.020887
     -0.18611      3.48915     15.46138         0.016817     -0.015830     -0.019435
     -9.17075      5.07549     16.31973        -0.007193     -0.013724     -0.000322
     -3.21618      5.07549     16.31973         0.005044      0.014727      0.018718
     -6.24687      6.66173     17.17768         0.006104      0.019075     -0.001442
     -0.29229      6.66173     17.17768         0.017482      0.013786     -0.003770
     -7.27196      0.39208     21.15376        -0.015366     -0.012302      0.007924
     -1.31738      0.39208     21.15376        -0.003139     -0.019920     -0.001093
     -4.34780      1.97708     22.01359        -0.018440     -0.009974      0.002906
    -10.30237      1.97708     22.01359         0.014476      0.009388      0.018530
     -7.37912      3.56258     22.87425        -0.003448     -0.004229     -0.022952
     -1.42455      3.56258     22.87425         0.032640      0.006468     -0.023962
     -7.87709      4.28916     26.73815        -0.007887     -0.007046      0.034172
     -1.87331      4.28711     26.76806        -0.016462      0.018921     -0.001390
     -4.96535      5.81596     27.74256         0.007433      0.001606      0.022811
    -10.93262      5.79597     27.82876         0.020246      0.018443     -0.050375
     -2.53654      0.44180     28.56606        -0.001593     -0.051548     -0.091525
     -8.62416      0.29485     28.69109         0.033900      0.069183     -0.113355
 -----------------------------------------------------------------------------------
    total drift:                               -0.022240     -0.012502     -0.002467
```

The slab's point 2, which is its lowest:

```
       N       E                     dE             d eps       ncg     rms          rms(c)
DAV:   1    -0.238554981759E+04   -0.23855E+04   -0.73632E+02  7800   0.643E+01    0.789E+00
DAV:   2    -0.239152540957E+04   -0.59756E+01   -0.56377E+01  8240   0.194E+01    0.227E+00
DAV:   3    -0.239196736003E+04   -0.44195E+00   -0.43021E+00  9120   0.468E+00    0.171E+00
DAV:   4    -0.239197587758E+04   -0.85176E-02   -0.25433E-01  9264   0.153E+00    0.147E+00
DAV:   5    -0.239196469059E+04    0.11187E-01   -0.23806E-02  9296   0.466E-01    0.111E+00
DAV:   6    -0.239196047024E+04    0.42204E-02   -0.45445E-02  8928   0.580E-01    0.415E-01
DAV:   7    -0.239196512652E+04   -0.46563E-02   -0.19496E-02  9368   0.348E-01    0.328E-01
DAV:   8    -0.239196354097E+04    0.15855E-02   -0.45506E-03  8456   0.242E-01    0.210E-01
DAV:   9    -0.239196322490E+04    0.31607E-03   -0.18647E-03  7296   0.102E-01    0.135E-01
DAV:  10    -0.239196313446E+04    0.90441E-04   -0.44156E-04  7288   0.638E-02    0.905E-02
DAV:  11    -0.239196306558E+04    0.68874E-04   -0.49028E-04  7312   0.604E-02    0.294E-02
DAV:  12    -0.239196307795E+04   -0.12371E-04   -0.93656E-05  4632   0.352E-02
   1 F= -.23919631E+04 E0= -.23919631E+04  d E =-.301175-106

  FREE ENERGIE OF THE ION-ELECTRON SYSTEM (eV)
  ---------------------------------------------------
  free  energy   TOTEN  =     -2391.96307795 eV

  energy  without entropy=    -2391.96307795  energy(sigma->0) =    -2391.96307795

 dipolmoment           0.000000      0.000000      0.162627 electrons x Angstroem

 POSITION                                       TOTAL-FORCE (eV/Angst)
 -----------------------------------------------------------------------------------
     -9.39761      0.61310      8.76492         0.014780      0.009043     -0.019733
     -3.35931      0.42405      8.76026         0.003491      0.004142     -0.016100
     -6.59037      1.76356      9.63660        -0.017766      0.013421     -0.017945
     -0.63830      1.75950      9.66437        -0.014354      0.012365     -0.022005
     -9.43294      3.15113     10.23783         0.004212      0.036471      0.005028
     -3.50774      3.04063     10.15171        -0.009257      0.028916      0.008217
     -7.05564      6.23595     11.16503        -0.002433     -0.030803     -0.001329
     -1.24812      6.14290     11.28651        -0.000365     -0.040018     -0.000013
     -4.63580      0.69531     11.46830         0.009879     -0.016921      0.033742
    -10.56701      0.68134     11.43963         0.026913     -0.012790      0.034429
     -7.62771      1.79023     12.51703        -0.000612      0.001596      0.030599
     -1.68026      1.78218     12.52651        -0.009081      0.002601      0.041157
     -4.15137      4.47484     14.45263         0.034080     -0.014739     -0.065765
    -10.10594      4.47484     14.45263         0.002447      0.010640     -0.016452
     -7.17021      5.55183     15.40044        -0.030356      0.021009     -0.036435
     -1.21563      5.55183     15.40044        -0.034711      0.011990     -0.022588
     -4.63644      0.03704     15.78232         0.004991      0.033608      0.021430
    -10.59102      0.03704     15.78232         0.007714      0.033911     -0.000166
     -8.28256      3.14313     16.85767         0.000702     -0.030033     -0.003125
     -2.32798      3.14313     16.85767        -0.011949     -0.032302     -0.010789
     -5.21678      4.59913     17.23841         0.032003     -0.007636      0.029227
    -11.17135      4.59913     17.23841         0.018126     -0.011319      0.032288
     -8.23615      5.67753     18.18679        -0.000092     -0.000310      0.032184
     -2.28157      5.67753     18.18679        -0.004546      0.001668      0.036377
     -5.28367      1.37708     20.14620         0.011538      0.000119     -0.033174
    -11.23824      1.37708     20.14620         0.001303      0.002137     -0.028001
     -8.30202      2.45411     21.09526        -0.009501      0.013392     -0.034078
     -2.34745      2.45411     21.09526        -0.015927      0.021977     -0.017945
     -5.23452      3.90980     21.47723         0.005894      0.033478      0.006344
    -11.18909      3.90980     21.47723        -0.017834      0.031829      0.002531
     -3.45954      0.04509     22.55073         0.009428     -0.034687     -0.014724
     -9.41411      0.04509     22.55073         0.000151     -0.040200     -0.010656
     -6.34841      1.50029     22.93200         0.021765      0.001607      0.012701
     -0.39383      1.50029     22.93200        -0.001520     -0.003074      0.030753
     -3.41269      2.57859     23.88110        -0.014404      0.000688      0.035464
     -9.36726      2.57859     23.88110        -0.015404     -0.021786     -0.040933
     -5.86157      5.26876     25.82477         0.005343      0.004162     -0.035845
      0.11087      5.27071     25.86870         0.000057      0.001840     -0.035321
     -2.94719      6.35343     26.79892        -0.022241      0.013015     -0.032381
     -8.91239      6.38252     26.81486        -0.022568      0.006030     -0.037806
     -6.33627      0.82419     27.10728        -0.000058      0.039312      0.004309
     -0.46575      0.77180     27.21853         0.003692      0.039324      0.005984
     -4.01474      3.92384     28.09903         0.005449     -0.025256     -0.007328
     -9.98103      3.86365     28.06201         0.002911     -0.041736     -0.008162
     -6.98885      5.28321     28.58400         0.014462     -0.006720      0.031546
     -1.04867      5.32965     28.63479         0.020040     -0.010368      0.024334
     -4.08308      6.53520     29.57876        -0.000013     -0.003929      0.016992
     -9.87928      6.41689     29.55170        -0.007610     -0.002875      0.025953
     -8.36114      2.86004      7.92984         0.001922     -0.005843     -0.002096
     -2.41932      2.64346      7.86701        -0.003729      0.007678     -0.007642
     -5.62585      6.62339     13.47170         0.067210      0.028010     -0.056517
      0.32872      6.62339     13.47170         0.073170      0.006434     -0.112455
     -8.60332      6.62734     13.47359        -0.053836      0.028200     -0.010939
     -2.64875      6.62734     13.47359        -0.159126      0.020915      0.213613
     -3.78195      3.52443     19.16570        -0.001735      0.001653      0.000311
     -9.73652      3.52443     19.16570        -0.000647      0.001082      0.001143
     -6.75905      3.53220     19.17039        -0.004181     -0.001468     -0.001407
     -0.80447      3.53220     19.17039         0.000568     -0.001211     -0.001581
     -4.91385      0.42604     24.85983         0.025851     -0.070998     -0.050868
    -10.86842      0.42604     24.85983        -0.034082     -0.067494      0.138724
     -7.89100      0.43055     24.86295        -0.000505      0.061032      0.020897
     -1.93643      0.43055     24.86295         0.028264      0.028145     -0.021477
     -2.82847      4.34910     30.27780        -0.003307      0.005313      0.002523
     -8.75894      4.16073     30.23576        -0.000474      0.006636     -0.001245
     -1.28002      5.87998      8.63345        -0.002721      0.013157     -0.011994
     -8.86942      3.14090     13.47420         0.041476     -0.047319     -0.003271
     -2.91485      3.14090     13.47420        -0.000925     -0.014010      0.025242
     -4.04965      0.04117     19.16672         0.001595      0.000373     -0.001024
    -10.00422      0.04117     19.16672         0.001746     -0.000125     -0.001063
     -4.64838      3.91292     24.86029         0.041458     -0.027502     -0.057305
    -10.60295      3.91292     24.86029        -0.029047      0.090009      0.065513
     -6.13700      1.10444     29.78924        -0.017135     -0.023023      0.000693
     -8.26286      4.70103     10.72956         0.001488     -0.003762      0.004724
     -2.39316      4.58161     10.76775         0.009462      0.007150      0.008945
     -9.43675      1.59005     16.31994        -0.000399      0.003788      0.005607
     -3.48218      1.59005     16.31994        -0.001414     -0.003538     -0.002413
     -4.08028      5.46292     22.01359         0.001819     -0.001984      0.003203
    -10.03485      5.46292     22.01359         0.001009     -0.000702      0.001411
     -5.18806      2.40061     27.57209        -0.008544     -0.010057     -0.004431
    -11.17791      2.32398     27.63343        -0.004490      0.001839     -0.002825
     -4.99704      6.70721      9.63554         0.007482     -0.021098     -0.016088
    -10.73223      6.83460      9.50397        -0.013796     -0.022258     -0.011798
     -8.50044      1.18389     10.64367        -0.001734     -0.005330     -0.015048
     -2.57106      1.12997     10.68802         0.001443     -0.005131     -0.016056
     -5.61245      2.81390     11.40755         0.019023      0.014500     -0.005637
    -11.54663      2.82858     11.40809         0.003834      0.016246     -0.002940
     -6.14068      3.48915     15.46138        -0.031721     -0.036612     -0.020250
     -0.18611      3.48915     15.46138         0.012368     -0.014842     -0.021188
     -9.17075      5.07549     16.31973        -0.008059     -0.011440      0.000003
     -3.21618      5.07549     16.31973         0.006936      0.016475      0.014304
     -6.24687      6.66173     17.17768         0.007550      0.020931     -0.000346
     -0.29229      6.66173     17.17768         0.015767      0.014943     -0.003954
     -7.27196      0.39208     21.15376        -0.016679     -0.013939      0.009452
     -1.31738      0.39208     21.15376        -0.002139     -0.021820     -0.000021
     -4.34780      1.97708     22.01359        -0.021568     -0.011604      0.002615
    -10.30237      1.97708     22.01359         0.015176      0.005880      0.021619
     -7.37912      3.56258     22.87425        -0.002611     -0.001081     -0.021312
     -1.42455      3.56258     22.87425         0.035110      0.003388     -0.026318
     -7.89964      4.29247     26.72743        -0.002522     -0.023308      0.005581
     -1.88791      4.29598     26.75520        -0.008750     -0.023145      0.007551
     -4.98742      5.82590     27.73329        -0.006454     -0.005401      0.001933
    -10.94667      5.80924     27.81663        -0.002647      0.002825      0.014134
     -2.54479      0.44487     28.53972         0.007292      0.019072      0.007234
     -8.63712      0.32760     28.65067         0.017185      0.027584      0.001742
 -----------------------------------------------------------------------------------
    total drift:                               -0.013265      0.001327     -0.046755
```

The whole job in r²SCAN+rVV10, with the crystal's run, took 340 minutes on a machine with 16 CPU cores. For each point the relaxation's driver returned the following. Its force is the largest on a free atom, after the crystal's are taken off.

| Point | Energy (eV) | Work added back (eV) | Largest force (eV/Å) | Surface energy (J/m²) | Expected further fall (J/m²) | Electronic cycles |
| --- | --- | --- | --- | --- | --- | --- |
| 1 | −2391.9261 | −0.0051 | 0.197 | 0.6788 | 0.0035 | 11 |
| 2 | −2391.9631 | −0.0062 | 0.029 | 0.6751 | 0.0001 | 12 |

At the lowest point, γ = (E_slab + W − N e_crystal)/2A = (−2391.9631 + (−0.0062) − 104 × (−23.06698))/(2 × 83.02) = 0.04214 eV/Å², or 0.675 J/m². PET-MAD gave 0.691. The largest force on a held atom is 0.27 eV/Å. The relaxation ends here, since the forces on free atoms are under 0.04 eV/Å.

To test the thickness, the same cut is relaxed in PET-MAD with more repeats and a deeper skin of free atoms, in the cut's own symmetry. It returned:

| Atoms | Thickness (Å) | Energy (eV) | Crystal's energy per atom (eV) | γ (J/m²) |
| --- | --- | --- | --- | --- |
| 104 | 22.77 | −552.1477 | −5.377971 | 0.6910 |
| 208 | 45.55 | −1111.5181 | −5.377971 | 0.6851 |

Once relaxed it has K and Ag outermost on top and K below. The atom that moved most is Ag 65, by 1.05 Å. The atoms are numbered in the order of VASP's output. In the table x and y lie in the face and z is the height above the slab's middle, all in Å. The move is from the atom's place in the crystal, and a positive outward move is away from the middle. Neighbours are counted out to the bonds' cutoffs.

| Atom | x | y | z | Move | Outward | Neighbours in the crystal, as cut and relaxed |
| --- | --- | --- | --- | --- | --- | --- |
| O 1 | −9.398 | 0.613 | −10.402 | 0.107 | −0.005 | 5, 3, 3 |
| O 2 | −3.359 | 0.424 | −10.407 | 0.264 | 0.000 | 5, 4, 4 |
| O 3 | −6.590 | 1.764 | −9.531 | 0.109 | +0.072 | 5, 4, 4 |
| O 4 | −0.638 | 1.760 | −9.503 | 0.091 | +0.044 | 5, 4, 4 |
| O 5 | −9.433 | 3.151 | −8.929 | 0.150 | −0.148 | 5, 4, 4 |
| O 6 | −3.508 | 3.041 | −9.016 | 0.116 | −0.062 | 5, 4, 4 |
| O 7 | −7.056 | 6.236 | −8.002 | 0.093 | −0.001 | 5, 5, 5 |
| O 8 | −1.248 | 6.143 | −7.881 | 0.168 | −0.122 | 5, 5, 4 |
| O 9 | −4.636 | 0.695 | −7.699 | 0.088 | +0.078 | 5, 5, 5 |
| O 10 | −10.567 | 0.681 | −7.728 | 0.117 | +0.106 | 5, 5, 5 |
| O 11 | −7.628 | 1.790 | −6.650 | 0.028 | −0.022 | 5, 5, 5 |
| O 12 | −1.680 | 1.782 | −6.641 | 0.040 | −0.032 | 5, 5, 5 |
| O 13 | −4.151 | 4.475 | −4.715 | held |  | 5, 5, 5 |
| O 14 | −10.106 | 4.475 | −4.715 | held |  | 5, 5, 5 |
| O 15 | −7.170 | 5.552 | −3.767 | held |  | 5, 5, 5 |
| O 16 | −1.216 | 5.552 | −3.767 | held |  | 5, 5, 5 |
| O 17 | −4.636 | 0.037 | −3.385 | held |  | 5, 5, 5 |
| O 18 | −10.591 | 0.037 | −3.385 | held |  | 5, 5, 5 |
| O 19 | −8.283 | 3.143 | −2.310 | held |  | 5, 5, 5 |
| O 20 | −2.328 | 3.143 | −2.310 | held |  | 5, 5, 5 |
| O 21 | −5.217 | 4.599 | −1.929 | held |  | 5, 5, 5 |
| O 22 | −11.171 | 4.599 | −1.929 | held |  | 5, 5, 5 |
| O 23 | −8.236 | 5.678 | −0.980 | held |  | 5, 5, 5 |
| O 24 | −2.282 | 5.678 | −0.980 | held |  | 5, 5, 5 |
| O 25 | −5.284 | 1.377 | 0.979 | held |  | 5, 5, 5 |
| O 26 | −11.238 | 1.377 | 0.979 | held |  | 5, 5, 5 |
| O 27 | −8.302 | 2.454 | 1.928 | held |  | 5, 5, 5 |
| O 28 | −2.347 | 2.454 | 1.928 | held |  | 5, 5, 5 |
| O 29 | −5.235 | 3.910 | 2.310 | held |  | 5, 5, 5 |
| O 30 | −11.189 | 3.910 | 2.310 | held |  | 5, 5, 5 |
| O 31 | −3.460 | 0.045 | 3.384 | held |  | 5, 5, 5 |
| O 32 | −9.414 | 0.045 | 3.384 | held |  | 5, 5, 5 |
| O 33 | −6.348 | 1.500 | 3.765 | held |  | 5, 5, 5 |
| O 34 | −0.394 | 1.500 | 3.765 | held |  | 5, 5, 5 |
| O 35 | −3.413 | 2.579 | 4.714 | held |  | 5, 5, 5 |
| O 36 | −9.367 | 2.579 | 4.714 | held |  | 5, 5, 5 |
| O 37 | −5.862 | 5.269 | 6.658 | 0.033 | −0.015 | 5, 5, 5 |
| O 38 | 0.111 | 5.271 | 6.701 | 0.054 | +0.029 | 5, 5, 5 |
| O 39 | −2.947 | 6.353 | 7.632 | 0.029 | +0.010 | 5, 5, 5 |
| O 40 | −8.912 | 6.383 | 7.648 | 0.062 | +0.026 | 5, 5, 5 |
| O 41 | −6.336 | 0.824 | 7.940 | 0.073 | −0.064 | 5, 5, 4 |
| O 42 | −0.466 | 0.772 | 8.051 | 0.080 | +0.047 | 5, 5, 5 |
| O 43 | −4.015 | 3.924 | 8.932 | 0.150 | −0.143 | 5, 4, 4 |
| O 44 | −9.981 | 3.864 | 8.895 | 0.190 | −0.180 | 5, 4, 4 |
| O 45 | −6.989 | 5.283 | 9.417 | 0.104 | −0.041 | 5, 4, 4 |
| O 46 | −1.049 | 5.330 | 9.468 | 0.069 | +0.010 | 5, 4, 4 |
| O 47 | −4.083 | 6.535 | 10.412 | 0.113 | +0.003 | 5, 4, 4 |
| O 48 | −9.879 | 6.417 | 10.384 | 0.096 | −0.024 | 5, 3, 3 |
| K 49 | −8.361 | 2.860 | −11.237 | 0.404 | −0.150 | 6, 3, 3 |
| K 50 | −2.419 | 2.643 | −11.300 | 0.400 | −0.087 | 6, 3, 3 |
| K 51 | −5.626 | 6.623 | −5.696 | held |  | 6, 6, 6 |
| K 52 | 0.329 | 6.623 | −5.696 | held |  | 6, 6, 6 |
| K 53 | −8.603 | 6.627 | −5.694 | held |  | 6, 6, 6 |
| K 54 | −2.649 | 6.627 | −5.694 | held |  | 6, 6, 6 |
| K 55 | −3.782 | 3.524 | −0.002 | held |  | 6, 6, 6 |
| K 56 | −9.737 | 3.524 | −0.002 | held |  | 6, 6, 6 |
| K 57 | −6.759 | 3.532 | 0.003 | held |  | 6, 6, 6 |
| K 58 | −0.804 | 3.532 | 0.003 | held |  | 6, 6, 6 |
| K 59 | −4.914 | 0.426 | 5.693 | held |  | 6, 6, 6 |
| K 60 | −10.868 | 0.426 | 5.693 | held |  | 6, 6, 6 |
| K 61 | −7.891 | 0.431 | 5.696 | held |  | 6, 6, 6 |
| K 62 | −1.936 | 0.431 | 5.696 | held |  | 6, 6, 6 |
| K 63 | −2.828 | 4.349 | 11.111 | 0.403 | −0.275 | 6, 3, 3 |
| K 64 | −8.759 | 4.161 | 11.069 | 0.435 | −0.318 | 6, 3, 3 |
| Ag 65 | −1.280 | 5.880 | −10.534 | 1.051 | −0.851 | 2, 1, 1 |
| Ag 66 | −8.869 | 3.141 | −5.693 | held |  | 2, 2, 2 |
| Ag 67 | −2.915 | 3.141 | −5.693 | held |  | 2, 2, 2 |
| Ag 68 | −4.050 | 0.041 | −0.001 | held |  | 2, 2, 2 |
| Ag 69 | −10.004 | 0.041 | −0.001 | held |  | 2, 2, 2 |
| Ag 70 | −4.648 | 3.913 | 5.693 | held |  | 2, 2, 2 |
| Ag 71 | −10.603 | 3.913 | 5.693 | held |  | 2, 2, 2 |
| Ag 72 | −6.137 | 1.104 | 10.622 | 0.894 | −0.765 | 2, 1, 1 |
| Au 73 | −8.263 | 4.701 | −8.438 | 0.110 | −0.102 | 2, 2, 2 |
| Au 74 | −2.393 | 4.582 | −8.399 | 0.185 | −0.141 | 2, 2, 2 |
| Au 75 | −9.437 | 1.590 | −2.847 | held |  | 2, 2, 2 |
| Au 76 | −3.482 | 1.590 | −2.847 | held |  | 2, 2, 2 |
| Au 77 | −4.080 | 5.463 | 2.846 | held |  | 2, 2, 2 |
| Au 78 | −10.035 | 5.463 | 2.846 | held |  | 2, 2, 2 |
| Au 79 | −5.188 | 2.401 | 8.405 | 0.142 | −0.134 | 2, 2, 2 |
| Au 80 | −11.178 | 2.324 | 8.466 | 0.083 | −0.073 | 2, 2, 2 |
| Pb 81 | −4.997 | 6.707 | −9.532 | 0.175 | +0.132 | 4, 4, 4 |
| Pb 82 | −10.732 | 6.835 | −9.663 | 0.424 | +0.264 | 4, 4, 3 |
| Pb 83 | −8.500 | 1.184 | −8.524 | 0.074 | −0.016 | 6, 6, 6 |
| Pb 84 | −2.571 | 1.130 | −8.479 | 0.107 | −0.060 | 6, 6, 6 |
| Pb 85 | −5.612 | 2.814 | −7.760 | 0.089 | +0.080 | 4, 4, 4 |
| Pb 86 | −11.547 | 2.829 | −7.759 | 0.102 | +0.079 | 4, 4, 4 |
| Pb 87 | −6.141 | 3.489 | −3.706 | held |  | 4, 4, 4 |
| Pb 88 | −0.186 | 3.489 | −3.706 | held |  | 4, 4, 4 |
| Pb 89 | −9.171 | 5.075 | −2.847 | held |  | 6, 6, 6 |
| Pb 90 | −3.216 | 5.075 | −2.847 | held |  | 6, 6, 6 |
| Pb 91 | −6.247 | 6.662 | −1.990 | held |  | 4, 4, 4 |
| Pb 92 | −0.292 | 6.662 | −1.990 | held |  | 4, 4, 4 |
| Pb 93 | −7.272 | 0.392 | 1.987 | held |  | 4, 4, 4 |
| Pb 94 | −1.317 | 0.392 | 1.987 | held |  | 4, 4, 4 |
| Pb 95 | −4.348 | 1.977 | 2.846 | held |  | 6, 6, 6 |
| Pb 96 | −10.302 | 1.977 | 2.846 | held |  | 6, 6, 6 |
| Pb 97 | −7.379 | 3.563 | 3.707 | held |  | 4, 4, 4 |
| Pb 98 | −1.425 | 3.563 | 3.707 | held |  | 4, 4, 4 |
| Pb 99 | −7.900 | 4.292 | 7.560 | 0.124 | −0.118 | 4, 4, 4 |
| Pb 100 | −1.888 | 4.296 | 7.588 | 0.100 | −0.090 | 4, 4, 4 |
| Pb 101 | −4.987 | 5.826 | 8.566 | 0.052 | +0.026 | 6, 6, 6 |
| Pb 102 | −10.947 | 5.809 | 8.649 | 0.124 | +0.109 | 6, 6, 6 |
| Pb 103 | −2.545 | 0.445 | 9.372 | 0.036 | −0.030 | 4, 4, 4 |
| Pb 104 | −8.637 | 0.328 | 9.483 | 0.201 | +0.081 | 4, 4, 3 |

These are the cut slab's bonds that have an atom within 2 Å of the outermost ones, with the same pairs of atoms after relaxing.

| Bond | Count | Mean and range as cut (Å) | Relaxed (Å) |
| --- | --- | --- | --- |
| Ag–O | 2 | 2.065 (2.07) | 2.172 (2.17) |
| K–O | 12 | 2.743 (2.63 to 2.80) | 2.601 (2.51 to 2.69) |
| Pb–O | 28 | 2.333 (2.17 to 2.58) | 2.326 (2.13 to 3.09) |

#### F3-38

It stands for 15% of the weight, and its P1 cell has a = 5.950, b = 6.946 and c = 23.115 Å, α = 85.3°, β = 83.7° and γ = 85.5°. In PET-MAD its faces have (101) 0.678, (001) 0.696, (1 0 −1) 0.697, (102) 0.727, (100) 0.741, (0 1 −2) 0.780, (0 1 −1) 0.879, (010) 0.898, (011) 0.954, (0 1 −6) 0.979 and (012) 1.010 J/m².

##### The (101) face of F3-38

The slab has 104 atoms in 2 repeats of the crystal, and as cut is 11.1 Å thick between its outermost atoms, with 15.6 Å of vacuum. Its surface cell is 6.946 by 23.230 Å at 86.5°, with an area of 161.06 Å², and its k-mesh is 3×1×1. The cut breaks 12 Pb–O bonds and 12 K–O bonds in each surface cell. For speed the projectors are applied in real space, here and in the crystal's run. Its two sides differ, so a dipole correction is applied, and the energy is the mean of the two. The 40 atoms nearest the middle are held.

The crystal itself is calculated first, in a cell with the same surface vectors and a 3×1×3 mesh, so that errors of the mesh cancel. VASP printed:

```
  FREE ENERGIE OF THE ION-ELECTRON SYSTEM (eV)
  ---------------------------------------------------
  free  energy   TOTEN  =     -1199.38740907 eV

  energy  without entropy=    -1199.38740907  energy(sigma->0) =    -1199.38740907

 POSITION                                       TOTAL-FORCE (eV/Angst)
 -----------------------------------------------------------------------------------
      4.73360     20.59080      2.38448         0.001353     -0.009295     -0.001510
      2.29081     18.21656      4.66080        -0.002669      0.018343      0.003909
      7.27264     21.92436      2.37461         0.003317     -0.008807      0.001264
      6.68883     16.89930      4.66685        -0.004223      0.010784     -0.008920
      6.09562     21.09881      5.31245         0.017531     -0.016708     -0.010078
      7.86793     17.71932      1.72999        -0.006826      0.001348      0.014251
      7.75767     14.77234      2.40776         0.004714     -0.017002      0.001262
      5.33853     12.46388      4.64650         0.008757      0.004440      0.008157
      3.35672     16.10746      2.37871         0.008106     -0.002826     -0.000483
      2.84616     11.05802      4.64272        -0.019121      0.003365     -0.006294
      2.18674     15.28591      5.31411         0.034339      0.008250     -0.012558
      4.04658     11.89923      1.72651        -0.006458      0.016800      0.005724
      4.03537      8.98709      2.35553         0.000949     -0.017887      0.001820
      1.56489      6.64163      4.68243        -0.002298      0.009511      0.008830
      6.54588     10.33406      2.38681        -0.004495     -0.002644      0.000674
      5.99745      5.29446      4.65380        -0.011593      0.005224     -0.007584
      5.33810      9.50960      5.30520         0.010655     -0.009428     -0.004749
      7.20580      6.11695      1.73632        -0.013844      0.012356     -0.001375
      7.19476      3.17187      2.38443         0.002675     -0.017156      0.001670
      4.77168      0.86590      4.62250        -0.001104      0.002800      0.000657
      2.74807      4.56178      2.40316         0.017493     -0.004056     -0.001269
      2.23497     -0.48910      4.67183        -0.009187      0.008777     -0.000291
      1.54561      3.72510      5.31388         0.012150     -0.016147      0.003299
      3.39559      0.33248      1.72978        -0.010213      0.011245      0.002189
      6.74847     19.86250      0.59090        -0.000368     -0.000932     -0.000375
      6.98866     19.41102      3.52216         0.000311     -0.001908     -0.000195
      2.85998     14.04956      0.59115        -0.005233     -0.005795      0.002654
      3.04635     13.57147      3.51138         0.004516      0.000958      0.000861
      6.04225      8.26878      0.58825        -0.002307      0.002275      0.000514
      6.26680      7.81167      3.51944         0.001392      0.000894      0.001260
      2.28920      2.49525      0.58472        -0.005849     -0.000338      0.000409
      2.51754      2.04242      3.52683        -0.000026     -0.000134     -0.000680
      1.98612     22.32803      3.52640         0.001435     -0.002981     -0.001987
      3.51540     19.39976      3.52136        -0.001786      0.000191     -0.000446
      5.02588     16.48765      3.52131        -0.000124     -0.002148     -0.002412
      2.79816      7.81330      3.51596         0.002412      0.000270      0.008407
      6.53629     13.63366      3.52409        -0.004416     -0.006997      0.021346
      1.22511     10.68267      3.51561         0.007635      0.008873      0.002403
      4.37043      4.93881      3.52777        -0.004756     -0.005128      0.002458
      5.99004      2.00368      3.50269         0.000955     -0.002451      0.001060
      2.90903     17.78652      0.59441        -0.005979      0.000603     -0.002196
      3.63573     21.92338      0.58371        -0.010659      0.004871      0.008798
      1.55786     16.51138      3.52272        -0.010918      0.001993     -0.014971
      6.04828     12.03230      0.59753         0.000745      0.011366     -0.013675
      6.65085     16.14631      0.54783        -0.009782     -0.006865      0.007011
      4.69326     10.70119      3.51910         0.008820     -0.000891     -0.006183
      2.23859      6.26257      0.55979         0.009548      0.004726     -0.011407
      2.88663     10.26646      0.62098        -0.011578      0.000404     -0.000205
      0.90171      4.92705      3.52466        -0.005599      0.002526     -0.002226
      5.41315      0.39302      0.63889         0.010861      0.006026     -0.004841
      6.02236      4.49908      0.58808        -0.004238     -0.002747      0.002617
      5.45401     22.30197      3.52203         0.004979      0.002049      0.003405
 -----------------------------------------------------------------------------------
    total drift:                                0.003330     -0.005465     -0.007602
```

Its 52 atoms have −1199.3874 eV, or −23.06514 eV each, and its largest force is 0.037 eV/Å. Those leftover forces are taken off the slab's, and the work that they do is added back to its energy, so that only the face moves the atoms.

The slab's point 1:

```
       N       E                     dE             d eps       ncg     rms          rms(c)
DAV:   1    -0.238454460025E+04   -0.23845E+04   -0.20252E+01  3920   0.176E+01    0.105E+01
DAV:   2    -0.238461190739E+04   -0.67307E-01   -0.23957E+00  4840   0.579E+00    0.854E+00
DAV:   3    -0.238451163442E+04    0.10027E+00   -0.48597E-01  4840   0.268E+00    0.505E+00
DAV:   4    -0.238456705097E+04   -0.55417E-01   -0.28379E-01  4880   0.171E+00    0.209E+00
DAV:   5    -0.238451119763E+04    0.55853E-01   -0.26752E-01  4504   0.218E+00    0.452E-01
DAV:   6    -0.238451347747E+04   -0.22798E-02   -0.33191E-02  4648   0.602E-01    0.358E-01
DAV:   7    -0.238451336143E+04    0.11603E-03   -0.33307E-03  4544   0.286E-01    0.205E-01
DAV:   8    -0.238451344286E+04   -0.81430E-04   -0.16838E-03  4400   0.142E-01    0.103E-01
DAV:   9    -0.238451352711E+04   -0.84251E-04   -0.52152E-04  3544   0.119E-01    0.535E-02
DAV:  10    -0.238451361546E+04   -0.88348E-04   -0.16221E-04  2768   0.602E-02    0.243E-02
DAV:  11    -0.238451365596E+04   -0.40502E-04   -0.36085E-05  1960   0.351E-02    0.248E-02
DAV:  12    -0.238451371089E+04   -0.54928E-04   -0.32245E-05  1936   0.220E-02    0.163E-02
DAV:  13    -0.238451376675E+04   -0.55864E-04   -0.23118E-05  1896   0.294E-02    0.178E-02
DAV:  14    -0.238451380025E+04   -0.33498E-04   -0.24150E-05  1896   0.185E-02    0.126E-02
DAV:  15    -0.238451384004E+04   -0.39788E-04   -0.19939E-05  1880   0.202E-02    0.198E-02
DAV:  16    -0.238451384666E+04   -0.66219E-05   -0.16570E-05  1888   0.178E-02
   1 F= -.23845138E+04 E0= -.23845138E+04  d E =-.169773E-09

  FREE ENERGIE OF THE ION-ELECTRON SYSTEM (eV)
  ---------------------------------------------------
  free  energy   TOTEN  =     -2384.51384666 eV

  energy  without entropy=    -2384.51384666  energy(sigma->0) =    -2384.51384666

 dipolmoment           0.000000      0.000000      1.780175 electrons x Angstroem

 POSITION                                       TOTAL-FORCE (eV/Angst)
 -----------------------------------------------------------------------------------
      5.56536      9.31964      7.91145         0.017525      0.013266      0.036939
      6.23477     20.88748      7.89825         0.012228      0.000702      0.025233
      1.63211      3.43849      7.93244         0.010000      0.015861      0.048607
      2.22829     15.01091      7.91464         0.005791      0.012835      0.023743
      4.54285     10.93878      9.99475        -0.003006     -0.005269     -0.035654
      5.25262     22.52341      9.99689         0.005893     -0.003455     -0.051840
      1.42701     16.76650     10.00158         0.001337     -0.041984     -0.051115
      0.80409      5.18465     10.00929        -0.013418     -0.019563     -0.061420
      4.54464      8.03804     10.63223        -0.037207      0.024826     -0.056101
      7.76305     21.02798     10.63139        -0.020637      0.043693     -0.093610
      3.84255     15.15064     10.64683        -0.004001      0.037360     -0.087553
      0.69610      2.25814     10.65166        -0.028183      0.038632     -0.084321
      5.24787     19.62702     10.65549        -0.022822      0.023160     -0.069343
      7.03928      9.43190     10.65704        -0.016959      0.047542     -0.062773
      3.23447      3.61307     10.68170         0.001274      0.042458     -0.064712
      1.25997     13.85692     10.66693        -0.012791      0.021658     -0.085544
      6.66311     23.14480     12.95924         0.070855      0.205226     -0.790861
      3.31766     10.15051     12.97946        -0.220357      0.078589     -0.771258
      5.81003     11.55637     12.98324         0.048328      0.263938     -0.783877
      6.46895      4.38694     12.99054        -0.271611      0.130412     -0.836400
      2.76231     17.30904     12.99754        -0.040837      0.104532     -0.878501
      7.16033     15.99179     13.00359        -0.037080      0.142563     -0.925914
      4.12640     21.78981     13.00856        -0.002076      0.134582     -0.889146
      2.03639      5.73412     13.01917        -0.127063      0.108856     -0.906187
      5.80960      8.60209     13.64194         0.010000      0.002094     -1.186347
      6.56712     20.19130     13.64919        -0.014313     -0.003725     -1.248301
      2.01711      2.81759     13.65062         0.100578     -0.048531     -1.292888
      2.65824     14.37839     13.65085         0.040565     -0.093579     -1.292434
      4.94619     10.14179     15.81463        -0.012118      0.031665     -0.235178
      5.74738     21.75300     15.84262        -0.008374      0.031183     -0.211749
      1.84044     15.96453     15.77584        -0.024257      0.015719     -0.196015
      1.17140      4.35410     15.78751         0.007491      0.064951     -0.212166
      5.00861      7.23925     16.49183        -0.014464      0.037363     -0.273123
      1.25932     20.10150     16.48975        -0.034137      0.027268     -0.285390
      4.20750     14.33159     16.55585        -0.027354      0.005625     -0.276789
      1.20962      1.42767     16.53464        -0.011363      0.021498     -0.131009
      5.69586     18.82161     16.43994        -0.002961      0.057618     -0.272341
      7.44399      8.56131     16.50433        -0.008515      0.035417     -0.142551
      3.59899      2.76082     16.49536        -0.001083      0.034601     -0.193928
      1.77119     13.06524     16.54902        -0.027956     -0.033686     -0.122964
      7.29963     22.13785     18.67657        -0.021400     -0.046806     -0.116841
      3.76460      9.11850     18.71568         0.082235     -0.000877     -0.156928
      6.22905     10.75923     18.62932         0.020475     -0.121324     -0.152413
      6.84683      3.59596     18.62276         0.146137     -0.094985     -0.130700
      3.33172     16.44640     18.72135        -0.037662     -0.174069     -0.090217
      7.56116     15.26234     18.67359         0.119529     -0.155893     -0.144623
      4.62593     20.79352     18.70248         0.130266     -0.038512     -0.161440
      2.56492      4.84797     18.72250        -0.001365     -0.162869     -0.115401
      2.44591      1.20249      8.70794        -0.002925      0.058493      0.044047
      6.92986      7.38557      8.72722        -0.051555      0.030003      0.053735
      7.61111     18.96817      8.72078        -0.046533      0.044434      0.048014
      3.14311     12.83872      8.73070        -0.003222      0.044396      0.061185
      3.51785     12.66396     11.84812         0.057732     -0.017845     -0.012371
      6.73830      6.90416     11.85618        -0.001333     -0.066182     -0.002344
      7.46016     18.50351     11.85890         0.000858     -0.071788      0.007546
      2.98904      1.13490     11.86357         0.059137     -0.021855     -0.033245
      3.23220      0.68023     14.78340        -0.032794      0.017827      0.762825
      6.98525      6.45375     14.78692        -0.018908      0.002865      0.847779
      7.69148     18.04748     14.78958        -0.005562      0.026243      0.817071
      3.80298     12.23453     14.78983        -0.041090      0.088401      0.794227
      3.81680     11.79011     18.49781         0.031502      0.003698     -0.000124
      7.29802      6.09957     19.04597         0.007209     -0.043107     -0.028460
      1.17052     17.65970     19.32088         0.001145     -0.003461     -0.000426
      3.56170      0.24934     18.58480         0.005348     -0.019960     -0.001432
      3.26966      6.90579     11.85269        -0.053694     -0.049219     -0.002950
      5.49738     15.58013     11.85805         0.072308      0.031909      0.018545
      3.98691     18.49225     11.85810        -0.082683     -0.103978      0.015380
      2.45762     21.42051     11.86314         0.093183      0.090405     -0.003416
      3.78740      5.99698     17.58433        -0.055128      0.077927      0.003445
      5.91652     14.79589     17.59104        -0.027713      0.091229      0.013329
      4.50516     17.59613     17.55543        -0.036084      0.091903     -0.006021
      2.96785     20.46496     17.57695        -0.023635      0.072257      0.022255
      6.46154      1.09616     11.83943        -0.326142     -0.241482     -0.104860
      1.69661      9.77516     11.85235         0.405075      0.115441     -0.117797
      7.00779     12.72615     11.86083        -0.333559     -0.253934     -0.104084
      4.84193      4.03130     11.86451         0.361331      0.037364     -0.119460
      0.06473      0.14141     17.56907        -0.099193      0.015992     -0.052647
      2.17793      8.82679     17.56620        -0.013765      0.044935     -0.023236
      7.43514     11.89314     17.54483        -0.084195      0.014433     -0.038147
      5.27111      3.19023     17.51099        -0.009031      0.089231     -0.005182
      7.29352     15.04762      8.96314         0.017688     -0.006652      0.068733
      2.81252      4.93924      8.91915         0.005789     -0.048580      0.036649
      4.36213     20.69919      8.92442         0.025403      0.010162      0.067513
      6.67785      3.45472      8.97412        -0.007898     -0.019848      0.069397
      3.43626     16.49298      8.91533        -0.007946     -0.029793      0.051180
      6.57609     10.89748      8.98957        -0.007580     -0.020673      0.047319
      3.66650      9.11782      8.90169         0.014635     -0.002571      0.074953
      7.27897     22.45727      8.96790        -0.004564     -0.021414      0.083731
      5.16476      9.79368     11.85584        -0.075177     -0.114337      1.278995
      5.92551     21.39446     11.85877        -0.026354     -0.007999      1.321567
      2.02936     15.60387     11.85945         0.018639      0.145614      1.502185
      1.37321      4.01954     11.86139         0.035424      0.071865      1.557454
      7.59385     14.33129     14.74651        -0.244183     -0.313600      0.799399
      3.18159      4.44754     14.75847         0.422014     -0.017701      0.719245
      4.57873     20.10836     14.78239        -0.318166     -0.345818      0.694864
      6.96536      2.68406     14.78675        -0.350380     -0.360832      0.718045
      3.85203     15.97149     14.79309         0.484622     -0.011666      0.657736
      6.99128     10.21728     14.79621         0.446574      0.163251      0.650795
      3.82963      8.45143     14.81966        -0.326842     -0.387811      0.575934
      7.77609     21.76441     14.83757         0.532234      0.113040      0.574052
      5.56939      9.03860     17.59070        -0.017425      0.022257      0.435659
      6.37315     20.56522     17.58065        -0.038042     -0.023255      0.436487
      2.38018     14.93012     17.61081        -0.001641      0.138168      0.406032
      1.73881      3.29281     17.60079        -0.048047      0.061051      0.412237
 -----------------------------------------------------------------------------------
    total drift:                               -0.009623     -0.017602     -0.027915
```

The slab's point 2, which is its lowest:

```
       N       E                     dE             d eps       ncg     rms          rms(c)
DAV:   1    -0.236669849458E+04   -0.23667E+04   -0.26799E+03  3936   0.136E+02    0.167E+01
DAV:   2    -0.238361808072E+04   -0.16920E+02   -0.16427E+02  4168   0.357E+01    0.505E+00
DAV:   3    -0.238469234554E+04   -0.10743E+01   -0.11084E+01  4712   0.865E+00    0.340E+00
DAV:   4    -0.238469645687E+04   -0.41113E-02   -0.70985E-01  4768   0.265E+00    0.311E+00
DAV:   5    -0.238465193964E+04    0.44517E-01   -0.84792E-02  4768   0.956E-01    0.244E+00
DAV:   6    -0.238462430373E+04    0.27636E-01   -0.10791E-01  4432   0.105E+00    0.113E+00
DAV:   7    -0.238463108440E+04   -0.67807E-02   -0.94698E-02  4736   0.853E-01    0.753E-01
DAV:   8    -0.238462813173E+04    0.29527E-02   -0.24350E-02  4440   0.554E-01    0.476E-01
DAV:   9    -0.238462704096E+04    0.10908E-02   -0.50247E-03  4376   0.210E-01    0.291E-01
DAV:  10    -0.238462675116E+04    0.28980E-03   -0.23521E-03  4312   0.141E-01    0.133E-01
DAV:  11    -0.238462689750E+04   -0.14634E-03   -0.86832E-04  4000   0.885E-02    0.575E-02
DAV:  12    -0.238462704944E+04   -0.15194E-03   -0.25609E-04  3384   0.573E-02    0.407E-02
DAV:  13    -0.238462719624E+04   -0.14680E-03   -0.35649E-05  1952   0.290E-02    0.304E-02
DAV:  14    -0.238462744954E+04   -0.25331E-03   -0.76466E-05  2232   0.308E-02    0.233E-02
DAV:  15    -0.238462763382E+04   -0.18428E-03   -0.71344E-05  2256   0.274E-02    0.250E-02
DAV:  16    -0.238462782396E+04   -0.19014E-03   -0.30944E-05  1968   0.213E-02    0.150E-02
DAV:  17    -0.238462806151E+04   -0.23755E-03   -0.95677E-05  2360   0.250E-02    0.144E-02
DAV:  18    -0.238462825945E+04   -0.19795E-03   -0.23998E-05  1968   0.199E-02    0.101E-02
DAV:  19    -0.238462850791E+04   -0.24845E-03   -0.76417E-05  2224   0.180E-02    0.974E-03
DAV:  20    -0.238462862802E+04   -0.12011E-03   -0.19321E-05  1960   0.174E-02    0.659E-03
DAV:  21    -0.238462870073E+04   -0.72709E-04   -0.15506E-05  1944   0.139E-02    0.982E-03
DAV:  22    -0.238462883705E+04   -0.13633E-03   -0.37055E-05  2024   0.155E-02    0.601E-03
DAV:  23    -0.238462888127E+04   -0.44218E-04   -0.14886E-05  1928   0.124E-02    0.920E-03
DAV:  24    -0.238462896848E+04   -0.87210E-04   -0.15116E-05  1928   0.142E-02    0.858E-03
DAV:  25    -0.238462899672E+04   -0.28238E-04   -0.13103E-05  1944   0.127E-02
   1 F= -.23846290E+04 E0= -.23846290E+04  d E =-.975594E-13

  FREE ENERGIE OF THE ION-ELECTRON SYSTEM (eV)
  ---------------------------------------------------
  free  energy   TOTEN  =     -2384.62899672 eV

  energy  without entropy=    -2384.62899672  energy(sigma->0) =    -2384.62899672

 dipolmoment           0.000000      0.000000      1.514780 electrons x Angstroem

 POSITION                                       TOTAL-FORCE (eV/Angst)
 -----------------------------------------------------------------------------------
      5.52766      9.35379      7.92265        -0.000844      0.004057     -0.001067
      6.20767     20.93165      7.90631         0.007951      0.000434     -0.006659
      1.60999      3.47541      7.93949         0.006083     -0.007373      0.013522
      2.21228     15.04287      7.91822         0.031513      0.009235     -0.004658
      4.54406     10.96127     10.01282        -0.009210      0.018572      0.023264
      5.25497     22.54978     10.01123        -0.011472      0.014360      0.027894
      1.40741     16.76979     10.00450        -0.004972      0.008279      0.040423
      0.77936      5.18585     10.01557        -0.015760      0.019110      0.026960
      4.52326      8.05273     10.61833         0.014589     -0.022433      0.010524
      7.75894     21.03912     10.62396         0.001529     -0.014346      0.022824
      3.84104     15.17226     10.62952         0.005919     -0.009596      0.017555
      0.68940      2.26584     10.64495         0.005871     -0.023981      0.029400
      5.23005     19.64122     10.64028         0.013062     -0.007840      0.015896
      7.03564      9.43743     10.65405        -0.005428     -0.013884      0.025549
      3.23196      3.63016     10.66896         0.018719     -0.007152      0.018153
      1.25738     13.86189     10.66058         0.008996     -0.021792      0.029682
      6.66311     23.14480     12.95924         0.074432      0.223572     -0.795737
      3.31766     10.15051     12.97946        -0.223795      0.088504     -0.791872
      5.81003     11.55637     12.98324         0.064883      0.278425     -0.770364
      6.46895      4.38694     12.99054        -0.282886      0.119448     -0.827175
      2.76231     17.30904     12.99754        -0.059845      0.108301     -0.909552
      7.16033     15.99179     13.00359        -0.035420      0.142476     -0.924461
      4.12640     21.78981     13.00856        -0.000072      0.145042     -0.902533
      2.03639      5.73412     13.01917        -0.144903      0.104619     -0.931930
      5.80960      8.60209     13.64194         0.008047     -0.023206     -1.246694
      6.56712     20.19130     13.64919        -0.032077     -0.017216     -1.296163
      2.01711      2.81759     13.65062         0.102623     -0.043758     -1.315697
      2.65824     14.37839     13.65085         0.039356     -0.074935     -1.322437
      4.95231     10.13488     15.79803        -0.007122      0.016345      0.043317
      5.74747     21.74322     15.83167        -0.014128      0.006818      0.046775
      1.83876     15.96026     15.77026        -0.002937     -0.001959      0.052912
      1.17811      4.35321     15.78233        -0.007400      0.004767      0.041669
      5.00738      7.23411     16.43555         0.000317     -0.045843      0.026460
      1.25685     20.09318     16.42667         0.009312     -0.016347      0.035025
      4.21788     14.32840     16.48045         0.021380     -0.015164      0.026525
      1.21953      1.41232     16.48397         0.011676     -0.020386      0.028135
      5.69226     18.80882     16.38075        -0.002005     -0.024306      0.020510
      7.44477      8.54215     16.46316         0.011115     -0.010514      0.030051
      3.61606      2.76434     16.43494         0.027903     -0.016163      0.037831
      1.78377     13.04505     16.48923         0.016390     -0.021951      0.021640
      7.29494     22.12660     18.62062        -0.002026      0.002421     -0.018268
      3.76937      9.11825     18.66388        -0.017754      0.008977     -0.022196
      6.26819     10.72474     18.58291         0.007992      0.001397      0.010810
      6.87491      3.51238     18.59338        -0.008201     -0.005789     -0.006449
      3.36685     16.39121     18.69305         0.001515      0.014791     -0.021095
      7.58497     15.14297     18.65736        -0.012536      0.000147     -0.020221
      4.63285     20.72822     18.66581        -0.026279      0.012585     -0.024960
      2.60266      4.80274     18.68596         0.006851      0.006055     -0.014571
      2.51779      1.29847      8.75057         0.005485      0.021772     -0.003537
      6.75504      7.35974      8.78437        -0.017467      0.007925     -0.013136
      7.48997     18.97536      8.77048        -0.017689      0.000849     -0.004882
      3.21184     12.93014      8.78162        -0.001224      0.012770     -0.004760
      3.51785     12.66396     11.84812         0.046132     -0.021761      0.043127
      6.73830      6.90416     11.85618         0.007906     -0.051315      0.057677
      7.46016     18.50351     11.85890         0.002825     -0.065389      0.047283
      2.98904      1.13490     11.86357         0.048959     -0.013994      0.014993
      3.23220      0.68023     14.78340        -0.005102     -0.028137      0.653830
      6.98525      6.45375     14.78692         0.003814     -0.031076      0.737322
      7.69148     18.04748     14.78958         0.019158     -0.027820      0.698300
      3.80298     12.23453     14.78983        -0.024202      0.034678      0.686385
      3.87157     11.77775     18.45772         0.002972     -0.003475     -0.011033
      7.29824      6.03421     18.93073        -0.003114     -0.000194     -0.013284
      1.17319     17.55787     19.31867        -0.002697     -0.012462      0.003448
      3.54961      0.19444     18.53081        -0.000414     -0.005153     -0.008566
      3.26966      6.90579     11.85269        -0.054504     -0.016379     -0.023832
      5.49738     15.58013     11.85805         0.025410      0.040836     -0.025808
      3.98691     18.49225     11.85810        -0.066777     -0.055948     -0.026732
      2.45762     21.42051     11.86314         0.054451      0.093309     -0.023639
      3.77557      6.00094     17.53728         0.004473      0.020631      0.020845
      5.92327     14.77971     17.54727        -0.009374      0.002442      0.014671
      4.49414     17.59673     17.51776         0.007926      0.020095      0.016971
      2.95947     20.45176     17.53753        -0.006509      0.001672      0.019307
      6.46154      1.09616     11.83943        -0.318458     -0.208287     -0.117477
      1.69661      9.77516     11.85235         0.367816      0.122380     -0.127600
      7.00779     12.72615     11.86083        -0.313595     -0.222000     -0.122806
      4.84193      4.03130     11.86451         0.307019      0.060072     -0.168391
      0.05268      0.13486     17.50940         0.000139      0.006354      0.012009
      2.17785      8.82124     17.52045        -0.007378      0.003255      0.012853
      7.45222     11.86911     17.48467        -0.003963      0.001327      0.024853
      5.29044      3.16598     17.46684        -0.024339     -0.002513      0.011753
      7.28242     15.05020      8.96938        -0.016892     -0.007268     -0.017103
      2.78204      4.97808      8.92705         0.005614      0.011726     -0.035540
      4.33448     20.75491      8.93525        -0.015879      0.005640     -0.011953
      6.65819      3.45355      8.98466        -0.012092      0.002234     -0.022417
      3.40974     16.53393      8.91910        -0.009261      0.004334     -0.025346
      6.57508     10.90577      8.99508         0.006216      0.009490     -0.036386
      3.62558      9.17353      8.92028        -0.018084      0.005984     -0.016315
      7.27830     22.48046      8.97947         0.016265      0.009542     -0.027671
      5.16476      9.79368     11.85584        -0.081826     -0.094104      1.289855
      5.92551     21.39446     11.85877        -0.042065      0.011415      1.307268
      2.02936     15.60387     11.85945         0.013311      0.156470      1.459997
      1.37321      4.01954     11.86139         0.026757      0.090665      1.543452
      7.59385     14.33129     14.74651        -0.299700     -0.317831      0.629185
      3.18159      4.44754     14.75847         0.463283      0.074091      0.528800
      4.57873     20.10836     14.78239        -0.401375     -0.298694      0.457047
      6.96536      2.68406     14.78675        -0.384816     -0.327954      0.544938
      3.85203     15.97149     14.79309         0.509841      0.076309      0.442539
      6.99128     10.21728     14.79621         0.472341      0.207247      0.457556
      3.82963      8.45143     14.81966        -0.423975     -0.347435      0.329325
      7.77609     21.76441     14.83757         0.531791      0.204760      0.351311
      5.58156      9.01008     17.58218         0.007799     -0.001921     -0.007577
      6.38453     20.52540     17.56996         0.023528     -0.011180     -0.014747
      2.40275     14.89350     17.59405         0.009659     -0.031566     -0.037691
      1.76576      3.25420     17.58886         0.000929     -0.009221     -0.017217
 -----------------------------------------------------------------------------------
    total drift:                               -0.002284     -0.001933     -0.090180
```

The whole job in r²SCAN+rVV10, with the crystal's run, took 84 minutes on a machine with 16 CPU cores. For each point the relaxation's driver returned the following. Its force is the largest on a free atom, after the crystal's are taken off.

| Point | Energy (eV) | Work added back (eV) | Largest force (eV/Å) | Surface energy (J/m²) | Expected further fall (J/m²) | Electronic cycles |
| --- | --- | --- | --- | --- | --- | --- |
| 1 | −2384.5138 | −0.0075 | 0.443 | 0.7089 | 0.0060 | 16 |
| 2 | −2384.6290 | −0.0134 | 0.045 | 0.7029 | 0.0004 | 25 |

At the lowest point, γ = (E_slab + W − N e_crystal)/2A = (−2384.6290 + (−0.0134) − 104 × (−23.06514))/(2 × 161.06) = 0.04387 eV/Å², or 0.703 J/m². PET-MAD gave 0.678. The largest force on a held atom is 1.55 eV/Å. The relaxation ends here, since a further step is expected to gain under 0.004 J/m².

To test the thickness, the same cut is relaxed in PET-MAD with more repeats and a deeper skin of free atoms, in the cut's own symmetry. It returned:

| Atoms | Thickness (Å) | Energy (eV) | Crystal's energy per atom (eV) | γ (J/m²) |
| --- | --- | --- | --- | --- |
| 104 | 11.10 | −545.4102 | −5.375493 | 0.6785 |
| 156 | 16.96 | −825.0246 | −5.375493 | 0.6741 |

Once relaxed it has K outermost on top and O below. The atom that moved most is K 63, by 1.61 Å. The atoms are numbered in the order of VASP's output. In the table x and y lie in the face and z is the height above the slab's middle, all in Å. The move is from the atom's place in the crystal, and a positive outward move is away from the middle. Neighbours are counted out to the bonds' cutoffs.

| Atom | x | y | z | Move | Outward | Neighbours in the crystal, as cut and relaxed |
| --- | --- | --- | --- | --- | --- | --- |
| O 1 | 5.528 | 9.354 | −5.408 | 0.284 | −0.143 | 5, 3, 3 |
| O 2 | 6.208 | 20.932 | −5.424 | 0.234 | −0.119 | 5, 3, 3 |
| O 3 | 1.610 | 3.475 | −5.391 | 0.299 | −0.151 | 5, 3, 3 |
| O 4 | 2.212 | 15.043 | −5.412 | 0.276 | −0.129 | 5, 3, 3 |
| O 5 | 4.544 | 10.961 | −3.318 | 0.064 | +0.050 | 5, 5, 5 |
| O 6 | 5.255 | 22.550 | −3.319 | 0.089 | +0.055 | 5, 5, 5 |
| O 7 | 1.407 | 16.770 | −3.326 | 0.076 | +0.062 | 5, 5, 5 |
| O 8 | 0.779 | 5.186 | −3.315 | 0.079 | +0.057 | 5, 5, 5 |
| O 9 | 4.523 | 8.053 | −2.712 | 0.080 | +0.074 | 5, 5, 5 |
| O 10 | 7.759 | 21.039 | −2.707 | 0.091 | +0.087 | 5, 5, 5 |
| O 11 | 3.841 | 15.172 | −2.701 | 0.091 | +0.086 | 5, 5, 5 |
| O 12 | 0.689 | 2.266 | −2.686 | 0.082 | +0.076 | 5, 5, 5 |
| O 13 | 5.230 | 19.641 | −2.690 | 0.095 | +0.081 | 5, 5, 5 |
| O 14 | 7.036 | 9.437 | −2.677 | 0.073 | +0.069 | 5, 5, 5 |
| O 15 | 3.232 | 3.630 | −2.662 | 0.076 | +0.071 | 5, 5, 5 |
| O 16 | 1.257 | 13.862 | −2.670 | 0.088 | +0.084 | 5, 5, 5 |
| O 17 | 6.663 | 23.145 | −0.371 | held |  | 5, 5, 5 |
| O 18 | 3.318 | 10.151 | −0.351 | held |  | 5, 5, 5 |
| O 19 | 5.810 | 11.556 | −0.347 | held |  | 5, 5, 5 |
| O 20 | 6.469 | 4.387 | −0.340 | held |  | 5, 5, 5 |
| O 21 | 2.762 | 17.309 | −0.333 | held |  | 5, 5, 5 |
| O 22 | 7.160 | 15.992 | −0.327 | held |  | 5, 5, 5 |
| O 23 | 4.126 | 21.790 | −0.322 | held |  | 5, 5, 5 |
| O 24 | 2.036 | 5.734 | −0.311 | held |  | 5, 5, 5 |
| O 25 | 5.810 | 8.602 | 0.311 | held |  | 5, 5, 5 |
| O 26 | 6.567 | 20.191 | 0.319 | held |  | 5, 5, 5 |
| O 27 | 2.017 | 2.818 | 0.320 | held |  | 5, 5, 5 |
| O 28 | 2.658 | 14.378 | 0.320 | held |  | 5, 5, 5 |
| O 29 | 4.952 | 10.135 | 2.467 | 0.142 | −0.127 | 5, 5, 5 |
| O 30 | 5.747 | 21.743 | 2.501 | 0.105 | −0.097 | 5, 5, 5 |
| O 31 | 1.839 | 15.960 | 2.440 | 0.170 | −0.158 | 5, 5, 4 |
| O 32 | 1.178 | 4.353 | 2.452 | 0.163 | −0.153 | 5, 5, 4 |
| O 33 | 5.007 | 7.234 | 3.105 | 0.137 | −0.119 | 5, 5, 4 |
| O 34 | 1.257 | 20.093 | 3.096 | 0.148 | −0.147 | 5, 5, 4 |
| O 35 | 4.218 | 14.328 | 3.150 | 0.132 | −0.097 | 5, 5, 5 |
| O 36 | 1.220 | 1.412 | 3.153 | 0.117 | −0.099 | 5, 5, 5 |
| O 37 | 5.692 | 18.809 | 3.050 | 0.206 | −0.202 | 5, 5, 4 |
| O 38 | 0.498 | 8.542 | 3.133 | 0.132 | −0.122 | 5, 5, 4 |
| O 39 | 3.616 | 2.764 | 3.104 | 0.184 | −0.167 | 5, 5, 5 |
| O 40 | 1.784 | 13.045 | 3.159 | 0.149 | −0.117 | 5, 5, 5 |
| O 41 | 7.295 | 22.127 | 5.290 | 0.280 | −0.201 | 5, 3, 3 |
| O 42 | 3.769 | 9.118 | 5.333 | 0.218 | −0.178 | 5, 3, 3 |
| O 43 | 6.268 | 10.725 | 5.252 | 0.273 | −0.262 | 5, 3, 3 |
| O 44 | 6.875 | 3.512 | 5.263 | 0.269 | −0.259 | 5, 3, 3 |
| O 45 | 3.367 | 16.391 | 5.362 | 0.213 | −0.166 | 5, 3, 3 |
| O 46 | 7.585 | 15.143 | 5.327 | 0.221 | −0.208 | 5, 3, 3 |
| O 47 | 4.633 | 20.728 | 5.335 | 0.259 | −0.205 | 5, 3, 3 |
| O 48 | 2.603 | 4.803 | 5.355 | 0.218 | −0.195 | 5, 3, 3 |
| K 49 | 2.518 | 1.298 | −4.580 | 0.415 | +0.171 | 6, 4, 4 |
| K 50 | 6.755 | 7.360 | −4.546 | 0.279 | +0.141 | 6, 4, 4 |
| K 51 | 7.490 | 18.975 | −4.560 | 0.313 | +0.157 | 6, 4, 4 |
| K 52 | 3.212 | 12.930 | −4.549 | 0.284 | +0.146 | 6, 4, 4 |
| K 53 | 3.518 | 12.664 | −1.482 | held |  | 6, 6, 6 |
| K 54 | 6.738 | 6.904 | −1.474 | held |  | 6, 6, 6 |
| K 55 | 7.460 | 18.504 | −1.472 | held |  | 6, 6, 6 |
| K 56 | 2.989 | 1.135 | −1.467 | held |  | 6, 6, 6 |
| K 57 | 3.232 | 0.680 | 1.453 | held |  | 6, 6, 6 |
| K 58 | 6.985 | 6.454 | 1.456 | held |  | 6, 6, 6 |
| K 59 | 7.691 | 18.047 | 1.459 | held |  | 6, 6, 6 |
| K 60 | 3.803 | 12.235 | 1.459 | held |  | 6, 6, 6 |
| K 61 | 3.872 | 11.778 | 5.127 | 0.757 | +0.748 | 6, 5, 5 |
| K 62 | 7.298 | 6.034 | 5.600 | 1.216 | +1.213 | 6, 5, 2 |
| K 63 | 8.120 | 17.558 | 5.988 | 1.609 | +1.598 | 6, 5, 2 |
| K 64 | 3.550 | 0.194 | 5.200 | 0.811 | +0.805 | 6, 5, 5 |
| Ag 65 | 3.270 | 6.906 | −1.478 | held |  | 2, 2, 2 |
| Ag 66 | 5.497 | 15.580 | −1.473 | held |  | 2, 2, 2 |
| Ag 67 | 3.987 | 18.492 | −1.472 | held |  | 2, 2, 2 |
| Ag 68 | 2.458 | 21.421 | −1.467 | held |  | 2, 2, 2 |
| Ag 69 | 3.776 | 6.001 | 4.207 | 0.181 | −0.177 | 2, 2, 2 |
| Ag 70 | 5.923 | 14.780 | 4.217 | 0.208 | −0.173 | 2, 2, 2 |
| Ag 71 | 4.494 | 17.597 | 4.187 | 0.206 | −0.202 | 2, 2, 2 |
| Ag 72 | 2.959 | 20.452 | 4.207 | 0.200 | −0.188 | 2, 2, 2 |
| Au 73 | 6.462 | 1.096 | −1.491 | held |  | 2, 2, 2 |
| Au 74 | 1.697 | 9.775 | −1.478 | held |  | 2, 2, 2 |
| Au 75 | 7.008 | 12.726 | −1.470 | held |  | 2, 2, 2 |
| Au 76 | 4.842 | 4.031 | −1.466 | held |  | 2, 2, 2 |
| Au 77 | 6.999 | 0.135 | 4.179 | 0.210 | −0.192 | 2, 2, 2 |
| Au 78 | 2.178 | 8.821 | 4.190 | 0.200 | −0.194 | 2, 2, 2 |
| Au 79 | 7.452 | 11.869 | 4.154 | 0.245 | −0.238 | 2, 2, 2 |
| Au 80 | 5.290 | 3.166 | 4.136 | 0.264 | −0.260 | 2, 2, 2 |
| Pb 81 | 7.282 | 15.050 | −4.361 | 0.262 | −0.085 | 4, 3, 3 |
| Pb 82 | 2.782 | 4.978 | −4.404 | 0.385 | −0.031 | 4, 3, 3 |
| Pb 83 | 4.334 | 20.755 | −4.395 | 0.346 | −0.015 | 4, 3, 3 |
| Pb 84 | 6.658 | 3.454 | −4.346 | 0.223 | −0.060 | 4, 3, 3 |
| Pb 85 | 3.410 | 16.534 | −4.411 | 0.347 | +0.012 | 4, 3, 3 |
| Pb 86 | 6.575 | 10.906 | −4.335 | 0.234 | −0.061 | 4, 3, 3 |
| Pb 87 | 3.626 | 9.174 | −4.410 | 0.328 | +0.037 | 4, 3, 3 |
| Pb 88 | 7.278 | 22.480 | −4.351 | 0.193 | −0.004 | 4, 3, 3 |
| Pb 89 | 5.165 | 9.794 | −1.475 | held |  | 6, 6, 6 |
| Pb 90 | 5.926 | 21.394 | −1.472 | held |  | 6, 6, 6 |
| Pb 91 | 2.029 | 15.604 | −1.471 | held |  | 6, 6, 6 |
| Pb 92 | 1.373 | 4.020 | −1.469 | held |  | 6, 6, 6 |
| Pb 93 | 7.594 | 14.331 | 1.416 | held |  | 4, 4, 4 |
| Pb 94 | 3.182 | 4.448 | 1.428 | held |  | 4, 4, 4 |
| Pb 95 | 4.579 | 20.108 | 1.452 | held |  | 4, 4, 4 |
| Pb 96 | 6.965 | 2.684 | 1.456 | held |  | 4, 4, 4 |
| Pb 97 | 3.852 | 15.971 | 1.463 | held |  | 4, 4, 4 |
| Pb 98 | 6.991 | 10.217 | 1.466 | held |  | 4, 4, 4 |
| Pb 99 | 3.830 | 8.451 | 1.489 | held |  | 4, 4, 4 |
| Pb 100 | 7.776 | 21.764 | 1.507 | held |  | 4, 4, 4 |
| Pb 101 | 5.582 | 9.010 | 4.252 | 0.192 | −0.136 | 6, 5, 5 |
| Pb 102 | 6.385 | 20.525 | 4.239 | 0.156 | −0.151 | 6, 5, 5 |
| Pb 103 | 2.403 | 14.893 | 4.263 | 0.254 | −0.127 | 6, 5, 5 |
| Pb 104 | 1.766 | 3.254 | 4.258 | 0.211 | −0.134 | 6, 5, 5 |

These are the cut slab's bonds that have an atom within 2 Å of the outermost ones, with the same pairs of atoms after relaxing.

| Bond | Count | Mean and range as cut (Å) | Relaxed (Å) |
| --- | --- | --- | --- |
| Ag–O | 8 | 2.057 (2.05 to 2.06) | 2.045 (2.03 to 2.06) |
| Au–O | 8 | 2.011 (2.01 to 2.02) | 1.993 (1.97 to 2.01) |
| K–O | 36 | 2.746 (2.62 to 2.83) | 2.974 (2.49 to 4.01) |
| Pb–O | 44 | 2.291 (2.17 to 2.56) | 2.198 (2.07 to 2.29) |

Over the orderings F3-20, F3-1 and F3-38, which stand for 100% of the weight at 300 K, the lowest face in DFT averages roughly 0.68 J/m². No spread is given, since the mean includes a slab with no error bar. The weighted mean is (0.522 × 0.680 + 0.327 × 0.675 + 0.150 × 0.703)/0.999 = 0.682 J/m².

### Result

The one face calculated in r²SCAN+rVV10, (102), has roughly 0.68 J/m², with O, Pb and K outermost on top and K and O below. Its cut breaks 14 K–O bonds and 13 Pb–O bonds in each surface cell. Making two such faces takes 2γ = 1.36 J/m², or 85 meV/Å². PET-MAD gives 0.67 for it. In PET-MAD the 11 faces run from 0.67 to 1.07 J/m².

By PET-MAD's energies the equilibrium crystal has the most area on (001) (24% of its area), (0 1 −2) (19%) and (102) (17%), with a mean of 0.76 J/m².

### Limits

The faces are clean, in vacuum and at 0 K, and have the crystal's own composition. A rearrangement that one shake missed, a reconstruction in a larger cell, another termination or adsorbed molecules could lower them. The two sides of (102) differ, so its energy is their mean. The shape lacks (2 1 −4), which gave no usable slab and might take a share of it. In PET-MAD an atom moves over 2 Å on (100) and (012), which may be a reaction. DFT didn't check that, and the ranking depends on it. The (102) slab has lost the crystal's gap, so its γ is rough. Spin–orbit coupling is left out, though it is strong in Au and Pb.

On (101) of F3-38 the slab's unlike sides leave an electric field in its middle, so γ in DFT may change with the thickness by more than PET-MAD's test and the ± show.

Further known sources of error: the slab's atoms that were held still.

## Adsorption of small molecules on K₂AgPb₃AuO₆, polymorph F3

### Set-up

The slabs are cut from F3-20, the ordering of polymorph F3 that stands for the most weight at 300 K, 52%. Its indices are those of the surface energies.

The adsorption energy is E = E_both − E_slab − E_molecule, which is negative where the molecule binds. It bears on how the crystal takes to air, and on its use as a sensor or a catalyst.

The face is (102), on its best cut. It is the upper side of the (102) slab, whose other side differs and isn't searched. It is in a slab of 104 atoms whose surface cell is 6.95 by 24.81 Å at 87.8°, with one molecule in it. The sites are searched in PET-MAD, an open machine-learned potential trained on r²SCAN, with the D3 dispersion correction added. In each try the molecule is turned at random, lowered at a random place until it touches, and relaxed together with 34 of the slab's atoms. Those over 4 Å under the top are held. Water is also started split, as OH and H. A molecule counts as split if its own bonds have changed. After each try the molecule is taken away and the face relaxed again. If that lies over 0.05 eV under the clean face, the molecule has also set off a change of the face, and E_slab is the changed face's energy. A try doesn't count if it gains over 6 eV, if it only swaps an H with the slab, or if the molecule or a piece of it ends over 4.5 Å from the slab.

### The search

PET-MAD returned −544.8664 eV for the clean slab, and the following for the molecules alone.

| Molecule | Energy (eV) | Bonds (Å) |
| --- | --- | --- |
| H₂O | −15.3019 | O–H 0.96, O–H 0.96 |
| CO₂ | −24.7570 | C–O 1.16, C–O 1.16 |
| CO | −16.0395 | O–C 1.13 |
| NH₃ | −20.7768 | N–H 1.01, N–H 1.01, N–H 1.01 |

#### H₂O

The contacts are the shortest distance from each of the molecule's elements to the slab, and name the molecule's atom first. The height is its mean above the face's outermost atom.

| Started | Ended | Energy (eV) | E_slab (eV) | Adsorption energy (eV) | Its bonds (Å) | Closest contacts (Å) | Height (Å) | Face's largest move (Å) | Counts |
| --- | --- | --- | --- | --- | --- | --- | --- | --- | --- |
| split | split | −561.2699 | −544.8664 | −1.102 | O–H 0.97 | H–O 0.97, O–Pb 2.16 | 0.68 | 0.41 | yes |
| split | whole | −561.2577 | −544.8664 | −1.089 | O–H 0.96, O–H 1.01 | H–O 1.61, O–K 2.59 | −0.19 | 0.49 | yes |
| whole | whole | −561.2568 | −544.8664 | −1.088 | O–H 0.96, O–H 1.01 | H–O 1.61, O–K 2.60 | −0.15 | 0.45 | yes |
| whole | whole | −561.2564 | −544.8664 | −1.088 | O–H 0.96, O–H 1.01 | H–O 1.62, O–K 2.60 | −0.15 | 0.50 | yes |
| whole | whole | −561.2562 | −544.8664 | −1.088 | O–H 0.96, O–H 1.01 | H–O 1.61, O–K 2.58 | −0.23 | 0.52 | yes |
| split | whole | −561.2510 | −544.8664 | −1.083 | O–H 0.96, O–H 1.01 | H–O 1.62, O–K 2.59 | −0.18 | 0.52 | yes |
| split | split | −561.2176 | −544.8664 | −1.049 | O–H 0.96 | H–O 0.97, O–Pb 2.27 | −0.68 | 0.76 | yes |
| whole | split | −561.1938 | −544.8664 | −1.025 | O–H 0.96 | H–O 1.00, O–Pb 2.23 | 0.12 | 1.24 | yes |
| whole | whole | −561.1865 | −544.8664 | −1.018 | O–H 0.97, O–H 1.00 | H–O 1.72, O–O 2.71 | −0.53 | 0.50 | yes |
| whole | split | −561.1785 | −544.8664 | −1.010 | O–H 0.96 | H–O 1.00, O–Pb 2.24 | 0.11 | 1.32 | yes |
| whole | whole | −561.0718 | −544.8664 | −0.903 | O–H 0.96, O–H 1.01 | H–O 1.63, O–O 2.62 | 0.92 | 0.71 | yes |
| whole | whole | −561.0033 | −544.8664 | −0.835 | O–H 0.96, O–H 1.01 | H–O 1.62, O–O 2.58 | 0.69 | 0.08 | yes |
| whole | whole | −560.9966 | −544.8664 | −0.828 | O–H 0.96, O–H 1.00 | H–O 1.64, O–O 2.59 | 0.86 | 0.21 | yes |
| split | whole | −560.9960 | −544.8664 | −0.828 | O–H 0.96, O–H 1.01 | H–O 1.60, O–O 2.55 | 0.42 | 0.23 | yes |
| whole | whole | −560.9348 | −544.8664 | −0.766 | O–H 0.96, O–H 1.01 | H–O 1.59, O–O 2.57 | 1.96 | 0.18 | yes |
| whole | whole | −560.8096 | −544.8664 | −0.641 | O–H 0.96, O–H 1.00 | H–O 1.66, O–O 2.65 | 1.06 | 0.24 | yes |
| whole | whole | −560.7558 | −544.8664 | −0.587 | O–H 0.96, O–H 0.98 | H–Au 2.39, O–Pb 2.64 | 0.28 | 0.41 | yes |
| whole | whole | −560.7554 | −544.8664 | −0.587 | O–H 0.96, O–H 0.97 | H–Au 2.48, O–Pb 2.62 | 0.41 | 0.39 | yes |
| split | split | −560.5138 | −544.8664 | −0.345 | O–H 0.97 | H–O 0.97, O–Pb 2.16 | −0.14 | 1.08 | yes |
| split | split | −560.4366 | −544.8664 | −0.268 | O–H 0.96 | H–O 1.01, O–Pb 2.25 | 0.98 | 0.34 | yes |
| whole | whole | −560.3242 | −544.8664 | −0.156 | O–H 0.96, O–H 0.96 | O–Pb 3.35, H–Pb 3.71 | 3.32 | 0.21 | yes |
| split | split | −559.1083 | −544.8664 | 1.060 | O–H 0.96 | H–Pb 1.78, O–Pb 2.44 | −0.77 | 0.81 | yes |
| split | split | −558.7861 | −544.8664 | 1.382 | O–H 0.96 | H–Pb 1.80, O–Pb 2.26 | −0.01 | 2.33 | yes |
| split | split | −558.5760 | −544.8664 | 1.592 | O–H 0.96 | H–Pb 1.80, O–Pb 2.25 | 0.73 | 1.08 | yes, though still falling |
| split | split | −558.4397 | −544.8664 | 1.729 | O–H 0.99 | H–Au 1.59, O–Pb 2.39 | −2.03 | 0.78 | yes, though still falling |
| split | split | −558.2310 | −544.8664 | 1.937 | O–H 0.96 | H–Pb 1.77, O–Pb 2.20 | 0.89 | 1.05 | yes |
| split | split | −558.0471 | −544.8664 | 2.121 | O–H 0.96 | H–Pb 1.93, O–Pb 2.22 | −0.15 | 1.15 | yes |
| split | split | −557.3365 | −544.8664 | 2.832 | O–H 1.04 | O–O 1.47, H–O 1.51 | −0.46 | 1.01 | yes |

#### CO₂

| Started | Ended | Energy (eV) | E_slab (eV) | Adsorption energy (eV) | Its bonds (Å) | Closest contacts (Å) | Height (Å) | Face's largest move (Å) | Counts |
| --- | --- | --- | --- | --- | --- | --- | --- | --- | --- |
| whole | whole | −570.2372 | −544.8664 | −0.614 | C–O 1.16, C–O 1.17 | C–O 2.67, O–K 2.79 | 0.53 | 0.28 | yes |
| whole | whole | −570.2348 | −544.8664 | −0.611 | C–O 1.16, C–O 1.16 | O–K 2.83, C–O 3.21 | −0.14 | 0.21 | yes |
| whole | whole | −570.2297 | −544.8664 | −0.606 | C–O 1.16, C–O 1.17 | O–K 2.77, C–O 3.26 | 0.19 | 0.14 | yes |
| whole | whole | −570.2194 | −544.8664 | −0.596 | C–O 1.16, C–O 1.17 | C–O 2.70, O–O 2.91 | 0.84 | 0.57 | yes |
| whole | whole | −570.2086 | −544.8664 | −0.585 | C–O 1.16, C–O 1.17 | C–O 2.61, O–K 2.85 | 0.93 | 0.46 | yes |
| whole | whole | −570.1918 | −544.8664 | −0.568 | C–O 1.16, C–O 1.17 | C–O 2.56, O–K 2.81 | 1.23 | 0.25 | yes |
| whole | whole | −570.1522 | −544.8664 | −0.529 | C–O 1.16, C–O 1.16 | O–K 2.76, C–O 3.12 | 1.72 | 0.41 | yes |
| whole | whole | −570.1220 | −544.8664 | −0.499 | C–O 1.16, C–O 1.16 | O–K 3.01, C–O 3.60 | 1.68 | 0.21 | yes |
| whole | whole | −570.1163 | −544.8664 | −0.493 | C–O 1.16, C–O 1.16 | O–K 2.93, C–O 3.46 | 1.78 | 0.43 | yes |
| whole | whole | −570.0900 | −544.8664 | −0.467 | C–O 1.16, C–O 1.17 | C–O 2.72, O–O 2.97 | 1.72 | 0.20 | yes |
| whole | whole | −570.0808 | −544.8664 | −0.457 | C–O 1.16, C–O 1.17 | C–O 2.69, O–O 2.89 | 2.22 | 0.56 | yes |
| whole | whole | −570.0470 | −544.8664 | −0.424 | C–O 1.16, C–O 1.16 | C–Au 3.35, O–Au 3.54 | 1.36 | 0.15 | yes |
| whole | whole | −570.0059 | −544.8664 | −0.382 | C–O 1.16, C–O 1.16 | O–K 2.92, C–Pb 3.80 | 2.83 | 0.51 | yes |
| whole | whole | −569.9996 | −544.8664 | −0.376 | C–O 1.16, C–O 1.16 | O–K 2.99, C–Pb 3.77 | 3.24 | 0.53 | yes |

#### CO

| Started | Ended | Energy (eV) | E_slab (eV) | Adsorption energy (eV) | Its bonds (Å) | Closest contacts (Å) | Height (Å) | Face's largest move (Å) | Counts |
| --- | --- | --- | --- | --- | --- | --- | --- | --- | --- |
| whole | whole | −561.2405 | −544.8664 | −0.335 | O–C 1.13 | C–Au 3.13, O–Au 3.56 | 0.06 | 0.10 | yes |
| whole | whole | −561.2109 | −544.8664 | −0.305 | O–C 1.13 | C–Au 2.98, O–K 3.06 | −0.32 | 0.30 | yes |
| whole | whole | −561.1716 | −544.8664 | −0.266 | O–C 1.13 | C–O 2.79, O–K 2.98 | 0.25 | 0.24 | yes |
| whole | whole | −561.1670 | −544.8664 | −0.261 | O–C 1.13 | C–O 2.90, O–O 3.14 | 1.10 | 0.36 | yes |
| whole | whole | −561.1358 | −544.8664 | −0.230 | O–C 1.13 | C–O 3.05, O–O 3.39 | 1.83 | 0.21 | yes |
| whole | whole | −561.1348 | −544.8664 | −0.229 | O–C 1.13 | C–Pb 3.37, O–O 3.71 | 0.27 | 0.16 | yes |
| whole | whole | −561.0921 | −544.8664 | −0.186 | O–C 1.13 | C–K 3.10, O–O 3.56 | 2.01 | 0.53 | yes |
| whole | whole | −561.0908 | −544.8664 | −0.185 | O–C 1.13 | C–K 3.27, O–K 3.73 | 1.46 | 0.22 | yes |
| whole | whole | −561.0881 | −544.8664 | −0.182 | O–C 1.13 | C–O 2.91, O–O 3.17 | 1.64 | 0.22 | yes |
| whole | whole | −561.0858 | −544.8664 | −0.180 | O–C 1.13 | C–O 2.96, O–O 3.26 | 1.30 | 0.45 | yes |
| whole | whole | −561.0773 | −544.8664 | −0.171 | O–C 1.13 | C–O 2.70, O–O 3.02 | 1.32 | 0.15 | yes |
| whole | whole | −561.0741 | −544.8664 | −0.168 | O–C 1.13 | C–Pb 3.39, O–K 3.45 | 1.73 | 0.17 | yes |
| whole | whole | −560.9806 | −544.8664 | −0.075 | O–C 1.13 | C–O 3.67, O–Pb 3.84 | 2.42 | 0.18 | yes |
| whole | whole | −560.9793 | −544.8664 | −0.073 | O–C 1.13 | C–Pb 3.82, O–Pb 4.09 | 3.74 | 0.15 | yes |

#### NH₃

| Started | Ended | Energy (eV) | E_slab (eV) | Adsorption energy (eV) | Its bonds (Å) | Closest contacts (Å) | Height (Å) | Face's largest move (Å) | Counts |
| --- | --- | --- | --- | --- | --- | --- | --- | --- | --- |
| whole | whole | −566.5042 | −544.8664 | −0.861 | N–H 1.01, N–H 1.01, N–H 1.03 | H–O 1.90, N–K 2.79 | −0.05 | 0.34 | yes |
| whole | whole | −566.5009 | −544.8664 | −0.858 | N–H 1.01, N–H 1.01, N–H 1.03 | H–O 1.91, N–K 2.77 | −0.06 | 0.37 | yes |
| whole | whole | −566.4886 | −544.8664 | −0.845 | N–H 1.01, N–H 1.01, N–H 1.03 | H–O 2.02, N–K 2.81 | −0.31 | 0.43 | yes |
| whole | whole | −566.4386 | −544.8664 | −0.795 | N–H 1.01, N–H 1.01, N–H 1.03 | H–O 2.04, N–K 2.91 | 0.29 | 0.29 | yes |
| whole | whole | −566.4341 | −544.8664 | −0.791 | N–H 1.01, N–H 1.01, N–H 1.03 | H–O 2.05, N–K 2.91 | 0.37 | 0.29 | yes |
| whole | whole | −566.3566 | −544.8664 | −0.713 | N–H 1.01, N–H 1.01, N–H 1.04 | H–O 1.81, N–Pb 2.56 | 0.93 | 0.58 | yes |
| whole | whole | −566.3547 | −544.8664 | −0.712 | N–H 1.01, N–H 1.01, N–H 1.04 | H–O 1.76, N–Pb 2.55 | 0.88 | 0.63 | yes |
| whole | whole | −566.3509 | −544.8664 | −0.708 | N–H 1.01, N–H 1.01, N–H 1.05 | H–O 1.73, N–Pb 2.54 | 0.81 | 0.67 | yes |
| whole | whole | −566.3338 | −544.8664 | −0.691 | N–H 1.01, N–H 1.01, N–H 1.02 | N–Pb 2.56, H–Au 2.73 | 0.39 | 0.50 | yes |
| whole | whole | −566.3229 | −544.8664 | −0.680 | N–H 1.01, N–H 1.01, N–H 1.02 | N–Pb 2.56, H–O 2.72 | 0.88 | 0.45 | yes |
| whole | whole | −566.3136 | −544.8664 | −0.670 | N–H 1.01, N–H 1.01, N–H 1.01 | N–Pb 2.57, H–O 2.57 | 1.18 | 0.57 | yes |
| whole | whole | −566.2904 | −544.8664 | −0.647 | N–H 1.01, N–H 1.01, N–H 1.03 | H–O 2.03, N–K 2.80 | 0.67 | 0.57 | yes |
| whole | whole | −566.2434 | −544.8664 | −0.600 | N–H 1.01, N–H 1.01, N–H 1.03 | H–O 2.04, N–K 2.78 | 1.16 | 0.46 | yes |
| whole | whole | −566.1856 | −544.8664 | −0.542 | N–H 1.01, N–H 1.01, N–H 1.02 | H–O 2.19, N–K 2.84 | 1.56 | 0.19 | yes |

For the most strongly bound try, H₂O, split, E = −561.2699 − (−544.8664) − (−15.3019) = −1.102 eV. The whole search took 13 minutes on a machine with 60 CPU cores.

### The check in DFT

These lowest tries are run as they are in r²SCAN+rVV10, with a dipole correction, a 600 eV cutoff and a 2×1×1 mesh. Forces remain, since DFT relaxes nothing here and the held atoms never moved. For the clean slab VASP printed:

```
       N       E                     dE             d eps       ncg     rms          rms(c)
DAV:   1    -0.238560540318E+04   -0.23856E+04   -0.27584E+01  4290   0.246E+01    0.101E+01
DAV:   2    -0.238528056470E+04    0.32484E+00   -0.19217E+01  4740   0.209E+01    0.124E+01
DAV:   3    -0.238462074212E+04    0.65982E+00   -0.15002E+01  4545   0.106E+01    0.756E+00
DAV:   4    -0.238447666411E+04    0.14408E+00   -0.36788E+00  4680   0.775E+00    0.570E+00
DAV:   5    -0.238459242897E+04   -0.11576E+00   -0.49166E+00  4560   0.891E+00    0.459E+00
DAV:   6    -0.238475862552E+04   -0.16620E+00   -0.56197E+00  4755   0.598E+00    0.908E+00
DAV:   7    -0.238442735049E+04    0.33128E+00   -0.10541E+01  4755   0.528E+00    0.354E+00
DAV:   8    -0.238437546384E+04    0.51887E-01   -0.34311E-01  4485   0.249E+00    0.198E+00
DAV:   9    -0.238437371173E+04    0.17521E-02   -0.16193E-01  4605   0.177E+00    0.257E+00
DAV:  10    -0.238433540983E+04    0.38302E-01   -0.47738E-02  4335   0.123E+00    0.106E+00
DAV:  11    -0.238433778553E+04   -0.23757E-02   -0.34579E-02  4020   0.524E-01    0.899E-01
DAV:  12    -0.238433569817E+04    0.20874E-02   -0.16644E-02  4335   0.424E-01    0.545E-01
DAV:  13    -0.238433646802E+04   -0.76984E-03   -0.80470E-03  4545   0.468E-01    0.394E-01
DAV:  14    -0.238433577559E+04    0.69243E-03   -0.43533E-03  3945   0.341E-01    0.374E-01
DAV:  15    -0.238433611311E+04   -0.33752E-03   -0.22173E-03  3885   0.173E-01    0.183E-01
DAV:  16    -0.238433591083E+04    0.20229E-03   -0.74336E-04  2910   0.857E-02    0.130E-01
DAV:  17    -0.238433620612E+04   -0.29529E-03   -0.22447E-04  2175   0.820E-02    0.164E-01
DAV:  18    -0.238433616895E+04    0.37169E-04   -0.16937E-04  1920   0.640E-02
   1 F= -.23843362E+04 E0= -.23843296E+04  d E =-.131851E-01

  FREE ENERGIE OF THE ION-ELECTRON SYSTEM (eV)
  ---------------------------------------------------
  free  energy   TOTEN  =     -2384.33616895 eV

  energy  without entropy=    -2384.32298390  energy(sigma->0) =    -2384.32957642

 dipolmoment           0.000000      0.000000     -0.437240 electrons x Angstroem
```

With H₂O, split:

```
       N       E                     dE             d eps       ncg     rms          rms(c)
DAV:   1    -0.240454778974E+04   -0.24045E+04   -0.57985E+01  4472   0.278E+01    0.163E+01
DAV:   2    -0.240651223061E+04   -0.19644E+01   -0.13569E+02  4864   0.467E+01    0.222E+01
DAV:   3    -0.240312494200E+04    0.33873E+01   -0.56376E+01  4808   0.208E+01    0.117E+01
DAV:   4    -0.240169272634E+04    0.14322E+01   -0.32101E+00  4752   0.816E+00    0.824E+00
DAV:   5    -0.240110958112E+04    0.58315E+00   -0.13538E+00  4840   0.471E+00    0.653E+00
DAV:   6    -0.240040023830E+04    0.70934E+00   -0.36630E-01  4952   0.994E+00    0.404E+00
DAV:   7    -0.240219970500E+04   -0.17995E+01   -0.18522E+01  4984   0.108E+01    0.918E+00
DAV:   8    -0.240149482789E+04    0.70488E+00   -0.14546E+00  4424   0.348E+00    0.883E+00
DAV:   9    -0.240161449476E+04   -0.11967E+00   -0.16931E-01  4472   0.133E+00    0.898E+00
DAV:  10    -0.240133399500E+04    0.28050E+00   -0.27869E-02  4360   0.921E-01    0.872E+00
DAV:  11    -0.240128367223E+04    0.50323E-01   -0.73764E-03  4256   0.285E-01    0.872E+00
DAV:  12    -0.240103247668E+04    0.25120E+00   -0.75720E-03  3152   0.728E-01    0.849E+00
DAV:  13    -0.240038263530E+04    0.64984E+00   -0.28398E-01  4824   0.250E+00    0.516E+00
DAV:  14    -0.240038347034E+04   -0.83504E-03   -0.10608E-01  4432   0.568E-01    0.392E+00
DAV:  15    -0.240077101628E+04   -0.38755E+00   -0.21379E+00  4768   0.219E+00    0.824E+00
DAV:  16    -0.240065109275E+04    0.11992E+00   -0.19721E-01  4824   0.188E+00    0.994E+00
DAV:  17    -0.240048988311E+04    0.16121E+00   -0.60542E-02  4728   0.770E-01    0.994E+00
DAV:  18    -0.240046433641E+04    0.25547E-01   -0.22799E-02  4664   0.472E-01    0.100E+01
DAV:  19    -0.240051312129E+04   -0.48785E-01   -0.28099E-02  4824   0.898E-01    0.115E+01
DAV:  20    -0.240029390983E+04    0.21921E+00   -0.24032E+00  4640   0.293E+00    0.270E+00
DAV:  21    -0.240037581199E+04   -0.81902E-01   -0.20594E-01  4760   0.195E+00    0.118E+00
DAV:  22    -0.240038974553E+04   -0.13934E-01   -0.65485E-02  4632   0.882E-01    0.165E+00
DAV:  23    -0.240037793223E+04    0.11813E-01   -0.28234E-02  4784   0.102E+00    0.290E+00
DAV:  24    -0.240036906642E+04    0.88658E-02   -0.23223E-02  4600   0.122E+00    0.961E-01
DAV:  25    -0.240036661156E+04    0.24549E-02   -0.49903E-02  4784   0.146E+00    0.216E+00
DAV:  26    -0.240036344028E+04    0.31713E-02   -0.27943E-02  4584   0.838E-01    0.103E+00
DAV:  27    -0.240035468315E+04    0.87571E-02   -0.27257E-03  4232   0.452E-01    0.113E+00
DAV:  28    -0.240035299705E+04    0.16861E-02   -0.32334E-03  4016   0.194E-01    0.103E+00
DAV:  29    -0.240035143072E+04    0.15663E-02   -0.36733E-04  2296   0.759E-02    0.996E-01
DAV:  30    -0.240035370482E+04   -0.22741E-02   -0.50914E-04  2320   0.147E-01    0.102E+00
DAV:  31    -0.240035487402E+04   -0.11692E-02   -0.12517E-04  1976   0.599E-02    0.102E+00
DAV:  32    -0.240035603208E+04   -0.11581E-02   -0.33942E-04  2048   0.951E-02    0.947E-01
DAV:  33    -0.240035245539E+04    0.35767E-02   -0.10818E-03  2016   0.250E-01    0.937E-01
DAV:  34    -0.240034367820E+04    0.87772E-02   -0.54756E-03  3280   0.545E-01    0.541E-01
DAV:  35    -0.240034640980E+04   -0.27316E-02   -0.17055E-02  3976   0.557E-01    0.127E+00
DAV:  36    -0.240034528965E+04    0.11201E-02   -0.77832E-03  3584   0.164E-01    0.139E+00
DAV:  37    -0.240034334982E+04    0.19398E-02   -0.86049E-04  2808   0.845E-02    0.121E+00
DAV:  38    -0.240034386594E+04   -0.51612E-03   -0.14247E-04  2032   0.407E-02    0.121E+00
DAV:  39    -0.240034217409E+04    0.16918E-02   -0.24105E-04  1848   0.707E-02    0.887E-01
DAV:  40    -0.240034492547E+04   -0.27514E-02   -0.17748E-03  1936   0.143E-01    0.121E+00
DAV:  41    -0.240034946799E+04   -0.45425E-02   -0.30433E-03  2456   0.155E-01    0.188E+00
DAV:  42    -0.240034865175E+04    0.81624E-03   -0.16857E-03  3240   0.771E-02    0.213E+00
DAV:  43    -0.240034665216E+04    0.19996E-02   -0.31715E-04  2504   0.519E-02    0.214E+00
DAV:  44    -0.240034628631E+04    0.36585E-03   -0.57298E-05  1816   0.304E-02    0.213E+00
DAV:  45    -0.240034703192E+04   -0.74561E-03   -0.33698E-05  1800   0.306E-02    0.219E+00
DAV:  46    -0.240034660316E+04    0.42876E-03   -0.37310E-05  1744   0.231E-02    0.218E+00
DAV:  47    -0.240034378476E+04    0.28184E-02   -0.19565E-04  1880   0.111E-01    0.187E+00
DAV:  48    -0.240034427155E+04   -0.48680E-03   -0.29220E-04  2232   0.439E-02    0.174E+00
DAV:  49    -0.240034460527E+04   -0.33371E-03   -0.67225E-04  1776   0.911E-02    0.170E+00
DAV:  50    -0.240034312193E+04    0.14833E-02   -0.42391E-04  2272   0.568E-02    0.150E+00
DAV:  51    -0.240034196630E+04    0.11556E-02   -0.26151E-04  2296   0.625E-02    0.118E+00
DAV:  52    -0.240034217852E+04   -0.21222E-03   -0.71139E-04  1936   0.124E-01    0.907E-01
DAV:  53    -0.240034188048E+04    0.29804E-03   -0.99572E-04  2896   0.103E-01    0.567E-01
DAV:  54    -0.240034263240E+04   -0.75192E-03   -0.54415E-04  2800   0.598E-02    0.495E-01
DAV:  55    -0.240034293522E+04   -0.30282E-03   -0.91577E-05  1952   0.358E-02    0.509E-01
DAV:  56    -0.240034270162E+04    0.23360E-03   -0.38832E-05  1824   0.363E-02    0.437E-01
DAV:  57    -0.240034248457E+04    0.21704E-03   -0.94129E-05  1904   0.887E-02    0.271E-01
DAV:  58    -0.240034284222E+04   -0.35765E-03   -0.35525E-04  2552   0.527E-02    0.267E-01
DAV:  59    -0.240034289145E+04   -0.49229E-04   -0.53278E-05  1816   0.321E-02
   1 F= -.24003429E+04 E0= -.24003355E+04  d E =-.147010E-01

  FREE ENERGIE OF THE ION-ELECTRON SYSTEM (eV)
  ---------------------------------------------------
  free  energy   TOTEN  =     -2400.34289145 eV

  energy  without entropy=    -2400.32819047  energy(sigma->0) =    -2400.33554096

 dipolmoment           0.000000      0.000000     -1.197571 electrons x Angstroem

 POSITION                                       TOTAL-FORCE (eV/Angst)
 -----------------------------------------------------------------------------------
      0.22122      4.12773     21.30140        -0.030850     -0.013187      0.006623
      4.01032      4.77657     21.22120         0.009277     -0.013736     -0.024984
      0.90853     12.85025      8.51346         0.009102      0.069323      0.122951
      3.41432     14.42879      8.64929        -0.012809      0.018274      0.081722
      4.60946     18.79782      9.77328         0.042556      0.069167      0.093956
      5.42259      7.20488      9.84788        -0.049493     -0.087823      0.187232
      5.06425     10.48358     10.04147         0.018517     -0.076910      0.088751
      7.23273     20.18565     10.01277        -0.090916      0.057285      0.069979
      1.55592     24.52754     10.93541        -0.020232      0.016519      0.061858
      6.80096     14.76883     10.88941        -0.045697     -0.044065      0.185518
      0.49832      2.59886     11.05946        -0.015397      0.141481      0.053859
      2.25244     12.95606     11.32833         0.058949     -0.037489      0.096721
      2.29304     15.94974     11.29663         0.030640     -0.004442      0.072849
      3.22855      0.95225     11.39128         0.045116      0.038081      0.059990
      4.52857      5.34343     12.31190        -0.007179     -0.162517      0.107126
      3.62830     20.38291     12.32630         0.182271      0.147008      0.239302
      4.54173      8.32491     12.39503        -0.239255     -0.314228      0.222620
      6.08960     18.69195     12.57581         0.173333     -0.500186      0.810696
      6.16619     21.68827     12.62791        -0.371195     -0.310360      0.229877
      7.04001      6.64898     12.66523         0.196751     -0.133515      0.808220
      6.49163      1.22586     13.65716         0.229797     -0.105977      0.348033
      1.31591     10.93552     13.74615        -0.115429     -0.150091      0.520731
      1.40655     13.96638     13.77417         0.098627      0.019912      1.052868
      2.98313     24.32054     13.93948        -0.091554     -0.156261      0.048421
      3.85018     12.26606     14.01025        -0.058615     -0.279413      0.752305
      2.06760      2.51008     14.02176         0.103397      0.296046      0.286311
      3.34172      6.82130     15.02246         0.258704     -0.057413      0.466550
      5.19676     16.58326     15.11410        -0.056497     -0.307056      0.346255
      5.27768     19.61927     15.14979         0.049408      0.032590      0.618329
      5.83140      5.15337     15.30471         0.036191      0.116585      0.264550
      5.84067      8.16754     15.37505        -0.080531      0.018620      0.431475
      0.77508     17.92033     15.39572        -0.181102     -0.235754      0.200799
      2.14451     22.25500     16.43327         0.201293     -0.172789      0.128213
      7.19126     12.47373     16.44396         0.061399      0.049710      0.435315
      1.23095      0.44942     16.51651         0.114625      0.165127      0.323968
      2.71326     10.80214     16.78160         0.002433      0.020602     -0.092805
      2.78451     13.81170     16.78826         0.001936      0.011937      0.061115
      4.62440     23.61045     16.76488         0.032363     -0.058767      0.051622
      5.09874      3.20478     17.84542        -0.049906     -0.197376      0.022061
      4.06075     18.19186     17.79559         0.012194      0.014310      0.029829
      5.14038      6.19475     17.83688        -0.079844      0.048379     -0.076596
      6.45452     16.50697     18.21044        -0.009155      0.025942     -0.082520
      6.66765     19.42002     18.10552        -0.037435      0.044058     -0.054957
      0.73637      4.49681     18.20683         0.343281     -0.034354     -0.032192
      0.94042     23.89569     19.04121        -0.042678     -0.003261      0.050751
      1.80741     12.03028     19.16057         0.058439      0.030538     -0.005997
      3.70819     22.24037     19.45622         0.040188     -0.003174     -0.019550
      2.72670      0.30448     19.48468        -0.004548     -0.015687     -0.035208
      3.96788      5.33034     20.43006        -0.164460     -0.036137      0.133583
      5.26824     17.82234     20.49974         0.006667      0.023332      0.003042
      6.36957      3.67093     21.01024         0.055135     -0.129587      0.131026
      3.39589     11.84597      8.17356        -0.041644      0.054283      0.018805
      7.06681      5.31300     10.36711        -0.038889     -0.051168     -0.061761
      6.96827     17.62020      9.50442        -0.014212     -0.010753      0.050184
      3.12724     10.57463     11.67702        -0.024095      0.084932     -0.068628
      3.83223     23.15648     11.34397        -0.003468      0.001828     -0.031889
      6.78275      3.93931     13.16896        -0.057830     -0.072954     -0.281104
      7.24475     16.34445     13.18230        -0.021368      0.170353     -0.838156
      3.58374      9.54245     14.53261         0.025313      0.059455     -0.126541
      4.19181     21.99517     14.54870        -0.076297      0.141943     -0.445445
      6.99753      2.78975     15.90364         0.143259     -0.303739      0.278045
      7.43476     15.18243     15.91564        -0.049763      0.031539      0.142446
      3.72882      8.26780     17.37784         0.061044     -0.044422     -0.071797
      4.54195     20.93391     17.37574         0.003982     -0.031901     -0.038316
      0.46566      1.65951     19.36223        -0.012129      0.008356     -0.036203
      0.85538     14.31532     18.91616         0.004657     -0.071799     -0.040935
      3.56951     19.77503     20.22562         0.063230     -0.035278     -0.023037
      5.06526     14.59390      9.81103         0.049120     -0.022477     -0.004413
      1.93139     20.23935     11.17824         0.060512     -0.070628      0.015434
      7.36092     23.06759     11.78215         0.012345     -0.128003      0.004716
      3.30254      3.92327     13.16673        -0.095807     -0.217870      0.020245
      5.52237     12.36201     15.22475        -0.235671     -0.087819     -0.244748
      2.41812     18.06183     16.57983        -0.027726      0.015566     -0.029690
      0.96779     20.83446     17.27782         0.010925     -0.044248      0.002172
      3.89280      1.74732     18.62628         0.047886      0.051730     -0.037854
      6.47207     11.71980      9.35525        -0.004925      0.056504     -0.070886
      3.47410     17.40469     10.59887         0.025062     -0.067943      0.013641
      4.86651      1.12581     12.48516        -0.475620     -0.203454      0.304291
      1.71910      6.72760     13.84174        -0.522181     -0.133941     -0.235775
      7.04786      9.56564     14.56549         0.243133      0.262932     -0.075805
      3.97934     15.19918     15.91597         0.229470      0.163518      0.189268
      6.30901     23.77221     17.84573        -0.040860      0.022831      0.089579
      2.31133      4.87291     19.33569        -0.111898     -0.008706     -0.073473
      6.27052      1.22886      9.95502        -0.005513     -0.068517     -0.036547
      1.68573     14.38877      9.79397        -0.034119      0.011060     -0.366160
      3.61672      6.85654     10.90640        -0.017680      0.118077     -0.327366
      5.48145     20.16447     11.14724        -0.009241      0.074039     -0.348195
      6.32702      8.85667     10.95289         0.078813      0.146559     -0.159071
      7.15034     12.72885     12.24508        -0.497641     -0.064068     -0.233062
      1.39151      1.12483     12.48587         0.490714      0.502162     -0.613300
      3.41944     14.29219     12.73087         0.219977      0.267070     -0.407395
      4.07488     18.36550     13.62053        -0.385077      0.069452     -0.709840
      5.18917      6.73299     13.84954         0.265177      0.458082     -1.345041
      7.26798     19.96733     14.06468         0.155511      0.372114     -0.656313
      1.00923     23.91273     15.05812         0.116845      0.301008     -0.416291
      2.04916     12.37323     15.23022         0.176605     -0.059349     -1.450106
      3.20605      0.85402     15.39558        -0.290247     -0.093323     -0.178430
      3.85490      4.72845     16.41714         0.053354      0.338767     -0.522607
      5.91118     18.04439     16.55267         0.001059      0.022118     -0.182797
      7.08013      6.58360     16.57122         0.004611     -0.011497     -0.069289
      0.68055     10.74660     17.82862        -0.057932      0.011859     -0.016313
      2.76612     23.64360     17.98873        -0.005219      0.043228     -0.064272
      3.70926     12.26169     18.18838        -0.024378      0.003203      0.035462
      4.36285     16.43256     19.11305        -0.007397      0.002034     -0.015563
      5.77630      4.67021     19.18997         0.083397      0.174654     -0.009198
      7.23572     18.03681     19.70843        -0.044230      0.008636      0.032968
      5.00533     23.63288     20.42606        -0.010754      0.020690     -0.115833
 -----------------------------------------------------------------------------------
    total drift:                               -0.009417     -0.008028     -0.042705
```

For H₂O alone:

```
  FREE ENERGIE OF THE ION-ELECTRON SYSTEM (eV)
  ---------------------------------------------------
  free  energy   TOTEN  =       -15.06444121 eV

  energy  without entropy=      -15.06444121  energy(sigma->0) =      -15.06444121
```

So E = −2400.3355 − (−2384.3296) − (−15.0644) = −0.942 eV, against PET-MAD's −1.102. The largest force on the molecule's atoms is 0.19 eV/Å.

With H₂O:

```
       N       E                     dE             d eps       ncg     rms          rms(c)
DAV:   1    -0.240193558084E+04   -0.24019E+04   -0.25849E+01  4176   0.218E+01    0.150E+01
DAV:   2    -0.240350744571E+04   -0.15719E+01   -0.56914E+01  4760   0.288E+01    0.178E+01
DAV:   3    -0.240188751176E+04    0.16199E+01   -0.34563E+01  4832   0.171E+01    0.119E+01
DAV:   4    -0.240086343642E+04    0.10241E+01   -0.48721E+00  4776   0.792E+00    0.793E+00
DAV:   5    -0.240042725654E+04    0.43618E+00   -0.12826E+00  4696   0.634E+00    0.595E+00
DAV:   6    -0.240037469237E+04    0.52564E-01   -0.12856E+00  4632   0.348E+00    0.427E+00
DAV:   7    -0.240048636541E+04   -0.11167E+00   -0.15255E+00  4600   0.458E+00    0.316E+00
DAV:   8    -0.240045741963E+04    0.28946E-01   -0.16720E+00  4720   0.421E+00    0.587E+00
DAV:   9    -0.240040104657E+04    0.56373E-01   -0.41752E+00  4584   0.381E+00    0.337E+00
DAV:  10    -0.240036061551E+04    0.40431E-01   -0.54121E-01  4368   0.208E+00    0.957E-01
DAV:  11    -0.240036966647E+04   -0.90510E-02   -0.56235E-02  4424   0.879E-01    0.947E-01
DAV:  12    -0.240036795385E+04    0.17126E-02   -0.12686E-02  4240   0.345E-01    0.818E-01
DAV:  13    -0.240036485340E+04    0.31004E-02   -0.35315E-03  3968   0.478E-01    0.635E-01
DAV:  14    -0.240036273965E+04    0.21138E-02   -0.23226E-02  4264   0.529E-01    0.256E-01
DAV:  15    -0.240036312772E+04   -0.38807E-03   -0.53662E-03  4144   0.218E-01    0.161E-01
DAV:  16    -0.240036323177E+04   -0.10406E-03   -0.11425E-03  3344   0.152E-01    0.123E-01
DAV:  17    -0.240036333541E+04   -0.10364E-03   -0.36797E-04  2048   0.995E-02
   1 F= -.24003633E+04 E0= -.24003620E+04  d E =-.274603E-02

  FREE ENERGIE OF THE ION-ELECTRON SYSTEM (eV)
  ---------------------------------------------------
  free  energy   TOTEN  =     -2400.36333541 eV

  energy  without entropy=    -2400.36058938  energy(sigma->0) =    -2400.36196239

 dipolmoment           0.000000      0.000000     -0.435166 electrons x Angstroem

 POSITION                                       TOTAL-FORCE (eV/Angst)
 -----------------------------------------------------------------------------------
      3.49577      6.99901     20.12820         0.055095      0.056667     -0.029655
      3.01914      8.31649     20.81335        -0.045958      0.064414      0.067153
      0.90853     12.85025      8.51346        -0.076352      0.011591      0.134355
      3.41432     14.42879      8.64929        -0.004097     -0.005838      0.070635
      4.60946     18.79782      9.77328        -0.035439     -0.012093      0.055587
      5.42259      7.20488      9.84788         0.177936      0.129710      0.107418
      5.06425     10.48358     10.04147         0.230586      0.139328     -0.050792
      7.23273     20.18565     10.01277        -0.061941     -0.017008      0.030967
      1.55592     24.52754     10.93541        -0.042189     -0.114494      0.029302
      6.80096     14.76883     10.88941        -0.044277      0.049221     -0.029830
      0.49832      2.59886     11.05946        -0.051097      0.089397     -0.050497
      2.25244     12.95606     11.32833         0.038813      0.024089     -0.165348
      2.29304     15.94974     11.29663         0.026532      0.133899     -0.135185
      3.22855      0.95225     11.39128         0.055307     -0.017279     -0.015293
      4.52857      5.34343     12.31190        -0.052061     -0.050529     -0.182095
      3.62830     20.38291     12.32630         0.128171      0.150911      0.036755
      4.54173      8.32491     12.39503        -0.143433     -0.135742     -0.240261
      6.08960     18.69195     12.57581         0.138466     -0.495374      0.594916
      6.16619     21.68827     12.62791        -0.394149     -0.350484      0.029441
      7.04001      6.64898     12.66523         0.316086      0.020671      0.484197
      6.49163      1.22586     13.65716         0.161170     -0.144081      0.211092
      1.31591     10.93552     13.74615        -0.067955      0.102420      0.284977
      1.40655     13.96638     13.77417         0.075618      0.091728      0.722627
      2.98313     24.32054     13.93948        -0.175652     -0.249814     -0.135699
      3.85018     12.26606     14.01025        -0.046684     -0.079152      0.489754
      2.06760      2.51008     14.02176         0.060432      0.186483      0.086270
      3.34172      6.82130     15.02246        -0.004137      0.012430      0.015803
      5.19676     16.58326     15.11410        -0.037164     -0.221524      0.197742
      5.27768     19.61927     15.14979         0.042175      0.018330      0.394624
      5.83140      5.15337     15.30471         0.114474     -0.005819     -0.309776
      5.84067      8.16754     15.37505         0.043193      0.225323     -0.030307
      0.77508     17.92033     15.39572        -0.204098     -0.176503      0.025575
      2.14451     22.25500     16.43327         0.133076     -0.208589      0.024939
      7.19126     12.47373     16.44396        -0.041873     -0.012760      0.364187
      1.23095      0.44942     16.51651         0.041233      0.164845      0.155340
      2.73698     10.86204     16.76983         0.017603     -0.036361     -0.159511
      2.75975     13.83411     16.77046         0.009311      0.019932     -0.015663
      4.61442     23.59192     16.76151        -0.014644     -0.030645     -0.059493
      5.03301      3.20024     17.85766        -0.004951      0.034996      0.010770
      4.05708     18.21029     17.79052         0.029667      0.042042     -0.051187
      5.09139      6.11857     17.78074         0.045924     -0.003881      0.069284
      6.43484     16.50327     18.20305        -0.016455      0.006840     -0.180656
      6.68029     19.40921     18.09951        -0.053613      0.031595     -0.132015
      0.61042      4.42727     18.01785         0.365972     -0.115757      0.569988
      0.92531     23.94968     19.02263        -0.026984      0.027237      0.026020
      1.74195     12.01782     19.14992        -0.015209     -0.024834     -0.044754
      3.70055     22.24735     19.45635         0.047813     -0.041276     -0.025445
      2.69007      0.29966     19.45866         0.005198      0.081993     -0.020909
      3.62215      5.40147     20.29302        -0.121523     -0.144430      0.167227
      5.25931     17.82848     20.49555         0.009706     -0.004322     -0.059209
      3.37083      7.99424     19.98345         0.025231     -0.056790     -0.025675
      3.39589     11.84597      8.17356        -0.037473      0.027400      0.030444
      7.06681      5.31300     10.36711        -0.030437     -0.087832      0.003718
      6.96827     17.62020      9.50442        -0.005848     -0.004986      0.054956
      3.12724     10.57463     11.67702        -0.035588      0.039459      0.073618
      3.83223     23.15648     11.34397        -0.003962      0.110275      0.002893
      6.78275      3.93931     13.16896        -0.053791     -0.020302     -0.174760
      7.24475     16.34445     13.18230        -0.035254      0.171878     -0.705544
      3.58374      9.54245     14.53261         0.047058     -0.063541      0.072064
      4.19181     21.99517     14.54870        -0.103850      0.211550     -0.321461
      6.99753      2.78975     15.90364        -0.021805     -0.181955      0.237614
      7.43476     15.18243     15.91564         0.030706      0.046798      0.213431
      3.82572      8.28455     17.45265        -0.001992      0.008817     -0.088490
      4.55119     20.93986     17.38520        -0.002159     -0.000438      0.003069
      0.46583      1.81932     19.07488         0.001731     -0.176530     -0.021854
      7.30620     14.04890     18.84887         0.024833     -0.039155     -0.016360
      3.56809     19.79140     20.23537         0.057705     -0.029088      0.011900
      5.06526     14.59390      9.81103         0.077405      0.002014     -0.000709
      1.93139     20.23935     11.17824         0.075862     -0.017873      0.031817
      7.36092     23.06759     11.78215         0.030247     -0.085321      0.004639
      3.30254      3.92327     13.16673        -0.113134     -0.215842      0.051485
      5.52237     12.36201     15.22475        -0.186607     -0.087091     -0.183626
      2.42017     18.07361     16.57345        -0.041272      0.034708     -0.004260
      0.97183     20.82988     17.27253         0.015714     -0.026026      0.017355
      3.84695      1.75483     18.59706         0.016473     -0.019954      0.016491
      6.47207     11.71980      9.35525        -0.101403      0.030181     -0.156127
      3.47410     17.40469     10.59887        -0.020245     -0.094377     -0.069487
      4.86651      1.12581     12.48516        -0.420444     -0.219915      0.303409
      1.71910      6.72760     13.84174        -0.294750     -0.076515     -0.186319
      7.04786      9.56564     14.56549        -0.074952     -0.087623      0.055357
      3.97934     15.19918     15.91597         0.138723      0.160666      0.173720
      6.29823     23.78032     17.83449        -0.036350      0.028650      0.096316
      2.17629      4.86743     19.11872        -0.031672     -0.061265     -0.281569
      6.27052      1.22886      9.95502        -0.018318      0.003050      0.010843
      1.68573     14.38877      9.79397        -0.007721      0.011681     -0.114732
      3.61672      6.85654     10.90640        -0.074718      0.011699      0.001856
      5.48145     20.16447     11.14724         0.046200      0.160702     -0.041967
      6.32702      8.85667     10.95289        -0.235723     -0.345876      0.128991
      7.15034     12.72885     12.24508        -0.349840     -0.210893      0.234895
      1.39151      1.12483     12.48587         0.567191      0.612699     -0.324432
      3.41944     14.29219     12.73087         0.232375      0.011335      0.001302
      4.07488     18.36550     13.62053        -0.271975      0.002561     -0.373051
      5.18917      6.73299     13.84954         0.485367      0.446766     -0.176265
      7.26798     19.96733     14.06468         0.159576      0.277917     -0.373330
      1.00923     23.91273     15.05812         0.186357      0.318262     -0.258090
      2.04916     12.37323     15.23022         0.176352     -0.100785     -1.139516
      3.20605      0.85402     15.39558        -0.185329     -0.067755     -0.027508
      3.85490      4.72845     16.41714         0.183858      0.121514     -0.116900
      5.90989     18.04240     16.55280         0.028328      0.005691      0.062069
      7.04779      6.43886     16.72313        -0.089027      0.207608     -0.145836
      0.70937     10.66317     17.78075        -0.058409      0.005141      0.066767
      2.75530     23.65076     17.99158        -0.002228     -0.020263      0.083132
      3.64001     12.31441     18.23906         0.006489      0.007157      0.086149
      4.33198     16.45011     19.10710        -0.021345     -0.008877      0.092719
      5.56689      4.71445     19.39711        -0.178304      0.109197     -0.260330
      7.23249     18.01077     19.70405        -0.029714     -0.001226      0.112380
      4.98668     23.66640     20.41670        -0.025760      0.005211     -0.080566
 -----------------------------------------------------------------------------------
    total drift:                               -0.005218     -0.011062     -0.133386
```

So E = −2400.3620 − (−2384.3296) − (−15.0644) = −0.968 eV, against PET-MAD's −1.089. The largest force on the molecule's atoms is 0.10 eV/Å.

With NH₃:

```
       N       E                     dE             d eps       ncg     rms          rms(c)
DAV:   1    -0.240598470903E+04   -0.24060E+04   -0.27088E+01  4112   0.197E+01    0.119E+01
DAV:   2    -0.240700473090E+04   -0.10200E+01   -0.22644E+01  4592   0.228E+01    0.125E+01
DAV:   3    -0.240579388269E+04    0.12108E+01   -0.76263E+00  4696   0.107E+01    0.104E+01
DAV:   4    -0.240562757109E+04    0.16631E+00   -0.97046E+00  4616   0.590E+00    0.826E+00
DAV:   5    -0.240550933017E+04    0.11824E+00   -0.64826E+00  4760   0.834E+00    0.813E+00
DAV:   6    -0.240536754807E+04    0.14178E+00   -0.89213E+00  4712   0.553E+00    0.449E+00
DAV:   7    -0.240543225836E+04   -0.64710E-01   -0.78016E-01  4648   0.281E+00    0.491E+00
DAV:   8    -0.240548716592E+04   -0.54908E-01   -0.24039E+00  4632   0.338E+00    0.582E+00
DAV:   9    -0.240537091458E+04    0.11625E+00   -0.19035E+00  4456   0.260E+00    0.295E+00
DAV:  10    -0.240530779639E+04    0.63118E-01   -0.14326E-01  4600   0.173E+00    0.198E+00
DAV:  11    -0.240530451448E+04    0.32819E-02   -0.44568E-02  4520   0.565E-01    0.178E+00
DAV:  12    -0.240529773490E+04    0.67796E-02   -0.12588E-02  4056   0.501E-01    0.161E+00
DAV:  13    -0.240529325265E+04    0.44822E-02   -0.10871E-02  4232   0.519E-01    0.144E+00
DAV:  14    -0.240528824768E+04    0.50050E-02   -0.47065E-02  4528   0.101E+00    0.144E+00
DAV:  15    -0.240528084049E+04    0.74072E-02   -0.19976E-02  4448   0.504E-01    0.855E-01
DAV:  16    -0.240527929442E+04    0.15461E-02   -0.61147E-03  4080   0.241E-01    0.623E-01
DAV:  17    -0.240527944271E+04   -0.14829E-03   -0.16926E-03  3104   0.158E-01    0.650E-01
DAV:  18    -0.240527772849E+04    0.17142E-02   -0.25336E-03  2920   0.296E-01    0.526E-01
DAV:  19    -0.240527679214E+04    0.93634E-03   -0.38918E-03  3872   0.218E-01    0.298E-01
DAV:  20    -0.240527709344E+04   -0.30130E-03   -0.89146E-04  3400   0.119E-01    0.309E-01
DAV:  21    -0.240527687473E+04    0.21871E-03   -0.14602E-04  1928   0.632E-02    0.244E-01
DAV:  22    -0.240527691175E+04   -0.37020E-04   -0.47265E-05  1816   0.359E-02
   1 F= -.24052769E+04 E0= -.24052745E+04  d E =-.474436E-02

  FREE ENERGIE OF THE ION-ELECTRON SYSTEM (eV)
  ---------------------------------------------------
  free  energy   TOTEN  =     -2405.27691175 eV

  energy  without entropy=    -2405.27216739  energy(sigma->0) =    -2405.27453957

 dipolmoment           0.000000      0.000000     -0.481923 electrons x Angstroem

 POSITION                                       TOTAL-FORCE (eV/Angst)
 -----------------------------------------------------------------------------------
      4.18740      8.52125     20.71048         0.033655      0.058746      0.032480
      3.46613      7.14397     20.23128         0.012246      0.041037     -0.003093
      2.57935      8.44724     20.68356        -0.064571      0.023794      0.031788
      3.40583      8.17512     20.16402         0.019933     -0.033884     -0.029384
      0.90853     12.85025      8.51346        -0.065210      0.019830      0.135969
      3.41432     14.42879      8.64929        -0.006809     -0.006745      0.070937
      4.60946     18.79782      9.77328        -0.026664      0.001753      0.061010
      5.42259      7.20488      9.84788         0.172779      0.124433      0.108531
      5.06425     10.48358     10.04147         0.217177      0.132591     -0.047685
      7.23273     20.18565     10.01277        -0.063207     -0.014177      0.037085
      1.55592     24.52754     10.93541        -0.045766     -0.127538      0.026585
      6.80096     14.76883     10.88941        -0.044906      0.043267     -0.028173
      0.49832      2.59886     11.05946        -0.052809      0.097495     -0.053513
      2.25244     12.95606     11.32833         0.037226      0.021838     -0.158211
      2.29304     15.94974     11.29663         0.020321      0.119580     -0.126355
      3.22855      0.95225     11.39128         0.076263     -0.004962     -0.025503
      4.52857      5.34343     12.31190        -0.052339     -0.048156     -0.176747
      3.62830     20.38291     12.32630         0.129499      0.147107      0.039509
      4.54173      8.32491     12.39503        -0.146217     -0.137363     -0.230575
      6.08960     18.69195     12.57581         0.137664     -0.497776      0.604964
      6.16619     21.68827     12.62791        -0.392933     -0.360231      0.033859
      7.04001      6.64898     12.66523         0.307018      0.010675      0.490350
      6.49163      1.22586     13.65716         0.154531     -0.152006      0.212887
      1.31591     10.93552     13.74615        -0.073378      0.102419      0.284716
      1.40655     13.96638     13.77417         0.073178      0.093994      0.747722
      2.98313     24.32054     13.93948        -0.179372     -0.262484     -0.126431
      3.85018     12.26606     14.01025        -0.045355     -0.084762      0.502607
      2.06760      2.51008     14.02176         0.065586      0.203545      0.096664
      3.34172      6.82130     15.02246         0.005753      0.013149      0.002309
      5.19676     16.58326     15.11410        -0.040536     -0.225960      0.201451
      5.27768     19.61927     15.14979         0.043797      0.011895      0.414564
      5.83140      5.15337     15.30471         0.116617      0.035436     -0.247028
      5.84067      8.16754     15.37505         0.029403      0.216923     -0.024057
      0.77508     17.92033     15.39572        -0.211959     -0.190288      0.042825
      2.14451     22.25500     16.43327         0.118501     -0.239647      0.022360
      7.19126     12.47373     16.44396        -0.011243      0.041548      0.377608
      1.23095      0.44942     16.51651         0.025863      0.146756      0.172734
      2.72587     10.85271     16.76265         0.005479     -0.035005     -0.157299
      2.77051     13.82637     16.77950        -0.003208      0.035514     -0.018134
      4.60890     23.59345     16.76399         0.000491     -0.037553     -0.039130
      5.03977      3.19170     17.84800        -0.005455      0.010355     -0.020237
      4.05943     18.20339     17.79282        -0.000610      0.035910     -0.068901
      5.08975      6.11867     17.80113         0.046738      0.004051      0.009546
      6.43917     16.50709     18.20985        -0.013201      0.009698     -0.183941
      6.67923     19.41223     18.10235        -0.063389      0.017773     -0.137884
      0.62533      4.43498     18.01389         0.347654     -0.088282      0.561476
      0.92134     23.94487     19.02586        -0.037169      0.013992      0.020253
      1.77153     12.01132     19.15736         0.004114     -0.021548     -0.047455
      3.69634     22.24608     19.46099         0.039100     -0.029511     -0.037523
      2.68040      0.30491     19.46420        -0.006021      0.051301     -0.042451
      3.64198      5.25741     20.33546        -0.160009     -0.113399      0.116369
      5.25411     17.83080     20.49868         0.012058     -0.002412     -0.052955
      3.39589     11.84597      8.17356        -0.036038      0.027415      0.035724
      7.06681      5.31300     10.36711        -0.030692     -0.074285      0.007869
      6.96827     17.62020      9.50442        -0.005302     -0.005498      0.052546
      3.12724     10.57463     11.67702        -0.034011      0.034312      0.063393
      3.83223     23.15648     11.34397        -0.011968      0.071659     -0.006136
      6.78275      3.93931     13.16896        -0.048623      0.012870     -0.167764
      7.24475     16.34445     13.18230        -0.036596      0.173348     -0.716165
      3.58374      9.54245     14.53261         0.054075     -0.059352      0.040110
      4.19181     21.99517     14.54870        -0.103255      0.206815     -0.320905
      6.99753      2.78975     15.90364        -0.013329     -0.159978      0.278848
      7.43476     15.18243     15.91564         0.001250      0.034639      0.187172
      3.75425      8.23658     17.40158         0.007973     -0.001820     -0.053363
      4.55265     20.94246     17.38766        -0.001397     -0.001563      0.000249
      0.45697      1.79457     19.08158        -0.001513     -0.103043     -0.034130
      0.54663     14.13536     18.85886         0.008972     -0.043810     -0.021913
      3.55169     19.78724     20.22331         0.066771     -0.024661      0.016836
      5.06526     14.59390      9.81103         0.076353      0.001289     -0.002936
      1.93139     20.23935     11.17824         0.076758     -0.017386      0.024515
      7.36092     23.06759     11.78215         0.032058     -0.081543     -0.001836
      3.30254      3.92327     13.16673        -0.114993     -0.218986      0.056136
      5.52237     12.36201     15.22475        -0.190271     -0.093038     -0.190366
      2.41962     18.06549     16.57473        -0.006583      0.044770      0.012314
      0.97009     20.83313     17.27645         0.023247     -0.021339      0.002227
      3.84061      1.75863     18.60060         0.026882     -0.004874     -0.008597
      6.47207     11.71980      9.35525        -0.095205      0.027830     -0.154294
      3.47410     17.40469     10.59887        -0.019445     -0.086800     -0.060657
      4.86651      1.12581     12.48516        -0.429002     -0.211223      0.297068
      1.71910      6.72760     13.84174        -0.309909     -0.080830     -0.180306
      7.04786      9.56564     14.56549        -0.070227     -0.092855      0.064203
      3.97934     15.19918     15.91597         0.142083      0.135215      0.199828
      6.29105     23.78224     17.84014        -0.026646      0.019403      0.097089
      2.19358      4.82388     19.13343         0.027814     -0.079422     -0.292350
      6.27052      1.22886      9.95502        -0.019858      0.007590      0.010483
      1.68573     14.38877      9.79397        -0.005285      0.017123     -0.118778
      3.61672      6.85654     10.90640        -0.077607      0.007899     -0.004653
      5.48145     20.16447     11.14724         0.032880      0.165332     -0.071100
      6.32702      8.85667     10.95289        -0.234366     -0.340122      0.119848
      7.15034     12.72885     12.24508        -0.352625     -0.218219      0.220432
      1.39151      1.12483     12.48587         0.558930      0.612654     -0.327083
      3.41944     14.29219     12.73087         0.241729      0.023743     -0.014454
      4.07488     18.36550     13.62053        -0.279202      0.006295     -0.385597
      5.18917      6.73299     13.84954         0.500527      0.445297     -0.204438
      7.26798     19.96733     14.06468         0.158228      0.287804     -0.383434
      1.00923     23.91273     15.05812         0.186649      0.333327     -0.258295
      2.04916     12.37323     15.23022         0.178124     -0.130650     -1.146119
      3.20605      0.85402     15.39558        -0.185002     -0.060665     -0.019724
      3.85490      4.72845     16.41714         0.190723      0.064506     -0.060387
      5.90988     18.04226     16.55340         0.027728      0.025849      0.067928
      7.04093      6.44168     16.72898        -0.104620      0.167041     -0.117127
      0.70099     10.68470     17.79434        -0.028845     -0.016075      0.054269
      2.75062     23.64706     17.99332         0.018154      0.039816      0.083718
      3.66927     12.28305     18.22262        -0.001459     -0.031021      0.092742
      4.33959     16.44402     19.11210        -0.019389     -0.012496      0.072964
      5.57768      4.68675     19.39598        -0.155727      0.096772     -0.228330
      7.22725     18.02141     19.71198        -0.033999      0.003884      0.098648
      4.96963     23.67300     20.42726         0.004773      0.004349     -0.082413
 -----------------------------------------------------------------------------------
    total drift:                                0.013636      0.013135      0.126295
```

For NH₃ alone:

```
  FREE ENERGIE OF THE ION-ELECTRON SYSTEM (eV)
  ---------------------------------------------------
  free  energy   TOTEN  =       -20.19720939 eV

  energy  without entropy=      -20.19720939  energy(sigma->0) =      -20.19720939
```

So E = −2405.2745 − (−2384.3296) − (−20.1972) = −0.748 eV, against PET-MAD's −0.861. The largest force on the molecule's atoms is 0.08 eV/Å.

With CO₂:

```
       N       E                     dE             d eps       ncg     rms          rms(c)
DAV:   1    -0.241014937499E+04   -0.24101E+04   -0.22558E+01  4065   0.188E+01    0.995E+00
DAV:   2    -0.241034628081E+04   -0.19691E+00   -0.84396E+00  4560   0.138E+01    0.876E+00
DAV:   3    -0.241054096888E+04   -0.19469E+00   -0.11390E+01  4680   0.948E+00    0.104E+01
DAV:   4    -0.240998500192E+04    0.55597E+00   -0.97121E+00  4800   0.610E+00    0.545E+00
DAV:   5    -0.241043397989E+04   -0.44898E+00   -0.22297E+00  4875   0.438E+00    0.475E+00
DAV:   6    -0.241011498299E+04    0.31900E+00   -0.35108E-01  4830   0.437E+00    0.295E+00
DAV:   7    -0.241007984529E+04    0.35138E-01   -0.27591E-01  4755   0.191E+00    0.284E+00
DAV:   8    -0.240999284906E+04    0.86996E-01   -0.26339E-01  4560   0.198E+00    0.149E+00
DAV:   9    -0.240998704946E+04    0.57996E-02   -0.42351E-02  4575   0.777E-01    0.133E+00
DAV:  10    -0.240998523217E+04    0.18173E-02   -0.83722E-03  4215   0.377E-01    0.114E+00
DAV:  11    -0.240998258517E+04    0.26470E-02   -0.70341E-03  4140   0.521E-01    0.119E+00
DAV:  12    -0.240997406038E+04    0.85248E-02   -0.22501E-02  4425   0.458E-01    0.772E-01
DAV:  13    -0.240997348085E+04    0.57953E-03   -0.62867E-03  4545   0.259E-01    0.618E-01
DAV:  14    -0.240997209573E+04    0.13851E-02   -0.36392E-03  3690   0.222E-01    0.367E-01
DAV:  15    -0.240997193748E+04    0.15825E-03   -0.23579E-03  3450   0.162E-01    0.153E-01
DAV:  16    -0.240997214436E+04   -0.20688E-03   -0.15301E-03  4035   0.953E-02    0.855E-02
DAV:  17    -0.240997224166E+04   -0.97304E-04   -0.14942E-04  2295   0.492E-02
   1 F= -.24099722E+04 E0= -.24099663E+04  d E =-.119200E-01

  FREE ENERGIE OF THE ION-ELECTRON SYSTEM (eV)
  ---------------------------------------------------
  free  energy   TOTEN  =     -2409.97224166 eV

  energy  without entropy=    -2409.96032163  energy(sigma->0) =    -2409.96628165

 dipolmoment           0.000000      0.000000     -0.398573 electrons x Angstroem

 POSITION                                       TOTAL-FORCE (eV/Angst)
 -----------------------------------------------------------------------------------
      4.34034      7.77133     21.02082        -0.193612      0.018006     -0.294146
      0.90853     12.85025      8.51346        -0.063959      0.017588      0.129411
      3.41432     14.42879      8.64929        -0.004759     -0.007710      0.073626
      4.60946     18.79782      9.77328        -0.013023      0.007779      0.065596
      5.42259      7.20488      9.84788         0.153078      0.104236      0.120963
      5.06425     10.48358     10.04147         0.192654      0.139109     -0.045568
      7.23273     20.18565     10.01277        -0.069126     -0.011352      0.037570
      1.55592     24.52754     10.93541        -0.039765     -0.106359      0.030484
      6.80096     14.76883     10.88941        -0.050219      0.027661     -0.001164
      0.49832      2.59886     11.05946        -0.047079      0.099341     -0.038023
      2.25244     12.95606     11.32833         0.038214      0.013150     -0.122172
      2.29304     15.94974     11.29663         0.020325      0.091352     -0.100214
      3.22855      0.95225     11.39128         0.037723     -0.014954     -0.007941
      4.52857      5.34343     12.31190        -0.044846     -0.056110     -0.130545
      3.62830     20.38291     12.32630         0.136538      0.140649      0.065446
      4.54173      8.32491     12.39503        -0.150789     -0.149216     -0.141709
      6.08960     18.69195     12.57581         0.138581     -0.505253      0.630296
      6.16619     21.68827     12.62791        -0.393031     -0.366015      0.060165
      7.04001      6.64898     12.66523         0.230952      0.005075      0.540050
      6.49163      1.22586     13.65716         0.187923     -0.139638      0.248142
      1.31591     10.93552     13.74615        -0.086687      0.059342      0.332593
      1.40655     13.96638     13.77417         0.078450      0.077111      0.799677
      2.98313     24.32054     13.93948        -0.165985     -0.251538     -0.104307
      3.85018     12.26606     14.01025        -0.054409     -0.126156      0.551215
      2.06760      2.51008     14.02176         0.066902      0.203270      0.135514
      3.34172      6.82130     15.02246         0.097161      0.049097      0.076202
      5.19676     16.58326     15.11410        -0.052672     -0.241392      0.218025
      5.27768     19.61927     15.14979         0.037286      0.017966      0.423775
      5.83140      5.15337     15.30471         0.148370      0.084139     -0.158084
      5.84067      8.16754     15.37505         0.016139      0.164741      0.145060
      0.77508     17.92033     15.39572        -0.213764     -0.200409      0.056353
      2.14451     22.25500     16.43327         0.149101     -0.212903      0.030006
      7.19126     12.47373     16.44396        -0.005884      0.076067      0.372868
      1.23095      0.44942     16.51651         0.040563      0.165555      0.175800
      2.71633     10.82763     16.77202        -0.005968      0.010707     -0.164518
      2.78034     13.81892     16.78172        -0.035916      0.020795     -0.030572
      4.61472     23.59382     16.76736        -0.001657     -0.046811     -0.046528
      5.07297      3.20834     17.82748        -0.073841     -0.086729     -0.089599
      4.05731     18.20844     17.79067         0.015529      0.013974     -0.042808
      5.09019      6.16899     17.77967         0.009812      0.063407     -0.058771
      6.43934     16.51583     18.20780        -0.013730     -0.013319     -0.171286
      6.67372     19.41949     18.09879        -0.059558      0.016683     -0.132842
      0.61486      4.47530     18.20481         0.641892      0.026692      0.025403
      0.92905     23.95314     19.02871        -0.038688     -0.002851      0.015144
      1.77502     12.02170     19.14978         0.023306     -0.006902     -0.038525
      3.69104     22.24988     19.46260         0.040518     -0.045414     -0.046216
      2.70320      0.31625     19.45363        -0.000974     -0.016816     -0.039744
      3.76377      5.24107     20.38667        -0.326033      0.049519      0.086838
      5.25637     17.84107     20.49692         0.002939     -0.029974     -0.078994
      3.70443      8.28710     20.18792        -0.012178     -0.007672      0.013938
      5.00590      7.36333     21.87156         0.194502     -0.054130      0.248552
      3.39589     11.84597      8.17356        -0.039549      0.026081      0.026438
      7.06681      5.31300     10.36711        -0.031334     -0.086854     -0.009251
      6.96827     17.62020      9.50442        -0.005804     -0.001521      0.049144
      3.12724     10.57463     11.67702        -0.033210      0.037985      0.038789
      3.83223     23.15648     11.34397        -0.003296      0.100350     -0.001727
      6.78275      3.93931     13.16896        -0.052318     -0.039079     -0.194958
      7.24475     16.34445     13.18230        -0.036268      0.179699     -0.728454
      3.58374      9.54245     14.53261         0.067914     -0.035758      0.018740
      4.19181     21.99517     14.54870        -0.097383      0.215182     -0.337568
      6.99753      2.78975     15.90364         0.033430     -0.156895      0.310843
      7.43476     15.18243     15.91564        -0.003769      0.045309      0.187231
      3.59878      8.18629     17.40572         0.064622     -0.053469     -0.016464
      4.54504     20.93998     17.38438         0.000156      0.011910      0.010802
      0.48526      1.78380     19.11553        -0.021990     -0.063409     -0.019005
      0.58769     14.17128     18.87560         0.020706     -0.049711     -0.011416
      3.54775     19.79065     20.23076         0.070198     -0.015867      0.016085
      5.06526     14.59390      9.81103         0.071203     -0.002662     -0.002298
      1.93139     20.23935     11.17824         0.074643     -0.029364      0.024561
      7.36092     23.06759     11.78215         0.031240     -0.082842     -0.000245
      3.30254      3.92327     13.16673        -0.114210     -0.217636      0.039058
      5.52237     12.36201     15.22475        -0.202163     -0.089556     -0.204074
      2.41849     18.07123     16.57485        -0.022398      0.030752      0.001727
      0.96807     20.83508     17.27202         0.017969     -0.021432      0.014861
      3.86956      1.76279     18.58470         0.070431      0.061493     -0.020150
      6.47207     11.71980      9.35525        -0.094739      0.029680     -0.137645
      3.47410     17.40469     10.59887        -0.010814     -0.084251     -0.055589
      4.86651      1.12581     12.48516        -0.431368     -0.217116      0.299107
      1.71910      6.72760     13.84174        -0.345221     -0.083993     -0.201916
      7.04786      9.56564     14.56549         0.025803      0.014805      0.029642
      3.97934     15.19918     15.91597         0.180848      0.137556      0.192395
      6.29770     23.78491     17.84312        -0.030378      0.020995      0.097887
      2.25858      4.82799     19.24116        -0.198718      0.027720     -0.119973
      6.27052      1.22886      9.95502        -0.019003     -0.000181      0.012891
      1.68573     14.38877      9.79397        -0.010395      0.026956     -0.144317
      3.61672      6.85654     10.90640        -0.071280      0.014754     -0.051469
      5.48145     20.16447     11.14724         0.038322      0.165981     -0.095682
      6.32702      8.85667     10.95289        -0.160908     -0.294874      0.084017
      7.15034     12.72885     12.24508        -0.376811     -0.196738      0.148510
      1.39151      1.12483     12.48587         0.564001      0.603464     -0.370738
      3.41944     14.29219     12.73087         0.235929      0.064030     -0.079235
      4.07488     18.36550     13.62053        -0.288137      0.019065     -0.431544
      5.18917      6.73299     13.84954         0.381892      0.382711     -0.537858
      7.26798     19.96733     14.06468         0.159328      0.309592     -0.420269
      1.00923     23.91273     15.05812         0.172186      0.340473     -0.284850
      2.04916     12.37323     15.23022         0.195983     -0.159130     -1.158226
      3.20605      0.85402     15.39558        -0.196382     -0.067541     -0.049124
      3.85490      4.72845     16.41714         0.082966      0.065629     -0.103259
      5.90933     18.04425     16.55199         0.023594      0.034967      0.044986
      7.02688      6.51222     16.67387        -0.116739     -0.046509      0.032044
      0.68202     10.70632     17.80495        -0.020812     -0.004757      0.040409
      2.75483     23.64858     17.99174         0.024173      0.056822      0.079730
      3.67782     12.27053     18.21398        -0.034631     -0.022872      0.088821
      4.34013     16.44996     19.11213         0.009480      0.031636      0.080935
      5.59972      4.71837     19.33167         0.027368     -0.045975      0.165367
      7.22844     18.03372     19.70699        -0.053074      0.000416      0.115151
      4.97474     23.66749     20.42505        -0.001592      0.050593     -0.087300
 -----------------------------------------------------------------------------------
    total drift:                               -0.003472      0.041537      0.071864
```

For CO₂ alone:

```
  FREE ENERGIE OF THE ION-ELECTRON SYSTEM (eV)
  ---------------------------------------------------
  free  energy   TOTEN  =       -25.19075556 eV

  energy  without entropy=      -25.19075556  energy(sigma->0) =      -25.19075556
```

So E = −2409.9663 − (−2384.3296) − (−25.1908) = −0.446 eV, against PET-MAD's −0.614. The largest force on the molecule's atoms is 0.35 eV/Å.

### Result

| Molecule | PET-MAD (eV) | DFT at that geometry, where checked (eV) | Closest contacts (Å) |
| --- | --- | --- | --- |
| H₂O, split | −1.10 | −0.94 | H–O 0.97, O–Pb 2.16 |
| H₂O | −1.09 | −0.97 | H–O 1.61, O–K 2.59 |
| NH₃ | −0.86 | −0.75 | H–O 1.90, N–K 2.79 |
| CO₂ | −0.61 | −0.45 | C–O 2.67, O–K 2.79 |
| CO | −0.33 |  | C–Au 3.13, O–Au 3.56 |

DFT differs from PET-MAD by +0.16, +0.12, +0.11 and +0.17 eV. The largest in size, 0.17 eV, is taken as PET-MAD's error bar for the molecules that were checked.

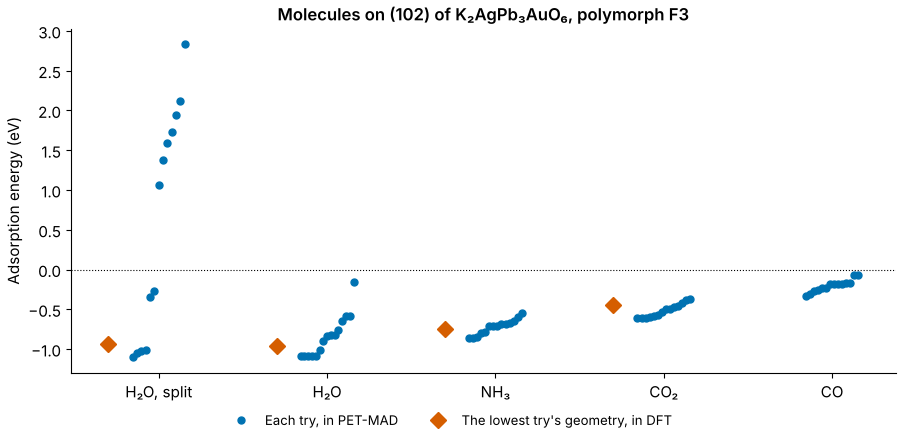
The adsorption energy at the end of each try that counts. Below zero the molecule is bound.

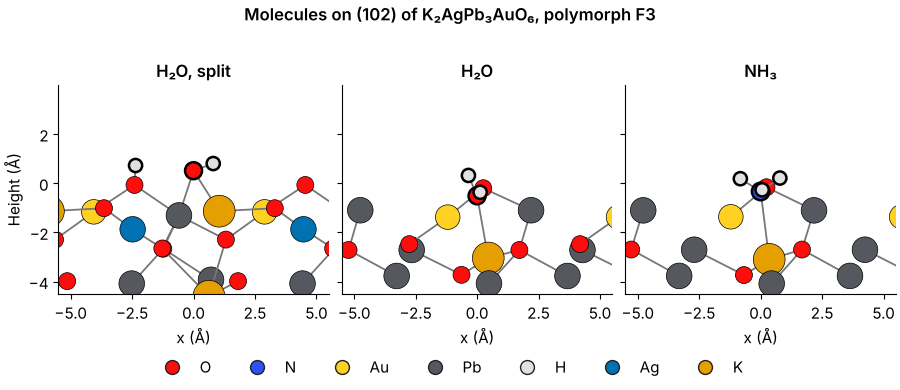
The geometries of the most strongly bound molecules in PET-MAD, seen along y, with a slice of the slab 7.2 Å deep. The molecule's atoms have heavy outlines and are drawn in front, and heights are from the face's outermost atom, which can lie outside the slice.

### Limits

These are static energies at 0 K for one molecule in each cell, with no zero-point energy or entropy. No barrier to splitting was calculated, and a search from random starts can miss the lowest site. Molecules with a spin, such as O₂, were left out, as PET-MAD has none. CO₂ was only started straight, and its lowest try stayed nearly so. Bent and bonded to the face, it might bind far more strongly. Spin–orbit coupling is left out, though it is strong in Au and Pb.

## Native point defects in polymorph F3 of K₂AgPb₃AuO₆

### The set-up

The host is state F3-20, which belongs to polymorph F3. Its space group is P1, with 52 atoms in its smallest cell. Only one of the polymorph's orderings was used, and it stands for orderings with 52% of the weight at 300 K.

Each defect is put in a supercell of 104 atoms, whose edges are 8.78, 9.50 and 23.10 Å and whose angles are 82.6°, 89.5° and 98.9°. A defect lies 8.78 Å from its nearest image. The supercell's vectors are the rows (1, −1, 0), (1, 1, 0) and (0, 0, 1) in the small cell's. The cell is held at the perfect crystal's size and shape, as suits a dilute defect, and all the atoms move, with no symmetry imposed.

The energies are from VASP in r²SCAN+rVV10, with plane waves to 420 eV and lighter PAW datasets than the crystal's own relaxation had, as is usual for supercells. The supercell has one k-point, (0.230, −0.230, 0.458), chosen so that the waves of the shortest lattice vectors are small there, which is meant to average a defect level's dispersion. A second point, (0.188, −0.313, 0.417), is used to measure the error of that choice. VASP's output for the small cell, with these settings, ended as follows.

```
       N       E                     dE             d eps       ncg     rms          rms(c)
DAV:   1    -0.119633707871E+04   -0.11963E+04   -0.84016E+00  6000   0.103E+01    0.673E+00
DAV:   2    -0.119613789664E+04    0.19918E+00   -0.13364E+00  7100   0.428E+00    0.200E+00
DAV:   3    -0.119614640774E+04   -0.85111E-02   -0.12031E-01  6690   0.114E+00    0.147E+00
DAV:   4    -0.119614934450E+04   -0.29368E-02   -0.25075E-02  6790   0.590E-01    0.563E-01
DAV:   5    -0.119614950697E+04   -0.16247E-03   -0.44529E-03  6710   0.266E-01    0.125E-01
DAV:   6    -0.119614953271E+04   -0.25735E-04   -0.19528E-03  7270   0.134E-01    0.875E-02
DAV:   7    -0.119614954537E+04   -0.12657E-04   -0.19082E-04  5690   0.457E-02
   1 F= -.11961495E+04 E0= -.11961495E+04  d E =-.851569E-12

  free  energy   TOTEN  =     -1196.14954537 eV
  energy  without entropy=    -1196.14954537  energy(sigma->0) =    -1196.14954537
```

The perfect supercell's runs took 7 min of wall time on 16 CPU cores. VASP's last iterations for it, and its energy in eV, were these.

```
       N       E                     dE             d eps       ncg     rms          rms(c)
...
DAV:   3    -0.239223889490E+04    0.16490E-01   -0.30073E-01  1064   0.129E+00    0.201E+00
DAV:   4    -0.239224687771E+04   -0.79828E-02   -0.11580E-01  1328   0.848E-01    0.742E-01
DAV:   5    -0.239224649991E+04    0.37780E-03   -0.30136E-02  1152   0.427E-01    0.265E-01
DAV:   6    -0.239224618391E+04    0.31600E-03   -0.10681E-02  1128   0.220E-01    0.125E-01
DAV:   7    -0.239224613525E+04    0.48660E-04   -0.23351E-03   952   0.107E-01    0.697E-02
DAV:   8    -0.239224618227E+04   -0.47023E-04   -0.36910E-04   536   0.515E-02
   1 F= -.23922462E+04 E0= -.23922462E+04  d E =-.618439E-24

  free  energy   TOTEN  =     -2392.24618227 eV
  energy  without entropy=    -2392.24618227  energy(sigma->0) =    -2392.24618227
```

With the second sampling of k, which measures the error of the first, it gave this.

```
   1 F= -.23920623E+04 E0= -.23920623E+04  d E =-.124502E-21
```

Its levels round the gap, in eV, were these.

```
 k-point     1 :       0.2300   -0.2300    0.4580
  band No.  band energies     occupation
    451       2.5380      2.00000
    452       2.5876      2.00000
    453       2.5895      2.00000
    454       2.6402      2.00000
    455       2.7416      2.00000
    456       2.7758      2.00000
    457       4.8394      0.00000
    458       4.8713      0.00000
    459       4.9400      0.00000
    460       5.0214      0.00000
    461       5.0254      0.00000
    462       5.0752      0.00000
```

It printed this electrostatic potential at each atom, as an electron's energy in eV. Its atoms are O 1 to 48, K 49 to 64, Ag 65 to 72, Au 73 to 80 and Pb 81 to 104.

```
       1 -75.1096       2 -75.1166       3 -74.8857       4 -74.9304       5 -75.0349
       6 -75.0349       7 -75.1196       8 -75.2379       9 -74.9373      10 -75.2005
      11 -75.0363      12 -75.0848      13 -74.9674      14 -74.9654      15 -75.2323
      16 -75.1722      17 -75.0749      18 -75.0632      19 -74.9737      20 -74.8596
      21 -75.1718      22 -74.9177      23 -75.0650      24 -75.0254      25 -75.1089
      26 -75.1150      27 -74.8863      28 -74.9308      29 -75.0340      30 -75.0341
      31 -75.1207      32 -75.2375      33 -74.9377      34 -75.1998      35 -75.0349
      36 -75.0839      37 -74.9679      38 -74.9658      39 -75.2326      40 -75.1741
      41 -75.0750      42 -75.0632      43 -74.9737      44 -74.8588      45 -75.1715
      46 -74.9176      47 -75.0650      48 -75.0262      49 -13.0658      50 -12.9027
      51 -13.1474      52 -12.9329      53 -13.1014      54 -12.9698      55 -13.0493
      56 -12.9543      57 -13.0657      58 -12.9027      59 -13.1474      60 -12.9329
      61 -13.1014      62 -12.9697      63 -13.0493      64 -12.9542      65 -79.7915
      66 -79.7342      67 -79.7948      68 -79.8336      69 -79.7915      70 -79.7340
      71 -79.7949      72 -79.8336      73 -74.8136      74 -74.7961      75 -74.8176
      76 -74.8538      77 -74.8136      78 -74.7962      79 -74.8176      80 -74.8536
      81 -99.4143      82 -99.4115      83 -99.2669      84 -99.4718      85 -99.4129
      86 -99.3458      87 -99.4430      88 -99.4439      89 -99.3037      90 -99.3959
      91 -99.4387      92 -99.2337      93 -99.4146      94 -99.4118      95 -99.2666
      96 -99.4716      97 -99.4130      98 -99.3458      99 -99.4432     100 -99.4440
     101 -99.3035     102 -99.3959     103 -99.4387     104 -99.2339
```

With these settings the largest force in the small cell was 0.109 eV/Å, so its atoms were relaxed again, which left 0.010 eV/Å on a 4×4×1 mesh. All the work on the small cell took 14 min of wall time on 60 CPU cores. The perfect supercell's energy is −2392.2462 eV, or −23.0024 eV per atom, against −1196.1495/52 = −23.0029 from the small cell on that mesh. Defects are compared with the perfect supercell, and the second sampling shows how much of that difference cancels.

A defect's formation energy is

E_f = E_defect − E_perfect + E_corr − Σ n_i μ_i + q (E_v + E_F),

where n_i atoms of element i are added from a reservoir at the chemical potential μ_i, q is the defect's charge, E_v is the top of the valence band, E_F is the Fermi level above it, and E_corr removes what the charge owes to the cell's finite size. The sections that follow find each term.

### The band edges and the screening

These are the small cell's levels, in eV, at the k-points that hold the valence band's top and the conduction band's bottom.

```
 k-point     1 :       0.5000    0.2500    0.0000
  band No.  band energies     occupation
    225       2.5108      2.00000
    226       2.5755      2.00000
    227       2.6697      2.00000
    228       2.8545      2.00000
    229       5.0215      0.00000
    230       5.0729      0.00000
    231       5.1053      0.00000

 k-point     8 :       0.0000    0.5000    0.0000
  band No.  band energies     occupation
    226       2.6411      2.00000
    227       2.6542      2.00000
    228       2.7410      2.00000
    229       4.5505      0.00000
    230       4.9480      0.00000
    231       4.9629      0.00000
    232       5.0714      0.00000
```

In the small cell the valence band's top is at 2.854 eV and the conduction band's bottom at 4.551 eV, from the cell's mean electrostatic potential. That is a gap of 1.70 eV, against 1.73 eV with the fuller PAW datasets and cutoff of the crystal's own relaxation.

A semilocal gap is too narrow, and it's mostly the edges that are wrong, while a localised level stays nearly put against the mean potential. So the edges were also calculated in HSE06, at the same geometry, and both functionals were given the same 2×2×1 mesh. Together the two took 25 min of wall time on 60 CPU cores.

r²SCAN+rVV10 gave these levels at the two edges.

```
 k-point     2 :       0.5000    0.0000    0.0000
  band No.  band energies     occupation
    225       2.6080      2.00000
    226       2.6456      2.00000
    227       2.7849      2.00000
    228       2.8095      2.00000
    229       5.0439      0.00000
    230       5.0733      0.00000
    231       5.0875      0.00000

 k-point     3 :       0.0000    0.5000    0.0000
  band No.  band energies     occupation
    226       2.6451      2.00000
    227       2.6581      2.00000
    228       2.7447      2.00000
    229       4.5524      0.00000
    230       4.9505      0.00000
    231       4.9649      0.00000
    232       5.0711      0.00000
```

HSE06 gave these levels at the two edges.

```
 k-point     2 :       0.5000    0.0000    0.0000
  band No.  band energies     occupation
    225       2.0345      2.00000
    226       2.0692      2.00000
    227       2.3005      2.00000
    228       2.3369      2.00000
    229       5.3460      0.00000
    230       5.4099      0.00000
    231       5.4205      0.00000

 k-point     3 :       0.0000    0.5000    0.0000
  band No.  band energies     occupation
    226       2.0864      2.00000
    227       2.0923      2.00000
    228       2.1888      2.00000
    229       4.8560      0.00000
    230       5.2588      0.00000
    231       5.2689      0.00000
    232       5.3504      0.00000
```

| Edge on that mesh | r²SCAN+rVV10 (eV) | HSE06 (eV) | Shift (eV) |
|---|---|---|---|
| Valence top | 2.809 | 2.337 | −0.473 |
| Conduction bottom | 4.552 | 4.856 | +0.304 |

With those shifts E_v = 2.854 + (−0.473) = 2.382 eV, and the gap is 4.551 + (0.304) − (2.382) = 2.47 eV. All Fermi levels and transition levels below are measured from this E_v. The defects' own energies stay those of r²SCAN+rVV10. Spin–orbit coupling is left out.

A charged defect is screened by both the electrons and the relaxed ions, so its correction needs the static permittivity.

The tensor is the one that DFT gave for this polymorph's dielectric response, and its principal values are 8.1, 11.0 and 26.9.

| Static permittivity | x | y | z |
|---|---|---|---|
| x | 26.26 | 1.64 | −2.92 |
| y | 1.64 | 10.52 | 0.94 |
| z | −2.92 | 0.94 | 9.16 |

### The chemical potentials

The potentials must add up to the crystal's energy, and mustn't be so high that another phase would grow instead. From the competing phases that the structure search had relaxed in its learned potential, those that bound this region were picked, with the pure elements, and calculated with the supercells' settings. Each takes the form that that potential puts lowest at 0 K, or a nearly equal one, so molecular elements are solids or lone molecules with no thermal energy. A phase whose cell had already been relaxed in DFT, for the crystal's stability, keeps that cell, and only its atoms move. A large or difficult phase's cell was relaxed in the machine-learned potential that the table names, and only its atoms in DFT.

VASP's last line for each phase is this, with the cell that it's for.

```
Pb12O16         1 F= -.79635942E+03 E0= -.79635942E+03  d E =-.268649E-25
O4Pb4           1 F= -.25677097E+03 E0= -.25677097E+03  d E =-.139565E-21
O8K4Pb4         1 F= -.31485513E+03 E0= -.31485513E+03  d E =-.225064E-12
K8Pb4O12        1 F= -.37261905E+03 E0= -.37261905E+03  d E =-.114396E-25
Au1             1 F= -.50384046E+02 E0= -.50383487E+02  d E =-.111702E-02
Pb1             1 F= -.55903210E+02 E0= -.55900029E+02  d E =-.636284E-02
K1              1 F= -.57124357E+01 E0= -.57098159E+01  d E =-.523957E-02
Ag1             1 F= -.21035940E+02 E0= -.21035164E+02  d E =-.155172E-02
Ag3Au1          1 F= -.11373338E+03 E0= -.11373136E+03  d E =-.404892E-02
Ag1Au1          1 F= -.71586892E+02 E0= -.71585717E+02  d E =-.235041E-02
K8Pb12O28       1 F= -.93932110E+03 E0= -.93932110E+03  d E =-.468531E-33
Ag2Au1          1 F= -.92645905E+02 E0= -.92643710E+02  d E =-.438931E-02
Ag3Au5          1 F= -.31553747E+03 E0= -.31552920E+03  d E =-.165520E-01
Ag1Au3          1 F= -.17242456E+03 E0= -.17242164E+03  d E =-.584209E-02
Ag4Au1          1 F= -.13476530E+03 E0= -.13476209E+03  d E =-.642259E-02
O2              1 F= -.11352063E+02 E0= -.11352063E+02  d E =-.307837E-23  mag=     2.0000
Ag8Au1          1 F= -.21890277E+03 E0= -.21889729E+03  d E =-.109605E-01
Ag1Au7          1 F= -.37394415E+03 E0= -.37393874E+03  d E =-.108170E-01
```

A phase's energy is its E0 over its atoms, and its formation energy is that less the pure elements' in the same proportions. For the crystal that is −23.0029 − (0.1538 × (−5.7098) + 0.0769 × (−21.0352) + 0.2308 × (−55.9000) + 0.0769 × (−50.3835) + 0.4615 × (−5.6760)) = −1.111 eV per atom.

| Phase | Space group | Energy (eV/atom) | Formation energy (eV/atom) | In the learned potential | Source | Wall time |
|---|---|---|---|---|---|---|
| Pb₃O₄ | Pbam | −28.4414 | −1.241 | −1.050 | DFT | 14 min on 60 CPU cores, with the cell's relaxation |
| PbO | P4/nmm | −32.0964 | −1.308 | −1.102 | DFT | 2 min on 16 CPU cores, with the cell held |
| KPbO₂ | P-1 | −19.6784 | −1.438 | −1.322 | DFT | 4 min on 60 CPU cores, with the cell held |
| K₂PbO₃ | P6_3/mcm | −15.5258 | −1.468 | −1.381 | DFT | 6 min on 60 CPU cores, with the cell's relaxation |
| Au | Fm-3m | −50.3835 | 0.000 | 0.000 | DFT | 2 min on 16 CPU cores, with the cell's relaxation |
| Pb | Fm-3m | −55.9000 | 0.000 | 0.000 | DFT | 1 min on 16 CPU cores, with the cell's relaxation |
| K | Fm-3m | −5.7098 | 0.000 | 0.000 | DFT | 1 min on 16 CPU cores, with the cell's relaxation |
| Ag | Fm-3m | −21.0352 | 0.000 | 0.000 | DFT | 1 min on 16 CPU cores, with the cell's relaxation |
| Ag₃Au | I4/mmm | −28.4328 | −0.061 | −0.051 | DFT | 57 s on 16 CPU cores, with the cell held |
| AgAu | P4/mmm | −35.7929 | −0.084 | −0.070 | DFT | 48 s on 16 CPU cores, with the cell held |
| K₂Pb₃O₇ | Pnma | −19.5692 | −1.332 | −1.203 | DFT, in PET-MAD's cell | 14 min on 60 CPU cores, with the cell held |
| Ag₂Au | Immm | −30.8812 | −0.063 | −0.060 | DFT | 6 min on 16 CPU cores, with the cell's relaxation |
| Ag₃Au₅ | Cmmm | −39.4411 | −0.063 | −0.062 | DFT | 8 min on 16 CPU cores, with the cell's relaxation |
| AgAu₃ | Pm-3m | −43.1054 | −0.059 | −0.052 | DFT | 6 min on 16 CPU cores, with the cell's relaxation |
| Ag₄Au | I4/m | −26.9524 | −0.048 | −0.042 | DFT | 9 min on 16 CPU cores, with the cell's relaxation |
| O | a lone molecule | −5.6760 | 0.000 | 0.000 | DFT | 9 min on 16 CPU cores, with the cell held |
| Ag₈Au | I4/mmm | −24.3219 | −0.026 | −0.024 | DFT | 16 min on 16 CPU cores, with the cell's relaxation |
| AgAu₇ | Fm-3m | −46.7423 | −0.027 | −0.027 | DFT | 6 min on 16 CPU cores, with the cell's relaxation |
| K₂AgPb₃AuO₆ | P1 | −23.0029 | −1.111 |  | DFT |  |

With these settings the crystal lies 60 meV per atom above a mixture of PbO, KPbO₂, AgAu and K₂Pb₃O₇, so no chemical potentials make it stable. A choice has to be made, and the one made here is to raise every other phase by those 60 meV per atom. The crystal then just touches that mixture, and the potentials can move only as far as the mixture's own can. This describes a metastable crystal that is kept from splitting, and a potential can exceed its pure element's by that much.

Writing Δμ for a potential less the pure element's, the crystal requires 0.1538 Δμ(K) + 0.0769 Δμ(Ag) + 0.2308 Δμ(Pb) + 0.0769 Δμ(Au) + 0.4615 Δμ(O) = −1.111 eV. The region's corners are these, in eV.

| Δμ(K) | Δμ(Ag) | Δμ(Pb) | Δμ(Au) | Δμ(O) | Phases that it touches |
|---|---|---|---|---|---|
| −2.15 | 0.02 | −1.63 | −0.07 | −0.87 | PbO, KPbO₂, Ag₃Au, AgAu, K₂Pb₃O₇ |
| −2.15 | −0.07 | −1.63 | 0.03 | −0.87 | PbO, KPbO₂, AgAu, K₂Pb₃O₇, AgAu₃ |

Two conditions are followed in full, each the mean of the corners at one extreme. Ag-rich, where the crystal touches PbO, KPbO₂, Ag₃Au, AgAu and K₂Pb₃O₇, has Δμ = −2.15 eV for K, 0.02 eV for Ag, −1.63 eV for Pb, −0.07 eV for Au and −0.87 eV for O. Ag-poor, where the crystal touches PbO, KPbO₂, AgAu, K₂Pb₃O₇ and AgAu₃, has Δμ = −2.15 eV for K, −0.07 eV for Ag, −1.63 eV for Pb, 0.03 eV for Au and −0.87 eV for O.

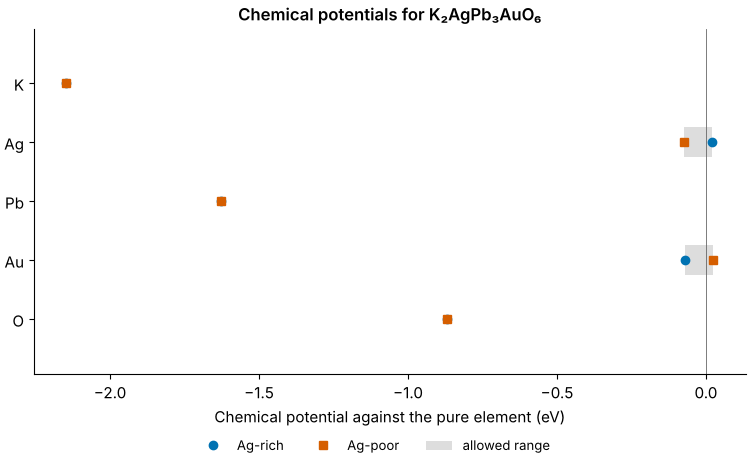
The range over which each element's chemical potential can vary, and its values under the two conditions that are used. The ranges aren't independent, since the potentials must add up to the crystal's own energy.

### Choosing each defect's site

The small cell has 52 distinct sites, and the widest corners of the atoms' Voronoi cells give 8 distinct voids. Its vectors are (5.954, −0.004, 0.002), (0.559, 6.927, 0.001) and (2.519, 1.703, 22.904) Å.

| Site | Fractional coordinates | In the small cell | Nearest atom (Å) |
|---|---|---|---|
| K1 | 0.622 0.760 0.877 | 1 |  |
| K2 | 0.122 0.753 0.876 | 1 |  |
| K3 | 0.874 0.245 0.624 | 1 |  |
| K4 | 0.371 0.251 0.625 | 1 |  |
| K5 | 0.120 0.759 0.376 | 1 |  |
| K6 | 0.620 0.762 0.376 | 1 |  |
| K7 | 0.369 0.269 0.128 | 1 |  |
| K8 | 0.872 0.261 0.126 | 1 |  |
| Ag1 | 0.997 0.010 0.001 | 1 |  |
| Ag2 | 0.247 0.504 0.750 | 1 |  |
| Ag3 | 0.621 0.262 0.376 | 1 |  |
| Ag4 | 0.868 0.762 0.127 | 1 |  |
| Pb1 | 0.720 0.228 0.787 | 1 |  |
| Pb2 | 0.524 0.286 0.966 | 1 |  |
| Pb3 | 0.247 0.004 0.751 | 1 |  |
| Pb4 | 0.959 0.728 0.539 | 1 |  |
| Pb5 | 0.774 0.780 0.715 | 1 |  |
| Pb6 | 0.496 0.508 0.500 | 1 |  |
| Pb7 | 0.201 0.232 0.289 | 1 |  |
| Pb8 | 0.041 0.289 0.462 | 1 |  |
| Pb9 | 0.746 0.012 0.251 | 1 |  |
| Pb10 | 0.461 0.730 0.038 | 1 |  |
| Pb11 | 0.290 0.793 0.214 | 1 |  |
| Pb12 | 0.996 0.510 0.002 | 1 |  |
| Au1 | 0.121 0.256 0.876 | 1 |  |
| Au2 | 0.375 0.749 0.627 | 1 |  |
| Au3 | 0.496 0.008 0.500 | 1 |  |
| Au4 | 0.746 0.512 0.251 | 1 |  |
| O1 | 0.890 0.435 0.919 | 1 |  |
| O2 | 0.353 0.078 0.834 | 1 |  |
| O3 | 0.824 0.788 0.978 | 1 |  |
| O4 | 0.420 0.726 0.775 | 1 |  |
| O5 | 0.342 0.590 0.962 | 1 |  |
| O6 | 0.902 0.924 0.791 | 1 |  |
| O7 | 0.142 0.928 0.668 | 1 |  |
| O8 | 0.608 0.571 0.584 | 1 |  |
| O9 | 0.074 0.282 0.726 | 1 |  |
| O10 | 0.664 0.224 0.524 | 1 |  |
| O11 | 0.592 0.084 0.711 | 1 |  |
| O12 | 0.151 0.427 0.540 | 1 |  |
| O13 | 0.379 0.443 0.419 | 1 |  |
| O14 | 0.863 0.079 0.333 | 1 |  |
| O15 | 0.327 0.792 0.477 | 1 |  |
| O16 | 0.912 0.728 0.275 | 1 |  |
| O17 | 0.841 0.587 0.461 | 1 |  |
| O18 | 0.401 0.933 0.292 | 1 |  |
| O19 | 0.629 0.945 0.170 | 1 |  |
| O20 | 0.108 0.583 0.083 | 1 |  |
| O21 | 0.579 0.296 0.228 | 1 |  |
| O22 | 0.168 0.230 0.026 | 1 |  |
| O23 | 0.091 0.091 0.211 | 1 |  |
| O24 | 0.650 0.430 0.042 | 1 |  |
| void 1 | 0.009 0.574 0.641 | 1 | 2.55 |
| void 2 | 0.229 0.942 0.111 | 1 | 2.55 |
| void 3 | 0.601 0.057 0.055 | 1 | 2.55 |
| void 4 | 0.486 0.430 0.862 | 1 | 2.55 |
| void 5 | 0.642 0.453 0.698 | 1 | 2.54 |
| void 6 | 0.854 0.553 0.804 | 1 | 2.53 |
| void 7 | 0.896 0.962 0.451 | 1 | 2.53 |
| void 8 | 0.755 0.089 0.890 | 1 | 2.53 |

Every vacancy, interstitial and antisite was first relaxed, shaken and neutral, in the potential PET-MAD, with the far atoms held, and the lowest site of each kind went on to DFT. Cations and anions were put on one another's sites only where their electronegativities are close. Such a potential knows no charge states, so a charged defect may prefer another site. The table gives the energy that it returned for each, in eV, with a star where the relaxation hadn't ended. The perfect supercell's was −547.227.

| Defect | Sites | Chosen |
|---|---|---|
| K vacancy | K1 −543.388; K2 −543.554; K3 −543.459; K4 −543.590; K5 −543.455; K6 −543.643; K7 −543.404; K8 −543.613 | K6 |
| K interstitial | void 1 −548.891; void 2 −548.949*; void 3 −548.977; void 4 −548.999; void 5 −548.961; void 6 −549.067; void 7 −548.911; void 8 −549.003 | void 6 |
| K-on-Ag antisite | Ag1 −546.185; Ag2 −546.294; Ag3 −546.239; Ag4 −546.173 | Ag2 |
| K-on-Pb antisite | Pb1 −544.470; Pb2 −544.471; Pb3 −541.953; Pb4 −544.569; Pb5 −544.459; Pb6 −542.137; Pb7 −544.458; Pb8 −544.477; Pb9 −542.033; Pb10 −544.384; Pb11 −544.482; Pb12 −541.991 | Pb4 |
| K-on-Au antisite | Au1 −545.510; Au2 −545.618; Au3 −545.527*; Au4 −545.288 | Au2 |
| Ag vacancy | Ag1 −542.903; Ag2 −542.960; Ag3 −542.996; Ag4 −542.927 | Ag3 |
| Ag interstitial | void 1 −549.177; void 2 −549.132; void 3 −549.125; void 4 −549.216; void 5 −549.047; void 6 −549.086; void 7 −549.108; void 8 −549.217 | void 8 |
| Ag-on-K antisite | K1 −546.142; K2 −546.546; K3 −546.384; K4 −546.566; K5 −546.143; K6 −546.465; K7 −546.165; K8 −546.632 | K8 |
| Ag-on-Pb antisite | Pb1 −543.809; Pb2 −543.824; Pb3 −543.242; Pb4 −543.844; Pb5 −543.841; Pb6 −543.310; Pb7 −543.865; Pb8 −543.876; Pb9 −543.273; Pb10 −543.840; Pb11 −543.862; Pb12 −543.225 | Pb8 |
| Ag-on-Au antisite | Au1 −546.537; Au2 −546.590; Au3 −546.582; Au4 −546.532 | Au2 |
| Pb vacancy | Pb1 −539.561; Pb2 −539.553; Pb3 −538.138; Pb4 −539.689; Pb5 −539.537; Pb6 −537.874*; Pb7 −539.588; Pb8 −539.568; Pb9 −537.757*; Pb10 −539.486; Pb11 −539.596; Pb12 −538.170 | Pb4 |
| Pb interstitial | void 1 −549.612; void 2 −549.582; void 3 −549.498; void 4 −549.745; void 5 −549.593*; void 6 −549.610*; void 7 −549.617; void 8 −549.752 | void 8 |
| Pb-on-K antisite | K1 −548.325; K2 −548.477; K3 −548.242; K4 −548.408; K5 −548.230; K6 −548.370; K7 −548.372; K8 −548.444 | K2 |
| Pb-on-Ag antisite | Ag1 −548.228; Ag2 −548.155; Ag3 −548.098; Ag4 −548.166 | Ag1 |
| Pb-on-Au antisite | Au1 −547.558; Au2 −547.565; Au3 −547.510; Au4 −547.529 | Au2 |
| Au vacancy | Au1 −542.140; Au2 −542.258; Au3 −542.303; Au4 −542.183 | Au3 |
| Au interstitial | void 1 −548.880; void 2 −548.888; void 3 −548.881; void 4 −548.906; void 5 −548.777; void 6 −548.785; void 7 −548.828; void 8 −548.899 | void 4 |
| Au-on-K antisite | K1 −545.780; K2 −546.536; K3 −545.733; K4 −546.325; K5 −545.652; K6 −545.932; K7 −545.716; K8 −545.995 | K2 |
| Au-on-Ag antisite | Ag1 −547.844; Ag2 −547.784; Ag3 −547.790; Ag4 −547.850 | Ag4 |
| Au-on-Pb antisite | Pb1 −543.719; Pb2 −543.776; Pb3 −544.003; Pb4 −543.658; Pb5 −543.757; Pb6 −544.064; Pb7 −543.792; Pb8 −543.738; Pb9 −544.032; Pb10 −543.848; Pb11 −543.775; Pb12 −543.981 | Pb6 |
| O vacancy | O1 −539.232; O2 −539.253; O3 −539.465; O4 −539.467; O5 −538.945*; O6 −539.050; O7 −539.224; O8 −539.284; O9 −539.469; O10 −539.307; O11 −539.069; O12 −538.869*; O13 −539.446; O14 −539.427; O15 −539.321; O16 −539.305; O17 −538.958; O18 −538.807*; O19 −539.465; O20 −539.377; O21 −539.319; O22 −539.484; O23 −538.816*; O24 −539.027 | O22 |
| O interstitial | void 1 −551.618; void 2 −552.216; void 3 −552.296; void 4 −552.176*; void 5 −552.214; void 6 −552.192*; void 7 −551.641; void 8 −551.606 | void 3 |

Together these 176 relaxations took 5 min of wall time on 60 CPU cores.

### How a charged supercell is read

A charged supercell has a neutralising background, and its charge meets its own images. The correction is that of Kumagai and Oba: the energy of a point charge's lattice in the permittivity above is taken away, and so is q times the constant by which the potential at the far atoms differs from that point charge's. The scatter about that constant, to which strain, shifted layers and any carrier held far from the defect also add, goes into the error bar. One thing is added to their method. A host atom whose potential misses the far atoms' median by over 1.5 V, and five times their median miss, has usually changed its charge or its bonds. So it and its nearest neighbours aren't counted among the far atoms.

Each defect's orbitals are measured from the perfect supercell's highest filled level, 2.776 eV, after aligning the two cells' mean potentials. Those well inside its gap, which ends at 2.06 eV on this scale, are listed, with the last filled and first empty ones. That highest level isn't E_v, since the supercell's one k-point misses the true band edges. In the same functional those lie at 0.08 and 1.77 eV on this scale. Atoms are numbered as in each supercell.

An orbital spans 1/Σw² atoms, where w are its shares in the atoms' spheres. The perfect supercell's highest filled and lowest empty orbitals span 40.3 and 49.3. A carrier counts as gone to a band if its orbital spans over 40% as many atoms as that band's, and lies no more than 0.35 eV into the gap from it. If the orbital closely resembles the band's own, twice that depth is allowed. An orbital that spans at most 12 atoms, and is centred within 3.2 Å of the defect, always counts as the defect's own. So does one that is mostly on a single ion, or whose band's edge is itself a level of single ions.

### The defects, one by one

Each energy's error bar adds these in quadrature, in this order: its change with the second sampling of k, the charge times the scatter of the far atoms' potentials, and the energy that the optimiser still expected to gain, or that of the last three steps where a large force was left. The sum goes up to the next 0.01 eV, unless it's within 0.003 eV of the one below, and is never under 0.01 eV. In VASP's lines F is the free energy and E0 the energy without smearing, which is the one used, and the count of steps starts again whenever the program did. Each defect's first charges were guessed from its ions' nominal charges or valence electrons, and go up to three steps towards neutral or just past it. The cheaper defects at least got a further charge where the last had a half-filled level or lost a carrier to a band, and some a second start where two charges had relaxed to different structures. Where a cation can lose or gain a lone pair, a charge two away from the nominal one was also started that way, though its carriers may have ended elsewhere, as its orbitals show. A transition level's error bar is found in the same way, from the difference of its two states' changes with k and from their other parts, over the change of charge.

The nominal charges, +1 for K, +1 for Ag, +2 for Pb, +3 for Au and −2 for O, balance the formula and choose the charges and dopants that are tried. They needn't be the ions' real ones.

#### The K vacancy, on site K6

##### Charge +1, started with one Pb oxidised by two

VASP printed this energy after each step of the relaxation, in eV, and then these last iterations.

```
   1 F= -.23853098E+04 E0= -.23853034E+04  d E =-.128408E-01
   1 F= -.23862056E+04 E0= -.23861996E+04  d E =-.238621E+04
   2 F= -.23862661E+04 E0= -.23862618E+04  d E =-.238627E+04
   3 F= -.23863100E+04 E0= -.23863053E+04  d E =-.238631E+04
   4 F= -.23863125E+04 E0= -.23863074E+04  d E =-.238631E+04
   5 F= -.23863169E+04 E0= -.23863118E+04  d E =-.238632E+04
   1 F= -.23863171E+04 E0= -.23863123E+04  d E =-.956254E-02

       N       E                     dE             d eps       ncg     rms          rms(c)
...
DAV:   9    -0.238632038947E+04   -0.27602E-02   -0.50526E-02  1448   0.655E-01    0.571E-01
DAV:  10    -0.238631715948E+04    0.32300E-02   -0.25640E-02  1184   0.509E-01    0.163E-01
DAV:  11    -0.238631728592E+04   -0.12644E-03   -0.34427E-03  1064   0.167E-01    0.196E-01
DAV:  12    -0.238631704719E+04    0.23874E-03   -0.16330E-03   760   0.113E-01    0.702E-02
DAV:  13    -0.238631726735E+04   -0.22017E-03   -0.26750E-03   952   0.964E-02    0.128E-01
DAV:  14    -0.238631712651E+04    0.14084E-03   -0.59761E-04   512   0.747E-02
   1 F= -.23863171E+04 E0= -.23863123E+04  d E =-.956254E-02

  free  energy   TOTEN  =     -2386.31712651 eV
  energy  without entropy=    -2386.30756397  energy(sigma->0) =    -2386.31234524
```

It started from the atoms of charge −1, with that cation's neighbours drawn in. In 7 steps F fell by 1.01 eV, E0 ended at −2386.3124 eV, and the largest force ended at 0.045 eV/Å. Its electrons are even in number, and this run had no unpaired spins. The relaxation and the second sampling of k took 20 min of wall time on 16 CPU cores.

Its atoms are O 1 to 48, K 49 to 63, Ag 64 to 71, Au 72 to 79 and Pb 80 to 103. These are the relaxed atoms nearest to the defect, and any others that moved far.

| Atom | From the defect (Å) | Offset x, y, z (Å) | Moved (Å) |
|---|---|---|---|
| O18 | 2.63 | −1.36 1.07 −1.98 | 0.07 |
| O17 | 2.64 | 1.36 −1.12 1.96 | 0.08 |
| K60 | 2.66 | 2.66 −0.02 −0.02 | 0.32 |
| K53 | 2.68 | −2.68 −0.03 −0.02 | 0.30 |
| O15 | 2.89 | −1.58 0.38 2.39 | 0.12 |
| O38 | 2.92 | 1.58 2.24 −1.01 | 0.13 |
| O16 | 2.93 | 1.57 −0.42 −2.44 | 0.15 |
| O13 | 2.95 | −1.59 −2.28 0.98 | 0.16 |
| Pb85 | 3.22 | −0.61 −1.55 2.76 | 0.09 |
| Pb100 | 3.24 | 0.60 1.50 −2.80 | 0.07 |
| Ag70 | 3.41 | 0.26 3.40 0.02 | 0.08 |
| Au78 | 3.42 | −0.36 1.90 2.82 | 0.07 |
| Au75 | 3.47 | 0.35 −1.93 −2.86 | 0.06 |
| Ag66 | 3.47 | −0.27 −3.46 −0.04 | 0.03 |

VASP's levels round the last filled one were these, in eV.

```
 k-point     1 :       0.2300   -0.2300    0.4580
  band No.  band energies     occupation
    447       2.4443      2.00000
    448       2.4656      2.00000
    449       2.5389      2.00000
    450       2.5540      2.00000
    451       2.5784      2.00000
    452       2.7000      1.80996
    453       2.7370      0.19004
    454       4.8092      0.00000
    455       4.8610      0.00000
    456       4.9131      0.00000
    457       4.9831      0.00000
    458       4.9913      0.00000
```

The mean potential at the atoms differs from the perfect cell's so that +0.072 eV is added to each, and the perfect cell's highest filled level, 2.776 eV, is taken away. The shares are from VASP's projections on the atoms.

| Band | Level (eV) | Filling | Atoms spanned | Largest shares |
|---|---|---|---|---|
| 452 | 0.00 | 0.90 | 41 | Au72 6%, Au76 6%, Ag68 4% |
| 453 | 0.03 | 0.10 | 40.7 | Ag70 5%, Au78 5%, Au75 5% |

The orbital that holds the hole, or part of it, spans 40.7 atoms and lies near the valence band's edge, so the hole has gone to the band. From this start the defect doesn't localise that carrier, so this isn't counted as a charge state of its own. The carrier is taken as free, which leaves out any weaker binding.

##### Charge 0

VASP printed this energy after each step of the relaxation, in eV, and then these last iterations.

```
   1 F= -.23830883E+04 E0= -.23830881E+04  d E =-.403448E-03  mag=     0.9078
   1 F= -.23833447E+04 E0= -.23833446E+04  d E =-.238334E+04  mag=     0.9348
   2 F= -.23835684E+04 E0= -.23835684E+04  d E =-.238357E+04  mag=     1.0022
   3 F= -.23835801E+04 E0= -.23835800E+04  d E =-.238358E+04  mag=     1.0078
   4 F= -.23835863E+04 E0= -.23835863E+04  d E =-.238359E+04  mag=     0.9999
   5 F= -.23835885E+04 E0= -.23835885E+04  d E =-.238359E+04  mag=     0.9923
   6 F= -.23835895E+04 E0= -.23835894E+04  d E =-.238359E+04  mag=     0.9979
   7 F= -.23835903E+04 E0= -.23835903E+04  d E =-.238359E+04  mag=     0.9997
   8 F= -.23835911E+04 E0= -.23835911E+04  d E =-.238359E+04  mag=     1.0005
   9 F= -.23835915E+04 E0= -.23835915E+04  d E =-.238359E+04  mag=     1.0027
   1 F= -.23835917E+04 E0= -.23835917E+04  d E =-.337907E-04  mag=     0.9994

       N       E                     dE             d eps       ncg     rms          rms(c)
...
DAV:   6    -0.238359301890E+04    0.13171E-02   -0.45839E-03  1992   0.206E-01    0.893E-02
DAV:   7    -0.238359248653E+04    0.53237E-03   -0.18091E-03  2024   0.149E-01    0.659E-02
DAV:   8    -0.238359186730E+04    0.61922E-03   -0.45003E-04  1192   0.193E-01    0.437E-02
DAV:   9    -0.238359158407E+04    0.28324E-03   -0.27055E-03  1904   0.257E-01    0.554E-02
DAV:  10    -0.238359177097E+04   -0.18691E-03   -0.23251E-03  2016   0.979E-02    0.921E-02
DAV:  11    -0.238359173704E+04    0.33933E-04   -0.18601E-04  1008   0.305E-02
   1 F= -.23835917E+04 E0= -.23835917E+04  d E =-.337907E-04  mag=     0.9994

  free  energy   TOTEN  =     -2383.59173704 eV
  energy  without entropy=    -2383.59170325  energy(sigma->0) =    -2383.59172014
```

It started from PET-MAD's structure, with the bonds round one or two ions bent to hold the extra charge, slightly shaken. In 11 steps F fell by 0.50 eV, E0 ended at −2383.5917 eV, and the largest force ended at 0.015 eV/Å. The cell's moment is 1.00 μB. The relaxation and the second sampling of k took 56 min of wall time on 16 CPU cores.

Its atoms are O 1 to 48, K 49 to 63, Ag 64 to 71, Au 72 to 79 and Pb 80 to 103. These are the relaxed atoms nearest to the defect, and any others that moved far or hold much spin, with the moments that VASP found in their spheres.

| Atom | From the defect (Å) | Offset x, y, z (Å) | Moved (Å) | Moment (μB) |
|---|---|---|---|---|
| O18 | 2.63 | −1.38 1.06 −1.98 | 0.06 | 0.00 |
| O17 | 2.64 | 1.37 −1.10 1.97 | 0.07 | 0.00 |
| K60 | 2.66 | 2.66 −0.02 −0.02 | 0.31 | 0.00 |
| K53 | 2.69 | −2.69 −0.03 −0.01 | 0.30 | 0.00 |
| O15 | 2.89 | −1.57 0.39 2.39 | 0.11 | 0.03 |
| O38 | 2.90 | 1.57 2.22 −1.01 | 0.11 | 0.04 |
| O16 | 2.92 | 1.56 −0.43 −2.43 | 0.13 | 0.03 |
| O13 | 2.94 | −1.59 −2.26 0.98 | 0.14 | 0.03 |
| Pb85 | 3.22 | −0.61 −1.54 2.77 | 0.08 | 0.00 |
| Pb100 | 3.23 | 0.60 1.50 −2.80 | 0.07 | 0.00 |
| Ag70 | 3.41 | 0.26 3.40 0.03 | 0.07 | 0.05 |
| Au78 | 3.42 | −0.35 1.91 2.82 | 0.06 | 0.05 |
| Ag66 | 3.47 | −0.27 −3.45 −0.04 | 0.03 | 0.05 |
| Au75 | 3.47 | 0.34 −1.94 −2.86 | 0.05 | 0.05 |

VASP's levels round the last filled one were these, in eV.

```
 spin component 1
 k-point     1 :       0.2300   -0.2300    0.4580
  band No.  band energies     occupation
    448       2.4695      1.00000
    449       2.5247      1.00000
    450       2.5427      1.00000
    451       2.5800      1.00000
    452       2.6784      1.00000
    453       2.7238      0.99968
    454       4.7884      0.00000
    455       4.8642      0.00000
    456       4.9129      0.00000
    457       4.9756      0.00000
    458       4.9946      0.00000
    459       5.0396      0.00000
 spin component 2
 k-point     1 :       0.2300   -0.2300    0.4580
  band No.  band energies     occupation
    447       2.4738      1.00000
    448       2.5030      1.00000
    449       2.5666      1.00000
    450       2.5775      1.00000
    451       2.6440      1.00000
    452       2.7083      1.00000
    453       2.8203      0.00033
    454       4.7928      0.00000
    455       4.8776      0.00000
    456       4.9232      0.00000
    457       4.9877      0.00000
    458       4.9993      0.00000
```

The mean potential at the atoms differs from the perfect cell's so that +0.051 eV is added to each, and the perfect cell's highest filled level, 2.776 eV, is taken away. The shares are from VASP's projections on the atoms.

| Spin | Band | Level (eV) | Filling | Atoms spanned | Largest shares |
|---|---|---|---|---|---|
| up | 453 | 0.00 | 1.00 | 38.3 | Au78 5%, Ag66 5%, Ag70 5% |
| up | 454 | 2.06 | 0.00 | 51.2 | Pb82 5%, Pb94 5%, Pb80 3% |
| down | 452 | −0.02 | 1.00 | 45.5 | Au72 5%, Au76 5%, Ag68 4% |
| down | 453 | 0.10 | 0.00 | 32 | Ag70 6%, Au78 6%, Au75 6% |

The orbital that holds the hole, or part of it, spans 32 atoms and lies near the valence band's edge, so the hole has gone to the band. From this start the defect doesn't localise that carrier, so this isn't counted as a charge state of its own. The carrier is taken as free, which leaves out any weaker binding.

##### Charge −1

VASP printed this energy after each step of the relaxation, in eV, and then these last iterations.

```
   1 F= -.23801459E+04 E0= -.23801459E+04  d E =-.113611E-17
   1 F= -.23806427E+04 E0= -.23806427E+04  d E =-.238064E+04
   2 F= -.23807152E+04 E0= -.23807152E+04  d E =-.238072E+04
   3 F= -.23807317E+04 E0= -.23807317E+04  d E =-.238073E+04
   4 F= -.23807405E+04 E0= -.23807405E+04  d E =-.238074E+04
   5 F= -.23807425E+04 E0= -.23807425E+04  d E =-.238074E+04
   6 F= -.23807437E+04 E0= -.23807437E+04  d E =-.238074E+04
   7 F= -.23807443E+04 E0= -.23807443E+04  d E =-.238074E+04
   8 F= -.23807427E+04 E0= -.23807427E+04  d E =-.238074E+04
   9 F= -.23807442E+04 E0= -.23807442E+04  d E =-.238074E+04
  10 F= -.23807420E+04 E0= -.23807420E+04  d E =-.238074E+04
  11 F= -.23807453E+04 E0= -.23807453E+04  d E =-.238075E+04
   1 F= -.23807439E+04 E0= -.23807439E+04  d E =-.405322E-22

       N       E                     dE             d eps       ncg     rms          rms(c)
...
DAV:   8    -0.238074459124E+04    0.98947E-03   -0.11796E-02  1256   0.288E-01    0.287E-01
DAV:   9    -0.238074603669E+04   -0.14454E-02   -0.42734E-02  1208   0.442E-01    0.322E-01
DAV:  10    -0.238074470168E+04    0.13350E-02   -0.88294E-03  1200   0.228E-01    0.221E-01
DAV:  11    -0.238074387249E+04    0.82918E-03   -0.66694E-03  1088   0.181E-01    0.792E-02
DAV:  12    -0.238074395164E+04   -0.79150E-04   -0.26795E-03   952   0.944E-02    0.593E-02
DAV:  13    -0.238074393430E+04    0.17346E-04   -0.24714E-04   504   0.476E-02
   1 F= -.23807439E+04 E0= -.23807439E+04  d E =-.405322E-22

  free  energy   TOTEN  =     -2380.74393430 eV
  energy  without entropy=    -2380.74393430  energy(sigma->0) =    -2380.74393430
```

At this charge every ion could keep its nominal one. It started from the perfect crystal's positions, slightly shaken. In 13 steps F fell by 0.60 eV, E0 ended at −2380.7439 eV, and the largest force ended at 0.043 eV/Å. Its electrons are even in number, and this run had no unpaired spins. The relaxation and the second sampling of k took 37 min of wall time on 16 CPU cores.

Its atoms are O 1 to 48, K 49 to 63, Ag 64 to 71, Au 72 to 79 and Pb 80 to 103. These are the relaxed atoms nearest to the defect, and any others that moved far.

| Atom | From the defect (Å) | Offset x, y, z (Å) | Moved (Å) |
|---|---|---|---|
| O18 | 2.65 | −1.38 1.07 −1.99 | 0.06 |
| K60 | 2.65 | 2.65 −0.02 −0.03 | 0.33 |
| O17 | 2.66 | 1.38 −1.12 1.98 | 0.07 |
| K53 | 2.67 | −2.67 −0.03 −0.01 | 0.31 |
| O15 | 2.89 | −1.57 0.35 2.41 | 0.12 |
| O38 | 2.90 | 1.57 2.22 −1.01 | 0.11 |
| O16 | 2.93 | 1.57 −0.39 −2.45 | 0.15 |
| O13 | 2.93 | −1.58 −2.26 0.99 | 0.14 |
| Pb85 | 3.24 | −0.60 −1.56 2.78 | 0.07 |
| Pb100 | 3.25 | 0.60 1.52 −2.80 | 0.06 |
| Ag70 | 3.42 | 0.25 3.41 0.02 | 0.07 |
| Au78 | 3.44 | −0.36 1.89 2.85 | 0.08 |
| Ag66 | 3.46 | −0.26 −3.45 −0.04 | 0.04 |
| Au75 | 3.49 | 0.36 −1.92 −2.89 | 0.07 |

VASP's levels round the last filled one were these, in eV.

```
 k-point     1 :       0.2300   -0.2300    0.4580
  band No.  band energies     occupation
    448       2.5441      2.00000
    449       2.5625      2.00000
    450       2.6427      2.00000
    451       2.7153      2.00000
    452       2.7478      2.00000
    453       2.8785      2.00000
    454       4.6879      0.00000
    455       4.8288      0.00000
    456       4.8949      0.00000
    457       4.9030      0.00000
    458       4.9544      0.00000
    459       5.0190      0.00000
```

The mean potential at the atoms differs from the perfect cell's so that +0.031 eV is added to each, and the perfect cell's highest filled level, 2.776 eV, is taken away. The shares are from VASP's projections on the atoms.

| Band | Level (eV) | Filling | Atoms spanned | Largest shares |
|---|---|---|---|---|
| 453 | 0.13 | 1.00 | 28.9 | Au75 7%, Ag70 7%, Ag66 7% |
| 454 | 1.94 | 0.00 | 43 | Pb82 5%, Pb94 5%, Pb80 3% |

VASP's potentials at the atoms were these, in eV.

```
       1 -75.3498       2 -75.3428       3 -75.0789       4 -75.1087       5 -75.2394
       6 -75.2333       7 -75.2951       8 -75.0892       9 -75.1435      10 -74.9985
      11 -75.2557      12 -74.8894      13 -74.8037      14 -74.8232      15 -75.1383
      16 -75.0829      17 -74.9592      18 -74.9416      19 -74.8068      20 -75.0547
      21 -75.0250      22 -75.1300      23 -74.8590      24 -75.2490      25 -75.3467
      26 -75.3474      27 -75.0788      28 -75.1106      29 -75.2407      30 -75.2372
      31 -75.3012      32 -75.1328      33 -75.1426      34 -75.0652      35 -75.2522
      36 -74.9493      37 -74.8271      38 -74.7953      39 -75.1192      40 -75.0548
      41 -74.9401      42 -74.9138      43 -74.8437      44 -75.0481      45 -74.9664
      46 -75.1275      47 -74.9214      48 -75.2479      49 -13.3189      50 -13.1476
      51 -13.2569      52 -12.9778      53 -12.5301      54 -13.1466      55 -12.9943
      56 -13.3338      57 -13.1485      58 -13.2524      59 -12.9806      60 -12.5336
      61 -12.6719      62 -13.1462      63 -12.9943      64 -80.0087      65 -79.9330
      66 -79.5823      67 -79.8859      68 -80.0068      69 -79.9381      70 -79.5821
      71 -79.8981      72 -75.0486      73 -74.8479      74 -74.6849      75 -74.6921
      76 -75.0520      77 -74.8606      78 -74.6580      79 -74.7184      80 -99.6465
      81 -99.6508      82 -99.4877      83 -99.3710      84 -99.6315      85 -99.1582
      86 -99.2750      87 -99.2880      88 -99.1990      89 -99.6207      90 -99.3270
      91 -99.4609      92 -99.6455      93 -99.6500      94 -99.4881      95 -99.3356
      96 -99.6359      97 -99.2499      98 -99.3156      99 -99.3243     100 -99.1100
     101 -99.6238     102 -99.2926     103 -99.4601
```

The point-charge model gives +0.027 eV for the images. Beyond 4.39 Å the 88 far atoms' potentials differ from the model's by +0.014 V, with a scatter of 0.057 V. So E_corr = 0.027 − (−1)(0.014) = +0.041 eV.

E_defect − E_perfect = −2380.7439 − (−2392.2462) = 11.502 eV.

With the second sampling of k the same atoms gave this.

```
   1 F= -.23805690E+04 E0= -.23805690E+04  d E =-.601107E-18
```

There the difference is −2380.5690 − (−2392.0623) = 11.493 eV. The error bar is √(0.009² + 0.057² + 0.003²), which is rounded to 0.06 eV.

Against the pure elements, with E_F = 0, E_f = 11.502 + (0.041) + (−5.710) + (−1)(2.382) = 3.45 ± 0.06 eV. It becomes 3.45 + (−2.15) = 1.30 eV when Ag-rich and 3.45 + (−2.15) = 1.30 eV when Ag-poor.

##### Its transition levels

Only charge −1 counts as a state of its own, so no level is found.

#### The K interstitial, from void 6

##### Charge +1

VASP printed this energy after each step of the relaxation, in eV, and then these last iterations.

```
   1 F= -.24021130E+04 E0= -.24021130E+04  d E =-.899224E-12
   1 F= -.24022521E+04 E0= -.24022521E+04  d E =-.240225E+04
   2 F= -.24023076E+04 E0= -.24023076E+04  d E =-.240231E+04
   3 F= -.24023308E+04 E0= -.24023308E+04  d E =-.240233E+04
   4 F= -.24023506E+04 E0= -.24023506E+04  d E =-.240235E+04
   5 F= -.24023639E+04 E0= -.24023639E+04  d E =-.240236E+04
   6 F= -.24023715E+04 E0= -.24023715E+04  d E =-.240237E+04
   7 F= -.24023751E+04 E0= -.24023751E+04  d E =-.240238E+04
   8 F= -.24023761E+04 E0= -.24023761E+04  d E =-.240238E+04
   1 F= -.24023757E+04 E0= -.24023757E+04  d E =-.485764E-12

       N       E                     dE             d eps       ncg     rms          rms(c)
...
DAV:   7    -0.240237596805E+04   -0.36302E-04   -0.26095E-02  1448   0.442E-01    0.239E-01
DAV:   8    -0.240237598073E+04   -0.12679E-04   -0.54224E-03  1352   0.201E-01    0.171E-01
DAV:   9    -0.240237604004E+04   -0.59306E-04   -0.91427E-03  1088   0.217E-01    0.150E-01
DAV:  10    -0.240237593348E+04    0.10655E-03   -0.25111E-03   968   0.103E-01    0.132E-01
DAV:  11    -0.240237571601E+04    0.21747E-03   -0.22143E-03   960   0.941E-02    0.459E-02
DAV:  12    -0.240237570414E+04    0.11876E-04   -0.49056E-04   592   0.491E-02
   1 F= -.24023757E+04 E0= -.24023757E+04  d E =-.485764E-12

  free  energy   TOTEN  =     -2402.37570414 eV
  energy  without entropy=    -2402.37570414  energy(sigma->0) =    -2402.37570414
```

At this charge every ion could keep its nominal one. It started from PET-MAD's structure, slightly shaken. In 10 steps F fell by 0.26 eV, E0 ended at −2402.3757 eV, and the largest force ended at 0.035 eV/Å. Its electrons are even in number, and this run had no unpaired spins. The relaxation and the second sampling of k took 37 min of wall time on 16 CPU cores.

Its atoms are O 1 to 48, K 49 to 65, Ag 66 to 73, Au 74 to 81 and Pb 82 to 105. These are the relaxed atoms nearest to the defect, and any others that moved far.

| Atom | From the defect (Å) | Offset x, y, z (Å) | Moved (Å) |
|---|---|---|---|
| K65 (the defect's) | 0.00 | 0.00 0.00 0.00 |  |
| O4 | 2.56 | −1.55 0.88 −1.83 | 0.20 |
| O1 | 2.58 | 1.74 −0.82 1.71 | 0.21 |
| O5 | 2.85 | −1.29 0.45 2.51 | 0.21 |
| K49 | 2.95 | 0.16 2.71 1.16 | 1.45 |
| O6 | 3.01 | 1.45 2.26 −1.36 | 0.20 |
| Pb82 | 3.18 | 0.02 −2.71 −1.68 | 0.34 |
| K50 | 3.25 | −2.88 1.39 0.54 | 0.07 |
| Pb83 | 3.33 | −0.44 −1.71 2.83 | 0.23 |
| K58 | 3.37 | 3.05 1.30 0.60 | 0.05 |
| Pb86 | 3.46 | 0.51 1.14 −3.23 | 0.17 |
| Au78 | 3.54 | 2.78 −2.12 0.58 | 0.01 |
| Ag67 | 3.70 | −2.74 −0.72 −2.38 | 0.19 |
| Au74 | 3.86 | −3.18 −2.11 0.58 | 0.01 |
| Pb95 | 6.11 | 0.14 5.42 2.82 | 0.34 |

VASP's levels round the last filled one were these, in eV.

```
 k-point     1 :       0.2300   -0.2300    0.4580
  band No.  band energies     occupation
    454       2.5926      2.00000
    455       2.6135      2.00000
    456       2.6861      2.00000
    457       2.7659      2.00000
    458       2.7873      2.00000
    459       2.9054      2.00000
    460       4.7371      0.00000
    461       4.8723      0.00000
    462       4.9448      0.00000
    463       4.9967      0.00000
    464       5.0180      0.00000
    465       5.0918      0.00000
```

The mean potential at the atoms differs from the perfect cell's so that −0.036 eV is added to each, and the perfect cell's highest filled level, 2.776 eV, is taken away. The shares are from VASP's projections on the atoms.

| Band | Level (eV) | Filling | Atoms spanned | Largest shares |
|---|---|---|---|---|
| 459 | 0.09 | 1.00 | 29.9 | Ag68 7%, Ag72 6%, Au76 6% |
| 460 | 1.93 | 0.00 | 34.1 | Pb84 9%, Pb105 6%, Pb83 5% |

VASP's potentials at the atoms were these, in eV.

```
       1 -75.2296       2 -75.2500       3 -75.0105       4 -75.0301       5 -75.0798
       6 -75.0745       7 -75.1682       8 -75.0883       9 -75.1280      10 -75.0162
      11 -75.2276      12 -74.8797      13 -74.7680      14 -74.7614      15 -75.0671
      16 -75.0065      17 -74.8863      18 -74.8670      19 -74.8057      20 -75.0387
      21 -74.9805      22 -75.1276      23 -74.8479      24 -75.2078      25 -75.2473
      26 -75.2401      27 -74.9926      28 -75.0320      29 -75.1675      30 -75.1587
      31 -75.2748      32 -75.0924      33 -75.0551      34 -75.0225      35 -75.2087
      36 -74.8781      37 -74.7674      38 -74.7590      39 -75.0670      40 -75.0128
      41 -74.8893      42 -74.8693      43 -74.8063      44 -74.9426      45 -74.9770
      46 -75.0448      47 -74.8448      48 -75.2217      49 -13.8719      50 -13.0178
      51 -13.0100      52 -12.8556      53 -12.8257      54 -12.7626      55 -12.9582
      56 -12.8539      57 -13.1997      58 -13.0145      59 -13.0478      60 -12.8104
      61 -12.8204      62 -12.7709      63 -12.9144      64 -12.8962      65 -13.8792
      66 -79.8864      67 -79.8196      68 -79.5856      69 -79.7815      70 -79.9119
      71 -79.8134      72 -79.5877      73 -79.7993      74 -74.9570      75 -74.7449
      76 -74.6416      77 -74.6713      78 -75.0013      79 -74.7679      80 -74.6439
      81 -74.6729      82 -99.5120      83 -99.5726      84 -99.4078      85 -99.2525
      86 -99.5411      87 -99.1321      88 -99.2154      89 -99.2224      90 -99.0892
      91 -99.5220      92 -99.2093      93 -99.3213      94 -99.5589      95 -99.5298
      96 -99.3441      97 -99.2614      98 -99.5254      99 -99.1390     100 -99.2137
     101 -99.2175     102 -99.0810     103 -99.5084     104 -99.2113     105 -99.3830
```

The point-charge model gives +0.027 eV for the images. Beyond 4.39 Å the 86 far atoms' potentials differ from the model's by −0.004 V, with a scatter of 0.066 V. So E_corr = 0.027 − (+1)(−0.004) = +0.031 eV.

E_defect − E_perfect = −2402.3757 − (−2392.2462) = −10.130 eV.

With the second sampling of k the same atoms gave this.

```
   1 F= -.24021832E+04 E0= -.24021832E+04  d E =-.154598E-14
```

There the difference is −2402.1832 − (−2392.0623) = −10.121 eV. The error bar is √(0.009² + 0.066² + 0.001²), which is rounded to 0.07 eV.

Against the pure elements, with E_F = 0, E_f = −10.130 + (0.031) − (−5.710) + (+1)(2.382) = −2.01 ± 0.07 eV. It becomes −2.01 − (−2.15) = 0.14 eV when Ag-rich and −2.01 − (−2.15) = 0.14 eV when Ag-poor.

##### Charge 0

VASP printed this energy after each step of the relaxation, in eV, and then these last iterations.

```
   1 F= -.23971857E+04 E0= -.23971856E+04  d E =-.965176E-04  mag=     0.9499
   1 F= -.23975168E+04 E0= -.23975168E+04  d E =-.239752E+04  mag=     0.9957
   2 F= -.23977210E+04 E0= -.23977210E+04  d E =-.239772E+04  mag=     0.9947
   3 F= -.23978965E+04 E0= -.23978965E+04  d E =-.239790E+04  mag=     1.0025
   4 F= -.23979734E+04 E0= -.23979734E+04  d E =-.239797E+04  mag=     1.0007
   5 F= -.23979993E+04 E0= -.23979993E+04  d E =-.239800E+04  mag=     1.0016
   6 F= -.23980096E+04 E0= -.23980096E+04  d E =-.239801E+04  mag=     0.9990
   7 F= -.23980145E+04 E0= -.23980145E+04  d E =-.239801E+04  mag=     1.0004
   8 F= -.23980171E+04 E0= -.23980171E+04  d E =-.239802E+04  mag=     1.0012
   9 F= -.23980187E+04 E0= -.23980187E+04  d E =-.239802E+04  mag=     0.9986
  10 F= -.23980089E+04 E0= -.23980089E+04  d E =-.239801E+04  mag=     0.9990
  11 F= -.23980188E+04 E0= -.23980188E+04  d E =-.239802E+04  mag=     0.9999
  12 F= -.23979634E+04 E0= -.23979634E+04  d E =-.239796E+04  mag=     1.0013
  13 F= -.23980196E+04 E0= -.23980196E+04  d E =-.239802E+04  mag=     1.0001
   1 F= -.23980189E+04 E0= -.23980189E+04  d E =-.773154E-25  mag=     1.0000

       N       E                     dE             d eps       ncg     rms          rms(c)
DAV:   1    -0.239805091448E+04   -0.23981E+04   -0.30393E+00  2040   0.317E+00    0.107E+00
DAV:   2    -0.239803057271E+04    0.20342E-01   -0.19567E-01  2136   0.979E-01    0.711E-01
DAV:   3    -0.239801895055E+04    0.11622E-01   -0.43144E-02  2664   0.618E-01    0.354E-01
DAV:   4    -0.239801899688E+04   -0.46331E-04   -0.22912E-02  2600   0.414E-01    0.216E-01
DAV:   5    -0.239801894299E+04    0.53892E-04   -0.84452E-03  2512   0.209E-01    0.104E-01
DAV:   6    -0.239801888278E+04    0.60212E-04   -0.11879E-03  1704   0.838E-02
   1 F= -.23980189E+04 E0= -.23980189E+04  d E =-.773154E-25  mag=     1.0000

  free  energy   TOTEN  =     -2398.01888278 eV
  energy  without entropy=    -2398.01888278  energy(sigma->0) =    -2398.01888278
```

It has 1 electron more than the nominal charges would give. It started from PET-MAD's structure, with the bonds round one or two ions bent to hold the extra charge, slightly shaken. In 15 steps F fell by 0.83 eV, E0 ended at −2398.0189 eV, and the largest force ended at 0.040 eV/Å. The cell's moment is 1.00 μB. The relaxation and the second sampling of k took 87 min of wall time on 16 CPU cores.

Its atoms are O 1 to 48, K 49 to 65, Ag 66 to 73, Au 74 to 81 and Pb 82 to 105. These are the relaxed atoms nearest to the defect, and any others that moved far or hold much spin, with the moments that VASP found in their spheres.

| Atom | From the defect (Å) | Offset x, y, z (Å) | Moved (Å) | Moment (μB) |
|---|---|---|---|---|
| K65 (the defect's) | 0.00 | 0.00 0.00 0.00 |  | 0.00 |
| O4 | 2.55 | −1.56 0.89 −1.80 | 0.25 | 0.00 |
| O1 | 2.59 | 1.73 −0.77 1.77 | 0.19 | 0.00 |
| O6 | 2.86 | 1.35 2.21 −1.22 | 0.40 | 0.10 |
| O5 | 2.90 | −1.28 0.47 2.57 | 0.17 | 0.00 |
| K49 | 2.94 | 0.14 2.68 1.20 | 1.39 | 0.00 |
| Pb82 | 3.16 | 0.05 −2.68 −1.67 | 0.38 | 0.00 |
| K50 | 3.23 | −2.88 1.37 0.55 | 0.05 | 0.00 |
| Pb83 | 3.35 | −0.41 −1.69 2.86 | 0.22 | 0.00 |
| K58 | 3.40 | 3.08 1.31 0.60 | 0.06 | 0.00 |
| Pb86 | 3.42 | 0.57 1.19 −3.16 | 0.14 | 0.00 |
| Au78 | 3.52 | 2.75 −2.10 0.65 | 0.07 | 0.00 |
| Ag67 | 3.71 | −2.79 −0.66 −2.35 | 0.25 | 0.00 |
| Au74 | 3.79 | −3.07 −2.10 0.71 | 0.12 | 0.01 |
| O2 | 3.96 | −1.95 −3.44 −0.24 | 0.13 | 0.12 |
| O28 | 4.99 | 4.65 0.74 −1.66 | 0.27 | 0.14 |
| Pb84 | 5.00 | 3.54 2.72 −2.25 | 0.21 | 0.19 |
| O31 | 5.40 | 2.54 2.09 −4.28 | 0.30 | 0.11 |
| O9 | 5.43 | −4.01 −2.20 −2.92 | 0.25 | 0.12 |
| Pb95 | 6.13 | 0.18 5.44 2.84 | 0.31 | 0.00 |

VASP's levels round the last filled one were these, in eV.

```
 spin component 1
 k-point     1 :       0.2300   -0.2300    0.4580
  band No.  band energies     occupation
    455       2.6341      1.00000
    456       2.6455      1.00000
    457       2.7665      1.00000
    458       2.8117      1.00000
    459       2.9165      1.00000
    460       3.8402      1.00000
    461       4.7772      0.00000
    462       4.9022      0.00000
    463       4.9605      0.00000
    464       5.0019      0.00000
    465       5.0374      0.00000
    466       5.1095      0.00000
 spin component 2
 k-point     1 :       0.2300   -0.2300    0.4580
  band No.  band energies     occupation
    454       2.6208      1.00000
    455       2.6535      1.00000
    456       2.6705      1.00000
    457       2.7999      1.00000
    458       2.8562      1.00000
    459       2.9547      1.00000
    460       4.3585      0.00000
    461       4.7868      0.00000
    462       4.9053      0.00000
    463       4.9636      0.00000
    464       5.0068      0.00000
    465       5.0389      0.00000
```

The mean potential at the atoms differs from the perfect cell's so that −0.046 eV is added to each, and the perfect cell's highest filled level, 2.776 eV, is taken away. The shares are from VASP's projections on the atoms.

| Spin | Band | Level (eV) | Filling | Atoms spanned | Largest shares |
|---|---|---|---|---|---|
| up | 460 | 1.02 | 1.00 | 7.8 | Pb84 26%, O28 12%, O2 11% |
| up | 461 | 1.96 | 0.00 | 28.9 | Pb105 11%, Pb91 5%, Pb83 5% |
| down | 459 | 0.13 | 1.00 | 25.2 | O31 9%, Au79 9%, Au75 6% |
| down | 460 | 1.54 | 0.00 | 8.3 | Pb84 26%, O28 11%, O9 10% |

E_defect − E_perfect = −2398.0189 − (−2392.2462) = −5.773 eV.

With the second sampling of k the same atoms gave this.

```
   1 F= -.23978059E+04 E0= -.23978059E+04  d E =-.285876E-11  mag=     0.9998
```

There the difference is −2397.8059 − (−2392.0623) = −5.744 eV. The error bar is √(0.029² + 0.001²), which is rounded to 0.03 eV.

Against the pure elements, with E_F = 0, E_f = −5.773 − (−5.710) = −0.06 ± 0.03 eV. It becomes −0.06 − (−2.15) = 2.08 eV when Ag-rich and −0.06 − (−2.15) = 2.08 eV when Ag-poor.

##### Charge −1

VASP printed this energy after each step of the relaxation, in eV, and then these last iterations.

```
   1 F= -.23925375E+04 E0= -.23925359E+04  d E =-.329320E-02
   1 F= -.23927969E+04 E0= -.23927965E+04  d E =-.239280E+04
   2 F= -.23931054E+04 E0= -.23931054E+04  d E =-.239311E+04
   3 F= -.23928884E+04 E0= -.23928884E+04  d E =-.239289E+04
   4 F= -.23934177E+04 E0= -.23934177E+04  d E =-.239342E+04
   5 F= -.23935666E+04 E0= -.23935666E+04  d E =-.239357E+04
   6 F= -.23937649E+04 E0= -.23937649E+04  d E =-.239376E+04
   7 F= -.23938528E+04 E0= -.23938528E+04  d E =-.239385E+04
   8 F= -.23939864E+04 E0= -.23939864E+04  d E =-.239399E+04
   9 F= -.23940040E+04 E0= -.23940040E+04  d E =-.239400E+04
  10 F= -.23940101E+04 E0= -.23940101E+04  d E =-.239401E+04
  11 F= -.23940137E+04 E0= -.23940137E+04  d E =-.239401E+04
  12 F= -.23940162E+04 E0= -.23940162E+04  d E =-.239402E+04
  13 F= -.23940178E+04 E0= -.23940178E+04  d E =-.239402E+04
  14 F= -.23940196E+04 E0= -.23940196E+04  d E =-.239402E+04
  15 F= -.23940204E+04 E0= -.23940204E+04  d E =-.239402E+04
  16 F= -.23940222E+04 E0= -.23940222E+04  d E =-.239402E+04
  17 F= -.23940236E+04 E0= -.23940236E+04  d E =-.239402E+04
  18 F= -.23940240E+04 E0= -.23940240E+04  d E =-.239402E+04
   1 F= -.23940255E+04 E0= -.23940255E+04  d E =-.919616E-15

       N       E                     dE             d eps       ncg     rms          rms(c)
...
DAV:   5    -0.239402842455E+04   -0.63250E-02   -0.97202E-02  1112   0.584E-01    0.462E-01
DAV:   6    -0.239402513868E+04    0.32859E-02   -0.20509E-02  1000   0.434E-01    0.190E-01
DAV:   7    -0.239402554507E+04   -0.40639E-03   -0.14864E-02  1568   0.286E-01    0.154E-01
DAV:   8    -0.239402533138E+04    0.21369E-03   -0.18251E-03   944   0.112E-01    0.135E-01
DAV:   9    -0.239402541248E+04   -0.81099E-04   -0.77495E-03   920   0.174E-01    0.121E-01
DAV:  10    -0.239402548753E+04   -0.75048E-04   -0.18958E-03   992   0.990E-02
   1 F= -.23940255E+04 E0= -.23940255E+04  d E =-.919616E-15

  free  energy   TOTEN  =     -2394.02548753 eV
  energy  without entropy=    -2394.02548753  energy(sigma->0) =    -2394.02548753
```

It has 2 electrons more than the nominal charges would give. It started from PET-MAD's structure, slightly shaken. In 20 steps F fell by 1.49 eV, E0 ended at −2394.0255 eV, and the largest force ended at 0.040 eV/Å. Its electrons are even in number, and this run had no unpaired spins. The relaxation and the second sampling of k took 40 min of wall time on 16 CPU cores.

Its atoms are O 1 to 48, K 49 to 65, Ag 66 to 73, Au 74 to 81 and Pb 82 to 105. These are the relaxed atoms nearest to the defect, and any others that moved far.

| Atom | From the defect (Å) | Offset x, y, z (Å) | Moved (Å) |
|---|---|---|---|
| K65 (the defect's) | 0.00 | 0.00 0.00 0.00 |  |
| O4 | 2.57 | −1.57 0.93 −1.80 | 0.31 |
| O1 | 2.60 | 1.75 −0.69 1.80 | 0.20 |
| O6 | 2.73 | 1.24 2.16 −1.13 | 0.60 |
| O5 | 2.93 | −1.23 0.52 2.61 | 0.18 |
| K49 | 2.95 | 0.15 2.68 1.23 | 1.35 |
| Pb82 | 3.14 | 0.02 −2.67 −1.66 | 0.43 |
| K50 | 3.21 | −2.84 1.38 0.55 | 0.08 |
| Pb83 | 3.35 | −0.35 −1.66 2.89 | 0.24 |
| Pb86 | 3.38 | 0.57 1.23 −3.09 | 0.15 |
| K58 | 3.49 | 3.16 1.37 0.57 | 0.07 |
| Au78 | 3.50 | 2.75 −2.06 0.69 | 0.12 |
| Au74 | 3.67 | −2.91 −2.08 0.83 | 0.28 |
| Ag67 | 3.72 | −2.82 −0.60 −2.34 | 0.32 |
| O2 | 3.78 | −1.68 −3.39 0.00 | 0.42 |
| O26 | 3.93 | −1.65 3.54 −0.40 | 0.30 |
| O11 | 5.10 | −0.86 −3.73 −3.37 | 0.32 |
| O28 | 5.16 | 4.87 0.61 −1.60 | 0.50 |
| O9 | 5.44 | −4.08 −2.09 −2.93 | 0.36 |
| O31 | 5.48 | 2.51 2.16 −4.36 | 0.41 |
| Pb98 | 6.40 | −5.45 1.06 −3.18 | 0.34 |

VASP's levels round the last filled one were these, in eV.

```
 k-point     1 :       0.2300   -0.2300    0.4580
  band No.  band energies     occupation
    455       2.7844      2.00000
    456       2.8064      2.00000
    457       2.9622      2.00000
    458       3.0879      2.00000
    459       3.2327      2.00000
    460       3.6871      2.00000
    461       4.6674      0.00000
    462       4.7845      0.00000
    463       4.8358      0.00000
    464       4.8919      0.00000
    465       4.9437      0.00000
    466       5.0569      0.00000
```

The mean potential at the atoms differs from the perfect cell's so that −0.052 eV is added to each, and the perfect cell's highest filled level, 2.776 eV, is taken away. The shares are from VASP's projections on the atoms.

| Band | Level (eV) | Filling | Atoms spanned | Largest shares |
|---|---|---|---|---|
| 457 | 0.13 | 1.00 | 23.7 | O2 10%, Au75 7%, Au74 7% |
| 458 | 0.26 | 1.00 | 21.1 | O31 11%, Au79 7%, O9 7% |
| 459 | 0.40 | 1.00 | 15.3 | O2 17%, Au74 8%, O33 8% |
| 460 | 0.86 | 1.00 | 9.4 | Pb84 19%, O28 14%, O9 11% |
| 461 | 1.84 | 0.00 | 31.6 | Pb90 9%, Pb102 8%, Pb92 3% |
| 462 | 1.96 | 0.00 | 34.6 | Pb105 10%, Pb90 7%, O27 3% |

VASP's potentials at the atoms were these, in eV.

```
       1 -75.2296       2 -74.1261       3 -75.0847       4 -74.4567       5 -75.1784
       6 -73.7979       7 -74.5427       8 -75.1335       9 -74.0684      10 -75.1581
      11 -74.1661      12 -75.0398      13 -74.9568      14 -75.2257      15 -75.1487
      16 -75.4690      17 -74.9214      18 -75.3373      19 -75.2522      20 -75.1915
      21 -75.4446      22 -75.1403      23 -75.3077      24 -75.1995      25 -75.1985
      26 -74.6520      27 -75.0901      28 -73.8830      29 -75.2814      30 -74.5118
      31 -74.3122      32 -75.0987      33 -74.3955      34 -75.1573      35 -74.5764
      36 -75.0104      37 -74.9602      38 -75.2336      39 -75.1428      40 -75.4799
      41 -74.9784      42 -75.3309      43 -75.2696      44 -75.0498      45 -75.4430
      46 -75.0847      47 -75.3122      48 -75.2848      49 -13.4444      50 -12.8764
      51 -12.6628      52 -12.6535      53 -13.1884      54 -13.0947      55 -13.2687
      56 -13.1987      57 -12.5939      58 -12.7795      59 -12.6059      60 -12.6297
      61 -13.1466      62 -13.1040      63 -13.2900      64 -13.2370      65 -13.3693
      66 -80.0049      67 -79.3977      68 -79.9302      69 -80.0957      70 -79.9888
      71 -79.3309      72 -79.9484      73 -80.1493      74 -74.6843      75 -74.5035
      76 -74.7733      77 -75.1521      78 -74.7543      79 -74.5207      80 -74.7792
      81 -75.1564      82 -98.8140      83 -99.6408      84 -98.4157      85 -99.3614
      86 -98.8431      87 -99.2850      88 -99.7130      89 -99.3958      90 -99.5893
      91 -99.6534      92 -99.7084      93 -99.4297      94 -98.8337      95 -99.6542
      96 -98.7673      97 -99.4141      98 -98.7230      99 -99.2767     100 -99.7142
     101 -99.3725     102 -99.5795     103 -99.6630     104 -99.7053     105 -99.4830
```

The point-charge model gives +0.027 eV for the images. Beyond 4.39 Å the 86 far atoms' potentials differ from the model's by −0.077 V, with a scatter of 0.291 V. So E_corr = 0.027 − (−1)(−0.077) = −0.050 eV.

E_defect − E_perfect = −2394.0255 − (−2392.2462) = −1.779 eV.

With the second sampling of k the same atoms gave this.

```
   1 F= -.23938123E+04 E0= -.23938123E+04  d E =-.517601E-24
```

There the difference is −2393.8123 − (−2392.0623) = −1.750 eV. The error bar is √(0.029² + 0.291² + 0.003²), which is rounded to 0.29 eV.

Against the pure elements, with E_F = 0, E_f = −1.779 + (−0.050) − (−5.710) + (−1)(2.382) = 1.50 ± 0.29 eV. It becomes 1.50 − (−2.15) = 3.65 eV when Ag-rich and 1.50 − (−2.15) = 3.65 eV when Ag-poor.

##### Its transition levels

Its lowest states cross where E_F = (1.50 − (−2.01))/2 = 1.75 eV, from +1 to −1.

#### The K-on-Ag antisite, on site Ag2

##### Charge +2, started with one Pb oxidised by two

VASP printed this energy after each step of the relaxation, in eV, and then these last iterations.

```
   1 F= -.23741958E+04 E0= -.23741903E+04  d E =-.109717E-01
   1 F= -.23784273E+04 E0= -.23784252E+04  d E =-.237843E+04
   2 F= -.23802314E+04 E0= -.23802314E+04  d E =-.238023E+04
   3 F= -.23808652E+04 E0= -.23808652E+04  d E =-.238087E+04
   4 F= -.23810221E+04 E0= -.23810221E+04  d E =-.238102E+04
   5 F= -.23811381E+04 E0= -.23811381E+04  d E =-.238114E+04
   6 F= -.23812284E+04 E0= -.23812284E+04  d E =-.238123E+04
   7 F= -.23812963E+04 E0= -.23812963E+04  d E =-.238130E+04
   8 F= -.23813513E+04 E0= -.23813513E+04  d E =-.238135E+04
   9 F= -.23813858E+04 E0= -.23813858E+04  d E =-.238139E+04
  10 F= -.23814032E+04 E0= -.23814032E+04  d E =-.238140E+04
  11 F= -.23814143E+04 E0= -.23814143E+04  d E =-.238141E+04
  12 F= -.23814235E+04 E0= -.23814235E+04  d E =-.238142E+04
  13 F= -.23814349E+04 E0= -.23814349E+04  d E =-.238143E+04
  14 F= -.23814472E+04 E0= -.23814472E+04  d E =-.238145E+04
  15 F= -.23814612E+04 E0= -.23814612E+04  d E =-.238146E+04
  16 F= -.23814703E+04 E0= -.23814703E+04  d E =-.238147E+04
  17 F= -.23814821E+04 E0= -.23814821E+04  d E =-.238148E+04
  18 F= -.23814906E+04 E0= -.23814906E+04  d E =-.238149E+04
  19 F= -.23814975E+04 E0= -.23814975E+04  d E =-.238150E+04
  20 F= -.23815014E+04 E0= -.23815014E+04  d E =-.238150E+04
  21 F= -.23815032E+04 E0= -.23815032E+04  d E =-.238150E+04
   1 F= -.23815047E+04 E0= -.23815047E+04  d E =-.285482E-11

       N       E                     dE             d eps       ncg     rms          rms(c)
...
DAV:   3    -0.238150709967E+04    0.16767E-01   -0.57051E-02  1224   0.828E-01    0.576E-01
DAV:   4    -0.238150479282E+04    0.23068E-02   -0.66849E-02  1208   0.826E-01    0.353E-01
DAV:   5    -0.238150539263E+04   -0.59981E-03   -0.20007E-02  1128   0.330E-01    0.276E-01
DAV:   6    -0.238150456535E+04    0.82728E-03   -0.89761E-03   976   0.214E-01    0.108E-01
DAV:   7    -0.238150477601E+04   -0.21067E-03   -0.29725E-03  1248   0.126E-01    0.989E-02
DAV:   8    -0.238150466813E+04    0.10788E-03   -0.21110E-04   504   0.631E-02
   1 F= -.23815047E+04 E0= -.23815047E+04  d E =-.285482E-11

  free  energy   TOTEN  =     -2381.50466813 eV
  energy  without entropy=    -2381.50466813  energy(sigma->0) =    -2381.50466813
```

It has 2 holes more than the nominal charges would give. It started from the atoms of charge 0, with that cation's neighbours drawn in. In 23 steps F fell by 7.31 eV, E0 ended at −2381.5047 eV, and the largest force ended at 0.114 eV/Å. Its electrons are even in number, and this run had no unpaired spins. The relaxation and the second sampling of k took 45 min of wall time on 16 CPU cores.

Its atoms are O 1 to 48, K 49 to 65, Ag 66 to 72, Au 73 to 80 and Pb 81 to 104. These are the relaxed atoms nearest to the defect, and any others that moved far.

| Atom | From the defect (Å) | Offset x, y, z (Å) | Moved (Å) |
|---|---|---|---|
| K57 (the defect's) | 0.00 | 0.00 0.00 0.00 | 0.78 |
| O4 | 2.48 | 2.03 1.40 0.29 | 0.11 |
| O9 | 2.50 | −0.74 −2.17 −0.99 | 0.58 |
| O30 | 2.88 | −1.06 2.60 0.63 | 0.26 |
| O7 | 3.17 | −0.21 2.43 −2.03 | 0.41 |
| Au73 | 3.21 | 0.11 −1.70 2.73 | 0.09 |
| Pb97 | 3.34 | −2.38 1.98 −1.23 | 0.52 |
| Pb95 | 3.37 | 0.94 3.23 −0.21 | 0.13 |
| Pb93 | 3.42 | −2.56 −2.20 0.51 | 0.26 |
| K50 | 3.44 | 0.44 1.94 2.81 | 0.20 |
| Au74 | 3.55 | 1.12 1.35 −3.09 | 0.21 |
| O2 | 3.65 | 1.28 −2.98 1.69 | 0.08 |
| K52 | 3.67 | 1.06 −1.90 −2.95 | 0.24 |
| Pb83 | 3.71 | 0.41 −3.68 −0.17 | 0.09 |
| O32 | 3.75 | −2.64 0.32 −2.64 | 1.62 |
| O11 | 3.90 | 2.54 −2.81 −0.92 | 0.38 |
| K60 | 4.57 | −1.90 −2.56 −3.27 | 0.45 |
| O31 | 5.05 | 0.97 −4.45 −2.18 | 1.41 |
| K61 | 5.77 | −4.79 −1.53 −2.83 | 0.65 |
| Au78 | 5.78 | −3.99 1.37 −3.95 | 1.11 |

These pairs are much closer than any of their kind in the perfect crystal: Au–Au at 2.63 Å and Au–Pb at 2.76 Å.

VASP's levels round the last filled one were these, in eV.

```
 k-point     1 :       0.2300   -0.2300    0.4580
  band No.  band energies     occupation
    448       2.5439      2.00000
    449       2.5843      2.00000
    450       2.6551      2.00000
    451       2.6921      2.00000
    452       2.7461      2.00000
    453       2.8641      2.00000
    454       3.1561      0.00000
    455       3.5879      0.00000
    456       4.4012      0.00000
    457       4.6390      0.00000
    458       4.6780      0.00000
    459       4.8054      0.00000
```

The mean potential at the atoms differs from the perfect cell's so that +0.106 eV is added to each, and the perfect cell's highest filled level, 2.776 eV, is taken away. The shares are from VASP's projections on the atoms.

| Band | Level (eV) | Filling | Atoms spanned | Largest shares |
|---|---|---|---|---|
| 453 | 0.19 | 1.00 | 27.1 | Ag72 9%, Ag68 7%, Ag66 6% |
| 454 | 0.49 | 0.00 | 15.8 | Au78 14%, O32 10%, Pb97 10% |
| 455 | 0.92 | 0.00 | 15.3 | O32 15%, Pb97 13%, Au78 8% |
| 456 | 1.73 | 0.00 | 22.4 | Pb83 13%, Au78 7%, O28 6% |

VASP's potentials at the atoms were these, in eV.

```
       1 -74.9500       2 -75.4836       3 -74.6759       4 -74.9819       5 -74.8356
       6 -75.3652       7 -76.0406       8 -75.6773       9 -74.7754      10 -75.6050
      11 -75.3735      12 -75.4144      13 -75.4326      14 -74.8706      15 -75.7082
      16 -74.9866      17 -75.5419      18 -74.8802      19 -74.7655      20 -74.6476
      21 -75.0456      22 -74.7957      23 -74.9042      24 -74.8673      25 -75.0343
      26 -75.3091      27 -74.6999      28 -75.7160      29 -74.8042      30 -75.5622
      31 -75.2205      32 -75.8002      33 -75.2970      34 -75.6433      35 -75.4083
      36 -75.4409      37 -75.3915      38 -74.8242      39 -75.7856      40 -75.0197
      41 -75.4075      42 -74.8702      43 -74.7696      44 -74.6558      45 -75.0470
      46 -74.7496      47 -74.9335      48 -74.8454      49 -13.0241      50 -13.1195
      51 -13.5282      52 -13.0122      53 -13.1198      54 -12.9986      55 -12.7714
      56 -12.6852      57 -13.2974      58 -13.0141      59 -12.9487      60 -13.4255
      61 -13.4957      62 -12.9528      63 -12.9115      64 -12.7503      65 -12.6785
      66 -79.6293      67 -80.1654      68 -79.6113      69 -79.6201      70 -80.0490
      71 -79.8950      72 -79.5954      73 -74.9641      74 -75.3526      75 -76.0111
      76 -74.6973      77 -74.9465      78 -75.9942      79 -75.1978      80 -74.6911
      81 -99.6455      82 -99.2303      83 -99.7100      84 -99.8358      85 -99.7198
      86 -99.7025      87 -99.2206      88 -99.7326      89 -99.1100      90 -99.1540
      91 -99.2167      92 -98.9885      93 -99.6339      94 -99.1970      95 -99.7009
      96 -99.8193      97-100.2031      98 -99.8601      99 -99.2554     100 -99.8307
     101 -99.0802     102 -99.1386     103 -99.2161     104 -99.0258
```

The point-charge model gives +0.109 eV for the images. Beyond 4.39 Å the 83 far atoms' potentials differ from the model's by +0.209 V, with a scatter of 0.329 V. So E_corr = 0.109 − (+2)(0.209) = −0.309 eV.

E_defect − E_perfect = −2381.5047 − (−2392.2462) = 10.742 eV.

With the second sampling of k the same atoms gave this.

```
   1 F= -.23813849E+04 E0= -.23813849E+04  d E =-.268437E-18
```

There the difference is −2381.3849 − (−2392.0623) = 10.677 eV. The error bar is √(0.064² + 0.659² + 0.007²), which is rounded to 0.66 eV.

Against the pure elements, with E_F = 0, E_f = 10.742 + (−0.309) − (−5.710) + (−21.035) + (+2)(2.382) = −0.13 ± 0.66 eV. It becomes −0.13 − (−2.15) + (0.02) = 2.04 eV when Ag-rich and −0.13 − (−2.15) + (−0.07) = 1.94 eV when Ag-poor.

##### Charge 0

VASP printed this energy after each step of the relaxation, in eV, and then these last iterations.

```
   1 F= -.23779104E+04 E0= -.23779104E+04  d E =-.212348E-20
   1 F= -.23780262E+04 E0= -.23780262E+04  d E =-.237803E+04
   2 F= -.23780623E+04 E0= -.23780623E+04  d E =-.237806E+04
   3 F= -.23780866E+04 E0= -.23780866E+04  d E =-.237809E+04
   4 F= -.23781021E+04 E0= -.23781021E+04  d E =-.237810E+04
   5 F= -.23781093E+04 E0= -.23781093E+04  d E =-.237811E+04
   6 F= -.23781118E+04 E0= -.23781118E+04  d E =-.237811E+04
   7 F= -.23781146E+04 E0= -.23781146E+04  d E =-.237811E+04
   8 F= -.23781157E+04 E0= -.23781157E+04  d E =-.237812E+04
   1 F= -.23781146E+04 E0= -.23781146E+04  d E =-.123402E-21
   1 F= -.23781166E+04 E0= -.23781166E+04  d E =-.153266E-22

       N       E                     dE             d eps       ncg     rms          rms(c)
...
DAV:   6    -0.237811671121E+04    0.49643E-02   -0.58994E-02  1112   0.557E-01    0.254E-01
DAV:   7    -0.237811727256E+04   -0.56135E-03   -0.19130E-02  1408   0.395E-01    0.219E-01
DAV:   8    -0.237811670465E+04    0.56791E-03   -0.40309E-03  1272   0.216E-01    0.128E-01
DAV:   9    -0.237811697065E+04   -0.26600E-03   -0.75520E-03  1016   0.178E-01    0.146E-01
DAV:  10    -0.237811679572E+04    0.17493E-03   -0.22242E-03   992   0.112E-01    0.108E-01
DAV:  11    -0.237811661176E+04    0.18396E-03   -0.11629E-03   808   0.863E-02
   1 F= -.23781166E+04 E0= -.23781166E+04  d E =-.153266E-22

  free  energy   TOTEN  =     -2378.11661176 eV
  energy  without entropy=    -2378.11661176  energy(sigma->0) =    -2378.11661176
```

At this charge every ion could keep its nominal one. It started from PET-MAD's structure, slightly shaken. In 11 steps F fell by 0.21 eV, E0 ended at −2378.1166 eV, and the largest force ended at 0.022 eV/Å. Its electrons are even in number, and this run had no unpaired spins. The relaxation and the second sampling of k took 31 min of wall time on 16 CPU cores.

Its atoms are O 1 to 48, K 49 to 65, Ag 66 to 72, Au 73 to 80 and Pb 81 to 104. These are the relaxed atoms nearest to the defect, and any others that moved far.

| Atom | From the defect (Å) | Offset x, y, z (Å) | Moved (Å) |
|---|---|---|---|
| K57 (the defect's) | 0.00 | 0.00 0.00 0.00 | 0.20 |
| O4 | 2.44 | 1.58 1.72 0.70 | 0.39 |
| O9 | 2.44 | −1.27 −1.89 −0.88 | 0.39 |
| O7 | 3.21 | −0.40 2.57 −1.89 | 0.17 |
| Au73 | 3.24 | −0.46 −1.54 2.81 | 0.07 |
| Au74 | 3.32 | 0.77 1.34 −2.94 | 0.07 |
| O30 | 3.34 | −1.56 2.84 0.81 | 0.06 |
| O2 | 3.34 | 0.70 −2.77 1.73 | 0.15 |
| Pb97 | 3.40 | −2.71 1.81 −0.95 | 0.13 |
| Pb95 | 3.44 | 0.48 3.41 −0.04 | 0.07 |
| K50 | 3.54 | −0.11 2.05 2.88 | 0.22 |
| Pb83 | 3.58 | −0.20 −3.57 −0.14 | 0.09 |
| Pb93 | 3.62 | −3.03 −1.90 0.57 | 0.17 |
| Pb81 | 3.64 | 2.96 −1.99 0.76 | 0.08 |
| K49 | 4.72 | 2.86 2.28 2.98 | 0.42 |
| K60 | 4.75 | −2.55 −2.46 −3.16 | 0.41 |

VASP's levels round the last filled one were these, in eV.

```
 k-point     1 :       0.2300   -0.2300    0.4580
  band No.  band energies     occupation
    449       2.4788      2.00000
    450       2.5278      2.00000
    451       2.5541      2.00000
    452       2.6030      2.00000
    453       2.6835      2.00000
    454       2.7415      2.00000
    455       4.7866      0.00000
    456       4.8181      0.00000
    457       4.8858      0.00000
    458       4.9574      0.00000
    459       4.9948      0.00000
    460       5.0061      0.00000
```

The mean potential at the atoms differs from the perfect cell's so that +0.061 eV is added to each, and the perfect cell's highest filled level, 2.776 eV, is taken away. The shares are from VASP's projections on the atoms.

| Band | Level (eV) | Filling | Atoms spanned | Largest shares |
|---|---|---|---|---|
| 454 | 0.03 | 1.00 | 18.5 | O31 11%, O26 10%, Au78 9% |
| 455 | 2.07 | 0.00 | 39.9 | Pb86 9%, Pb98 7%, O10 3% |

E_defect − E_perfect = −2378.1166 − (−2392.2462) = 14.130 eV.

With the second sampling of k the same atoms gave this.

```
   1 F= -.23779785E+04 E0= -.23779785E+04  d E =-.610482E-16
```

There the difference is −2377.9785 − (−2392.0623) = 14.084 eV. The error bar is √(0.046² + 0.001²), which is rounded to 0.05 eV.

Against the pure elements, with E_F = 0, E_f = 14.130 − (−5.710) + (−21.035) = −1.20 ± 0.05 eV. It becomes −1.20 − (−2.15) + (0.02) = 0.97 eV when Ag-rich and −1.20 − (−2.15) + (−0.07) = 0.88 eV when Ag-poor.

##### Its transition levels

Of these states, that at 0 is lowest for every Fermi level in the gap.

#### The K-on-Pb antisite, on site Pb4

##### Charge +1, started with one Pb oxidised by two

VASP printed this energy after each step of the relaxation, in eV, and then these last iterations.

```
   1 F= -.23432617E+04 E0= -.23432564E+04  d E =-.105482E-01
   1 F= -.23442730E+04 E0= -.23442696E+04  d E =-.234427E+04
   2 F= -.23443455E+04 E0= -.23443426E+04  d E =-.234435E+04
   3 F= -.23443963E+04 E0= -.23443938E+04  d E =-.234440E+04
   4 F= -.23443996E+04 E0= -.23443976E+04  d E =-.234440E+04
   5 F= -.23444053E+04 E0= -.23444034E+04  d E =-.234441E+04
   6 F= -.23444059E+04 E0= -.23444041E+04  d E =-.234441E+04
   7 F= -.23444071E+04 E0= -.23444054E+04  d E =-.234441E+04
   1 F= -.23444074E+04 E0= -.23444056E+04  d E =-.348557E-02

       N       E                     dE             d eps       ncg     rms          rms(c)
...
DAV:   9    -0.234440767369E+04    0.29578E-02   -0.31189E-02  1224   0.554E-01    0.293E-01
DAV:  10    -0.234440765871E+04    0.14977E-04   -0.10960E-02  1264   0.290E-01    0.224E-01
DAV:  11    -0.234440785802E+04   -0.19931E-03   -0.92413E-03  1128   0.262E-01    0.275E-01
DAV:  12    -0.234440757328E+04    0.28474E-03   -0.15085E-02   872   0.342E-01    0.198E-01
DAV:  13    -0.234440739358E+04    0.17970E-03   -0.42915E-03   944   0.154E-01    0.110E-01
DAV:  14    -0.234440737112E+04    0.22460E-04   -0.40573E-04   512   0.662E-02
   1 F= -.23444074E+04 E0= -.23444056E+04  d E =-.348557E-02

  free  energy   TOTEN  =     -2344.40737112 eV
  energy  without entropy=    -2344.40388555  energy(sigma->0) =    -2344.40562833
```

It started from the atoms of charge −1, with that cation's neighbours drawn in. In 9 steps F fell by 1.15 eV, E0 ended at −2344.4056 eV, and the largest force ended at 0.033 eV/Å. Its electrons are even in number, and this run had no unpaired spins. The relaxation and the second sampling of k took 21 min of wall time on 16 CPU cores.

Its atoms are O 1 to 48, K 49 to 65, Ag 66 to 73, Au 74 to 81 and Pb 82 to 104. These are the relaxed atoms nearest to the defect, and any others that moved far.

| Atom | From the defect (Å) | Offset x, y, z (Å) | Moved (Å) |
|---|---|---|---|
| K57 (the defect's) | 0.00 | 0.00 0.00 0.00 | 0.35 |
| O39 | 2.74 | 2.22 0.03 −1.61 | 0.17 |
| O8 | 2.75 | −2.22 −1.33 0.94 | 0.17 |
| O36 | 2.77 | 1.07 −2.55 −0.15 | 0.19 |
| O17 | 2.77 | −1.07 −1.53 −2.05 | 0.19 |
| Au79 | 3.32 | 2.74 −0.06 1.87 | 0.05 |
| Au80 | 3.32 | −2.73 1.56 −1.07 | 0.04 |
| O31 | 3.39 | 1.50 1.23 2.78 | 0.07 |
| O34 | 3.41 | −1.47 3.02 −0.54 | 0.08 |
| Pb86 | 3.63 | −2.93 −1.88 −1.02 | 0.06 |
| Pb98 | 3.67 | 2.95 −1.93 −1.02 | 0.04 |
| K51 | 3.80 | −0.55 −3.27 1.85 | 0.24 |
| K62 | 3.82 | 0.56 −0.30 −3.76 | 0.14 |
| Au76 | 3.87 | 3.38 1.54 −1.07 | 0.14 |

VASP's levels round the last filled one were these, in eV.

```
 k-point     1 :       0.2300   -0.2300    0.4580
  band No.  band energies     occupation
    447       2.3293      2.00000
    448       2.3490      2.00000
    449       2.4105      2.00000
    450       2.4425      2.00000
    451       2.4615      2.00000
    452       2.5718      1.94674
    453       2.6265      0.05326
    454       4.6933      0.00000
    455       4.7482      0.00000
    456       4.7889      0.00000
    457       4.8615      0.00000
    458       4.8974      0.00000
```

The mean potential at the atoms differs from the perfect cell's so that +0.170 eV is added to each, and the perfect cell's highest filled level, 2.776 eV, is taken away. The shares are from VASP's projections on the atoms.

| Band | Level (eV) | Filling | Atoms spanned | Largest shares |
|---|---|---|---|---|
| 452 | −0.03 | 0.97 | 48.1 | Au78 5%, Au74 5%, Ag66 4% |
| 453 | 0.02 | 0.03 | 39 | Au76 5%, Au80 5%, Pb100 5% |

The orbital that holds the hole, or part of it, spans 39 atoms and lies near the valence band's edge, so the hole has gone to the band. From this start the defect doesn't localise that carrier, so this isn't counted as a charge state of its own. The carrier is taken as free, which leaves out any weaker binding.

##### Charge 0

VASP printed this energy after each step of the relaxation, in eV, and then these last iterations.

```
   1 F= -.23413810E+04 E0= -.23413803E+04  d E =-.128602E-02  mag=     0.9883
   1 F= -.23415117E+04 E0= -.23415117E+04  d E =-.234151E+04  mag=     0.9981
   2 F= -.23417802E+04 E0= -.23417802E+04  d E =-.234178E+04  mag=     1.0030
   3 F= -.23417951E+04 E0= -.23417951E+04  d E =-.234180E+04  mag=     1.0011
   4 F= -.23417998E+04 E0= -.23417998E+04  d E =-.234180E+04  mag=     1.0010
   5 F= -.23418012E+04 E0= -.23418012E+04  d E =-.234180E+04  mag=     1.0002
   6 F= -.23418020E+04 E0= -.23418020E+04  d E =-.234180E+04  mag=     1.0000
   1 F= -.23418018E+04 E0= -.23418018E+04  d E =-.439212E-05  mag=     0.9970
   1 F= -.23418002E+04 E0= -.23418002E+04  d E =-.198099E-05  mag=     0.9983
   1 F= -.23418026E+04 E0= -.23418026E+04  d E =-.997113E-06  mag=     1.0000

       N       E                     dE             d eps       ncg     rms          rms(c)
...
DAV:   7    -0.234180954429E+04    0.45952E-02   -0.18248E-02  2360   0.386E-01    0.233E-01
DAV:   8    -0.234180601196E+04    0.35323E-02   -0.56992E-03  2536   0.371E-01    0.150E-01
DAV:   9    -0.234180307561E+04    0.29363E-02   -0.85252E-03  2536   0.471E-01    0.124E-01
DAV:  10    -0.234180286169E+04    0.21392E-03   -0.12329E-02  2856   0.418E-01    0.161E-01
DAV:  11    -0.234180271364E+04    0.14805E-03   -0.45083E-03  2296   0.163E-01    0.148E-01
DAV:  12    -0.234180256244E+04    0.15120E-03   -0.96211E-04  1600   0.688E-02
   1 F= -.23418026E+04 E0= -.23418026E+04  d E =-.997113E-06  mag=     1.0000

  free  energy   TOTEN  =     -2341.80256244 eV
  energy  without entropy=    -2341.80256144  energy(sigma->0) =    -2341.80256194
```

It started from PET-MAD's structure, with the bonds round one or two ions bent to hold the extra charge, slightly shaken. In 10 steps F fell by 0.42 eV, E0 ended at −2341.8026 eV, and the largest force ended at 0.016 eV/Å. The cell's moment is 1.00 μB. The relaxation and the second sampling of k took 47 min of wall time on 16 CPU cores.

Its atoms are O 1 to 48, K 49 to 65, Ag 66 to 73, Au 74 to 81 and Pb 82 to 104. These are the relaxed atoms nearest to the defect, and any others that moved far or hold much spin, with the moments that VASP found in their spheres.

| Atom | From the defect (Å) | Offset x, y, z (Å) | Moved (Å) | Moment (μB) |
|---|---|---|---|---|
| K57 (the defect's) | 0.00 | 0.00 0.00 0.00 | 0.32 | 0.00 |
| O39 | 2.72 | 2.20 0.05 −1.60 | 0.16 | 0.03 |
| O8 | 2.74 | −2.21 −1.30 0.96 | 0.16 | 0.00 |
| O36 | 2.77 | 1.07 −2.55 −0.14 | 0.21 | 0.01 |
| O17 | 2.77 | −1.07 −1.54 −2.05 | 0.22 | 0.01 |
| Au80 | 3.30 | −2.71 1.58 −1.04 | 0.03 | 0.07 |
| Au79 | 3.32 | 2.73 −0.03 1.89 | 0.04 | 0.03 |
| O34 | 3.42 | −1.47 3.05 −0.50 | 0.08 | 0.07 |
| O31 | 3.42 | 1.50 1.27 2.80 | 0.05 | 0.02 |
| Pb86 | 3.61 | −2.93 −1.86 −1.00 | 0.06 | 0.00 |
| Pb98 | 3.64 | 2.93 −1.91 −1.01 | 0.05 | 0.00 |
| K51 | 3.79 | −0.56 −3.26 1.86 | 0.24 | 0.00 |
| K62 | 3.81 | 0.56 −0.32 −3.75 | 0.12 | 0.00 |
| Au76 | 3.86 | 3.37 1.56 −1.05 | 0.12 | 0.06 |

VASP's levels round the last filled one were these, in eV.

```
 spin component 1
 k-point     1 :       0.2300   -0.2300    0.4580
  band No.  band energies     occupation
    448       2.3595      1.00000
    449       2.3976      1.00000
    450       2.4325      1.00000
    451       2.4539      1.00000
    452       2.5514      1.00000
    453       2.5950      1.00000
    454       4.6642      0.00000
    455       4.7559      0.00000
    456       4.7853      0.00000
    457       4.8432      0.00000
    458       4.8900      0.00000
    459       4.9100      0.00000
 spin component 2
 k-point     1 :       0.2300   -0.2300    0.4580
  band No.  band energies     occupation
    447       2.3703      1.00000
    448       2.3894      1.00000
    449       2.4428      1.00000
    450       2.4618      1.00000
    451       2.5335      1.00000
    452       2.6014      0.99999
    453       2.7240      0.00001
    454       4.6676      0.00000
    455       4.7723      0.00000
    456       4.7955      0.00000
    457       4.8509      0.00000
    458       4.8944      0.00000
```

The mean potential at the atoms differs from the perfect cell's so that +0.150 eV is added to each, and the perfect cell's highest filled level, 2.776 eV, is taken away. The shares are from VASP's projections on the atoms.

| Spin | Band | Level (eV) | Filling | Atoms spanned | Largest shares |
|---|---|---|---|---|---|
| up | 453 | −0.03 | 1.00 | 44.6 | Ag68 5%, Au76 5%, Au80 4% |
| up | 454 | 2.04 | 0.00 | 54.7 | Pb84 5%, Pb83 3%, Pb95 3% |
| down | 452 | −0.02 | 1.00 | 42.1 | Au76 6%, O10 5%, Au80 5% |
| down | 453 | 0.10 | 0.00 | 25.1 | Au80 8%, Au76 7%, O34 6% |

The orbital that holds the hole, or part of it, spans 25.1 atoms and lies near the valence band's edge, so the hole has gone to the band. From this start the defect doesn't localise that carrier, so this isn't counted as a charge state of its own. The carrier is taken as free, which leaves out any weaker binding.

##### Charge −1

VASP printed this energy after each step of the relaxation, in eV, and then these last iterations.

```
   1 F= -.23377958E+04 E0= -.23377958E+04  d E =-.330545E-14
   1 F= -.23388523E+04 E0= -.23388523E+04  d E =-.233885E+04
   2 F= -.23389566E+04 E0= -.23389566E+04  d E =-.233896E+04
   3 F= -.23390111E+04 E0= -.23390111E+04  d E =-.233901E+04
   4 F= -.23390199E+04 E0= -.23390199E+04  d E =-.233902E+04
   5 F= -.23390276E+04 E0= -.23390276E+04  d E =-.233903E+04
   6 F= -.23390300E+04 E0= -.23390300E+04  d E =-.233903E+04
   7 F= -.23390315E+04 E0= -.23390315E+04  d E =-.233903E+04
   1 F= -.23390320E+04 E0= -.23390320E+04  d E =-.137281E-24
   1 F= -.23390310E+04 E0= -.23390310E+04  d E =-.179053E-26
   1 F= -.23390329E+04 E0= -.23390329E+04  d E =-.143925E-24

       N       E                     dE             d eps       ncg     rms          rms(c)
...
DAV:   5    -0.233903601761E+04   -0.64411E-02   -0.10059E-01  1096   0.626E-01    0.456E-01
DAV:   6    -0.233903261003E+04    0.34076E-02   -0.23524E-02  1056   0.441E-01    0.178E-01
DAV:   7    -0.233903305931E+04   -0.44928E-03   -0.13496E-02  1496   0.335E-01    0.156E-01
DAV:   8    -0.233903276425E+04    0.29506E-03   -0.17459E-03   984   0.130E-01    0.119E-01
DAV:   9    -0.233903294402E+04   -0.17977E-03   -0.70944E-03   960   0.172E-01    0.126E-01
DAV:  10    -0.233903288155E+04    0.62475E-04   -0.15372E-03   928   0.882E-02
   1 F= -.23390329E+04 E0= -.23390329E+04  d E =-.143925E-24

  free  energy   TOTEN  =     -2339.03288155 eV
  energy  without entropy=    -2339.03288155  energy(sigma->0) =    -2339.03288155
```

At this charge every ion could keep its nominal one. It started from the perfect crystal's positions, slightly shaken. In 11 steps F fell by 1.24 eV, E0 ended at −2339.0329 eV, and the largest force ended at 0.013 eV/Å. Its electrons are even in number, and this run had no unpaired spins. The relaxation and the second sampling of k took 30 min of wall time on 16 CPU cores.

Its atoms are O 1 to 48, K 49 to 65, Ag 66 to 73, Au 74 to 81 and Pb 82 to 104. These are the relaxed atoms nearest to the defect, and any others that moved far.

| Atom | From the defect (Å) | Offset x, y, z (Å) | Moved (Å) |
|---|---|---|---|
| K57 (the defect's) | 0.00 | 0.00 0.00 0.00 | 0.27 |
| O39 | 2.69 | 2.20 0.08 −1.55 | 0.16 |
| O8 | 2.73 | −2.19 −1.27 1.00 | 0.15 |
| O36 | 2.76 | 1.05 −2.54 −0.13 | 0.23 |
| O17 | 2.77 | −1.06 −1.54 −2.04 | 0.25 |
| Au80 | 3.28 | −2.67 1.60 −1.02 | 0.05 |
| Au79 | 3.33 | 2.70 −0.01 1.94 | 0.06 |
| O34 | 3.46 | −1.45 3.11 −0.46 | 0.09 |
| O31 | 3.48 | 1.47 1.31 2.86 | 0.05 |
| Pb86 | 3.59 | −2.92 −1.84 −0.99 | 0.07 |
| Pb98 | 3.62 | 2.93 −1.89 −0.98 | 0.05 |
| K62 | 3.74 | 0.56 −0.26 −3.68 | 0.17 |
| K51 | 3.78 | −0.56 −3.25 1.86 | 0.21 |
| Au76 | 3.86 | 3.37 1.60 −1.01 | 0.13 |

VASP's levels round the last filled one were these, in eV.

```
 k-point     1 :       0.2300   -0.2300    0.4580
  band No.  band energies     occupation
    448       2.4710      2.00000
    449       2.4984      2.00000
    450       2.5303      2.00000
    451       2.5807      2.00000
    452       2.7589      2.00000
    453       2.8421      2.00000
    454       4.5440      0.00000
    455       4.6982      0.00000
    456       4.7498      0.00000
    457       4.7638      0.00000
    458       4.8247      0.00000
    459       4.8778      0.00000
```

The mean potential at the atoms differs from the perfect cell's so that +0.131 eV is added to each, and the perfect cell's highest filled level, 2.776 eV, is taken away. The shares are from VASP's projections on the atoms.

| Band | Level (eV) | Filling | Atoms spanned | Largest shares |
|---|---|---|---|---|
| 452 | 0.11 | 1.00 | 10.7 | Au76 20%, O10 15%, O39 12% |
| 453 | 0.20 | 1.00 | 17.4 | Au80 12%, O34 11%, Au76 9% |
| 454 | 1.90 | 0.00 | 38.9 | Pb92 6%, Pb104 6%, Pb90 5% |

VASP's potentials at the atoms were these, in eV.

```
       1 -75.5238       2 -75.3995       3 -75.2789       4 -75.1957       5 -75.4342
       6 -75.3131       7 -75.3343       8 -74.7741       9 -75.2385      10 -74.8857
      11 -75.3018      12 -74.8354      13 -74.6530      14 -75.0977      15 -75.0050
      16 -75.3718      17 -74.2622      18 -75.2435      19 -75.1587      20 -75.2553
      21 -75.3221      22 -75.3100      23 -75.2034      24 -75.4242      25 -75.5172
      26 -75.4434      27 -75.2800      28 -75.1497      29 -75.4323      30 -75.2683
      31 -75.3321      32 -75.0431      33 -75.1949      34 -74.8838      35 -75.3305
      36 -74.2632      37 -74.6170      38 -75.1065      39 -74.6717      40 -75.3696
      41 -74.8459      42 -75.2443      43 -75.1658      44 -75.2569      45 -75.3243
      46 -75.3058      47 -75.1942      48 -75.4253      49 -13.4439      50 -13.2724
      51 -13.0367      52 -12.8886      53 -13.1659      54 -12.8574      55 -13.3696
      56 -13.2724      57 -12.7178      58 -13.4232      59 -13.2658      60 -13.2657
      61 -12.8736      62 -12.9855      63 -12.8611      64 -13.3728      65 -13.2734
      66 -80.1924      67 -79.9948      68 -79.6771      69 -80.1534      70 -80.1932
      71 -79.9759      72 -79.7633      73 -80.1595      74 -75.1787      75 -74.8365
      76 -74.6222      77 -75.0533      78 -75.1660      79 -74.8439      80 -74.5340
      81 -75.0494      82 -99.6956      83 -99.8258      84 -99.5547      85 -99.7030
      86 -99.0268      87 -99.6210      88 -99.1582      89 -99.4988      90 -99.8037
      91 -99.6264      92 -99.6404      93 -99.7302      94 -99.8234      95 -99.5549
      96 -99.3354      97 -99.6394      98 -99.0069      99 -99.6372     100 -98.7911
     101 -99.4986     102 -99.8049     103 -99.6231     104 -99.6399
```

The point-charge model gives +0.027 eV for the images. Beyond 4.39 Å the 81 far atoms' potentials differ from the model's by +0.151 V, with a scatter of 0.100 V. So E_corr = 0.027 − (−1)(0.151) = +0.178 eV.

E_defect − E_perfect = −2339.0329 − (−2392.2462) = 53.213 eV.

With the second sampling of k the same atoms gave this.

```
   1 F= -.23388835E+04 E0= -.23388835E+04  d E =-.617001E-11
```

There the difference is −2338.8835 − (−2392.0623) = 53.179 eV. The error bar is √(0.034² + 0.100² + 0.000²), which is rounded to 0.11 eV.

Against the pure elements, with E_F = 0, E_f = 53.213 + (0.178) − (−5.710) + (−55.900) + (−1)(2.382) = 0.82 ± 0.11 eV. It becomes 0.82 − (−2.15) + (−1.63) = 1.34 eV when Ag-rich and 0.82 − (−2.15) + (−1.63) = 1.34 eV when Ag-poor.

##### Its transition levels

Only charge −1 counts as a state of its own, so no level is found.

#### The K-on-Au antisite, on site Au2

##### Charge 0

VASP printed this energy after each step of the relaxation, in eV, and then these last iterations.

```
   1 F= -.23478769E+04 E0= -.23478769E+04  d E =-.557638E-16  mag=     0.0062
   1 F= -.23482187E+04 E0= -.23482187E+04  d E =-.234822E+04  mag=    -0.0001
   2 F= -.23486021E+04 E0= -.23486021E+04  d E =-.234860E+04  mag=     0.0000
   3 F= -.23486224E+04 E0= -.23486224E+04  d E =-.234862E+04  mag=     0.0000
   4 F= -.23486389E+04 E0= -.23486389E+04  d E =-.234864E+04  mag=    -0.0000
   5 F= -.23486493E+04 E0= -.23486493E+04  d E =-.234865E+04  mag=    -0.0000
   6 F= -.23486543E+04 E0= -.23486543E+04  d E =-.234865E+04  mag=    -0.0000
   7 F= -.23486569E+04 E0= -.23486569E+04  d E =-.234866E+04  mag=    -0.0000
   8 F= -.23486573E+04 E0= -.23486573E+04  d E =-.234866E+04  mag=    -0.0000
   9 F= -.23486568E+04 E0= -.23486568E+04  d E =-.234866E+04  mag=     0.0000
  10 F= -.23486580E+04 E0= -.23486580E+04  d E =-.234866E+04  mag=     0.0000
   1 F= -.23486553E+04 E0= -.23486553E+04  d E =-.339816E-21  mag=     0.0000
   1 F= -.23486586E+04 E0= -.23486586E+04  d E =-.499296E-22  mag=    -0.0000

       N       E                     dE             d eps       ncg     rms          rms(c)
...
DAV:  10    -0.234865999001E+04    0.59907E-03   -0.22631E-03  1904   0.116E-01    0.156E-01
DAV:  11    -0.234865942759E+04    0.56242E-03   -0.28180E-03  1600   0.113E-01    0.467E-02
DAV:  12    -0.234865908097E+04    0.34663E-03   -0.16253E-03  2048   0.190E-01    0.795E-02
DAV:  13    -0.234865840282E+04    0.67814E-03   -0.49047E-04  1216   0.326E-01    0.572E-02
DAV:  14    -0.234865849198E+04   -0.89152E-04   -0.38217E-03  2048   0.210E-01    0.379E-02
DAV:  15    -0.234865858792E+04   -0.95941E-04   -0.13018E-03  1584   0.900E-02
   1 F= -.23486586E+04 E0= -.23486586E+04  d E =-.499296E-22  mag=    -0.0000

  free  energy   TOTEN  =     -2348.65858792 eV
  energy  without entropy=    -2348.65858792  energy(sigma->0) =    -2348.65858792
```

It has 2 holes more than the nominal charges would give. It started from PET-MAD's structure, with the bonds round one or two ions bent to hold the extra charge, slightly shaken. In 13 steps F fell by 0.78 eV, E0 ended at −2348.6586 eV, and the largest force ended at 0.024 eV/Å. The cell's moment is 0.00 μB. The relaxation and the second sampling of k took 37 min of wall time on 16 CPU cores.

Its atoms are O 1 to 48, K 49 to 65, Ag 66 to 73, Au 74 to 80 and Pb 81 to 104. These are the relaxed atoms nearest to the defect, and any others that moved far or hold much spin, with the moments that VASP found in their spheres.

| Atom | From the defect (Å) | Offset x, y, z (Å) | Moved (Å) | Moment (μB) |
|---|---|---|---|---|
| K57 (the defect's) | 0.00 | 0.00 0.00 0.00 | 1.11 | 0.00 |
| O8 | 2.49 | 1.94 −0.43 −1.49 | 0.23 | 0.00 |
| O7 | 2.50 | −0.81 2.27 0.69 | 0.24 | 0.00 |
| O12 | 2.91 | −1.08 −1.49 −2.26 | 0.13 | 0.00 |
| Ag67 | 2.97 | −0.10 −0.69 2.89 | 0.44 | 0.00 |
| O9 | 3.10 | −1.21 −2.16 1.86 | 0.07 | 0.00 |
| K52 | 3.20 | 0.29 −3.12 −0.64 | 0.59 | 0.00 |
| Pb96 | 3.37 | −2.20 0.58 −2.49 | 0.12 | 0.00 |
| O4 | 3.42 | 1.10 0.99 3.08 | 0.11 | 0.00 |
| Pb97 | 3.50 | −2.76 1.35 1.69 | 0.12 | 0.00 |
| Pb86 | 3.54 | 0.92 −1.04 −3.25 | 0.08 | 0.00 |
| K60 | 3.79 | −2.73 −2.60 −0.40 | 0.04 | 0.00 |
| Pb95 | 3.79 | 0.19 2.88 2.46 | 0.09 | 0.00 |
| Pb85 | 3.82 | 3.18 1.24 1.71 | 0.06 | 0.00 |

VASP's levels round the last filled one were these, in eV. The second spin's were the same.

```
 spin component 1
 k-point     1 :       0.2300   -0.2300    0.4580
  band No.  band energies     occupation
    449       2.4676      1.00000
    450       2.4877      1.00000
    451       2.5383      1.00000
    452       2.5561      1.00000
    453       2.6530      1.00000
    454       2.6813      1.00000
    455       4.7801      0.00000
    456       4.8400      0.00000
    457       4.8929      0.00000
    458       4.9458      0.00000
    459       4.9902      0.00000
    460       5.0173      0.00000
```

The mean potential at the atoms differs from the perfect cell's so that +0.061 eV is added to each, and the perfect cell's highest filled level, 2.776 eV, is taken away. The shares are from VASP's projections on the atoms.

| Band | Level (eV) | Filling | Atoms spanned | Largest shares |
|---|---|---|---|---|
| 454 | −0.03 | 1.00 | 42 | Ag71 6%, Au77 5%, Ag66 5% |
| 455 | 2.07 | 0.00 | 62.8 | Pb101 4%, Pb104 4%, Pb92 3% |

E_defect − E_perfect = −2348.6586 − (−2392.2462) = 43.588 eV.

With the second sampling of k the same atoms gave this.

```
   1 F= -.23484614E+04 E0= -.23484614E+04  d E =-.156713E-25  mag=     0.0003
```

There the difference is −2348.4614 − (−2392.0623) = 43.601 eV. The error bar is √(0.013² + 0.001²), which is rounded to 0.02 eV.

Against the pure elements, with E_F = 0, E_f = 43.588 − (−5.710) + (−50.383) = −1.09 ± 0.02 eV. It becomes −1.09 − (−2.15) + (−0.07) = 0.99 eV when Ag-rich and −1.09 − (−2.15) + (0.03) = 1.09 eV when Ag-poor.

Another start, started with one Pb oxidised by two, ended at nearly the same energy, in 12 min of wall time on 16 CPU cores.

```
1 F= -.23486572E+04 E0= -.23486572E+04  d E =-.167215E-22
```

##### Charge −1

VASP printed this energy after each step of the relaxation, in eV, and then these last iterations.

```
   1 F= -.23402060E+04 E0= -.23402038E+04  d E =-.439575E-02  mag=     0.9264
   1 F= -.23432033E+04 E0= -.23432015E+04  d E =-.234320E+04  mag=     0.9214
   2 F= -.23435680E+04 E0= -.23435667E+04  d E =-.234357E+04  mag=     0.9198
   3 F= -.23436981E+04 E0= -.23436974E+04  d E =-.234370E+04  mag=     0.9589
   4 F= -.23437573E+04 E0= -.23437567E+04  d E =-.234376E+04  mag=     0.9915
   5 F= -.23438194E+04 E0= -.23438190E+04  d E =-.234382E+04  mag=     0.9992
   6 F= -.23438381E+04 E0= -.23438381E+04  d E =-.234384E+04  mag=     1.0035
   7 F= -.23439607E+04 E0= -.23439607E+04  d E =-.234396E+04  mag=     0.9968
   8 F= -.23440190E+04 E0= -.23440190E+04  d E =-.234402E+04  mag=     0.9996
   9 F= -.23440482E+04 E0= -.23440482E+04  d E =-.234405E+04  mag=     1.0021
  10 F= -.23440609E+04 E0= -.23440609E+04  d E =-.234406E+04  mag=     1.0004
  11 F= -.23440717E+04 E0= -.23440717E+04  d E =-.234407E+04  mag=     1.0003
  12 F= -.23440927E+04 E0= -.23440927E+04  d E =-.234409E+04  mag=     0.9994
  13 F= -.23441058E+04 E0= -.23441058E+04  d E =-.234411E+04  mag=     1.0011
  14 F= -.23441252E+04 E0= -.23441252E+04  d E =-.234413E+04  mag=     0.9997
  15 F= -.23441482E+04 E0= -.23441482E+04  d E =-.234415E+04  mag=     1.0002
  16 F= -.23441584E+04 E0= -.23441584E+04  d E =-.234416E+04  mag=     1.0011
  17 F= -.23441661E+04 E0= -.23441661E+04  d E =-.234417E+04  mag=     0.9997
  18 F= -.23441714E+04 E0= -.23441714E+04  d E =-.234417E+04  mag=     1.0000
  19 F= -.23441746E+04 E0= -.23441746E+04  d E =-.234417E+04  mag=     0.9991
  20 F= -.23441764E+04 E0= -.23441764E+04  d E =-.234418E+04  mag=     0.9994
   1 F= -.23441781E+04 E0= -.23441781E+04  d E =-.562119E-16  mag=     1.0000

       N       E                     dE             d eps       ncg     rms          rms(c)
...
DAV:   4    -0.234417990109E+04   -0.67613E-02   -0.21309E-01  2680   0.106E+00    0.578E-01
DAV:   5    -0.234417861559E+04    0.12855E-02   -0.35811E-02  2592   0.462E-01    0.349E-01
DAV:   6    -0.234417879847E+04   -0.18288E-03   -0.12443E-02  2112   0.233E-01    0.192E-01
DAV:   7    -0.234417837873E+04    0.41974E-03   -0.19528E-03  1840   0.141E-01    0.118E-01
DAV:   8    -0.234417810863E+04    0.27010E-03   -0.14445E-03  1728   0.155E-01    0.494E-02
DAV:   9    -0.234417809800E+04    0.10630E-04   -0.14291E-03  1680   0.903E-02
   1 F= -.23441781E+04 E0= -.23441781E+04  d E =-.562119E-16  mag=     1.0000

  free  energy   TOTEN  =     -2344.17809800 eV
  energy  without entropy=    -2344.17809800  energy(sigma->0) =    -2344.17809800
```

It has 1 hole more than the nominal charges would give. It started from the perfect crystal's positions, with the bonds round one or two ions bent to hold the extra charge, slightly shaken. In 22 steps F fell by 3.97 eV, E0 ended at −2344.1781 eV, and the largest force ended at 0.034 eV/Å. The cell's moment is 1.00 μB. The relaxation and the second sampling of k took 112 min of wall time on 16 CPU cores.

Its atoms are O 1 to 48, K 49 to 65, Ag 66 to 73, Au 74 to 80 and Pb 81 to 104. These are the relaxed atoms nearest to the defect, and any others that moved far or hold much spin, with the moments that VASP found in their spheres.

| Atom | From the defect (Å) | Offset x, y, z (Å) | Moved (Å) | Moment (μB) |
|---|---|---|---|---|
| K57 (the defect's) | 0.00 | 0.00 0.00 0.00 | 1.12 | 0.00 |
| O8 | 2.49 | 1.95 −0.47 −1.48 | 0.22 | 0.00 |
| O7 | 2.50 | −0.78 2.27 0.71 | 0.23 | 0.00 |
| O12 | 2.88 | −1.07 −1.49 −2.23 | 0.15 | 0.00 |
| Ag67 | 2.98 | −0.08 −0.68 2.91 | 0.45 | 0.00 |
| O9 | 3.08 | −1.18 −2.15 1.86 | 0.08 | 0.00 |
| K52 | 3.19 | 0.31 −3.11 −0.63 | 0.59 | 0.00 |
| Pb96 | 3.36 | −2.17 0.55 −2.50 | 0.14 | 0.00 |
| O4 | 3.45 | 1.13 1.00 3.10 | 0.11 | 0.00 |
| Pb97 | 3.49 | −2.73 1.35 1.70 | 0.12 | 0.00 |
| Pb86 | 3.54 | 0.92 −1.07 −3.25 | 0.08 | 0.00 |
| K60 | 3.79 | −2.71 −2.62 −0.41 | 0.03 | 0.00 |
| Pb95 | 3.81 | 0.22 2.89 2.47 | 0.07 | 0.00 |
| Pb85 | 3.86 | 3.22 1.25 1.73 | 0.07 | 0.00 |
| O38 | 8.04 | 3.14 2.63 −6.92 | 0.26 | 0.11 |
| O18 | 8.15 | −0.09 1.50 −8.01 | 0.14 | 0.10 |
| O16 | 8.96 | 3.07 0.03 −8.41 | 0.19 | 0.12 |
| Pb101 | 9.41 | 2.01 2.06 −8.95 | 0.01 | 0.20 |
| O45 | 10.41 | 0.94 4.08 −9.53 | 0.19 | 0.13 |
| O23 | 11.04 | 4.11 2.60 −9.91 | 0.13 | 0.10 |
| O19 | 11.12 | 0.95 1.47 −10.98 | 0.18 | 0.10 |

VASP's levels round the last filled one were these, in eV.

```
 spin component 1
 k-point     1 :       0.2300   -0.2300    0.4580
  band No.  band energies     occupation
    450       2.5172      1.00000
    451       2.5783      1.00000
    452       2.6338      1.00000
    453       2.8696      1.00000
    454       2.9349      1.00000
    455       3.9893      1.00000
    456       4.6417      0.00000
    457       4.7609      0.00000
    458       4.8426      0.00000
    459       4.8715      0.00000
    460       4.9307      0.00000
    461       4.9585      0.00000
 spin component 2
 k-point     1 :       0.2300   -0.2300    0.4580
  band No.  band energies     occupation
    449       2.5284      1.00000
    450       2.5923      1.00000
    451       2.6033      1.00000
    452       2.6731      1.00000
    453       2.9325      1.00000
    454       2.9909      1.00000
    455       4.5033      0.00000
    456       4.6445      0.00000
    457       4.7619      0.00000
    458       4.8451      0.00000
    459       4.8746      0.00000
    460       4.9334      0.00000
```

The mean potential at the atoms differs from the perfect cell's so that +0.045 eV is added to each, and the perfect cell's highest filled level, 2.776 eV, is taken away. The shares are from VASP's projections on the atoms.

| Spin | Band | Level (eV) | Filling | Atoms spanned | Largest shares |
|---|---|---|---|---|---|
| up | 453 | 0.14 | 1.00 | 14.4 | Au76 12%, Au80 11%, O16 10% |
| up | 454 | 0.20 | 1.00 | 18 | Au80 11%, Au76 11%, O45 8% |
| up | 455 | 1.26 | 1.00 | 7.5 | Pb101 27%, O45 11%, O16 11% |
| up | 456 | 1.91 | 0.00 | 36.7 | Pb83 6%, Pb81 5%, Pb93 5% |
| down | 453 | 0.20 | 1.00 | 14.8 | Au76 11%, Au80 11%, O16 10% |
| down | 454 | 0.26 | 1.00 | 17.4 | Au80 10%, Au76 10%, O45 9% |
| down | 455 | 1.77 | 0.00 | 8.3 | Pb101 26%, O45 10%, O16 10% |
| down | 456 | 1.91 | 0.00 | 36.9 | Pb83 6%, Pb81 5%, Pb97 5% |

VASP's potentials at the atoms were these, in eV.

```
       1 -75.3312       2 -75.4162       3 -75.0405       4 -75.1395       5 -75.1631
       6 -75.4300       7 -74.4690       8 -74.5345       9 -75.2532      10 -75.2410
      11 -75.3816      12 -75.1472      13 -75.1023      14 -74.6635      15 -75.3654
      16 -74.6893      17 -75.0436      18 -74.5354      19 -74.4472      20 -75.0063
      21 -74.8460      22 -75.1244      23 -74.5414      24 -75.2167      25 -75.3667
      26 -75.5010      27 -75.0373      28 -75.1369      29 -75.1820      30 -75.3007
      31 -75.5096      32 -75.3847      33 -75.1435      34 -75.3199      35 -75.3734
      36 -75.1037      37 -74.9496      38 -74.4578      39 -75.1981      40 -74.8642
      41 -75.3486      42 -74.7715      43 -74.6759      44 -74.9816      45 -74.6778
      46 -75.1015      47 -74.7571      48 -75.2048      49 -13.3702      50 -13.1900
      51 -13.2223      52 -13.5522      53 -13.0144      54 -12.9234      55 -12.9049
      56 -12.9199      57 -13.3921      58 -13.2745      59 -13.1385      60 -13.4901
      61 -13.2342      62 -12.7264      63 -12.8731      64 -12.8106      65 -12.9181
      66 -80.0085      67 -80.1656      68 -79.7294      69 -79.8126      70 -80.0087
      71 -80.0400      72 -79.7635      73 -79.7904      74 -75.2207      75 -75.0713
      76 -74.6263      77 -75.1152      78 -75.1114      79 -74.9700      80 -74.6351
      81 -99.7715      82 -99.6173      83 -99.6179      84 -99.4005      85 -99.8305
      86 -99.4172      87 -99.0830      88 -99.6625      89 -99.0081      90 -99.5568
      91 -99.0802      92 -99.4053      93 -99.8319      94 -99.6030      95 -99.5084
      96 -99.7484      97 -99.6257      98 -99.4232      99 -99.0930     100 -99.4517
     101 -98.6875     102 -99.5512     103 -99.0866     104 -99.4244
```

The point-charge model gives +0.027 eV for the images. Beyond 4.39 Å the 84 far atoms' potentials differ from the model's by −0.055 V, with a scatter of 0.370 V. So E_corr = 0.027 − (−1)(−0.055) = −0.028 eV.

E_defect − E_perfect = −2344.1781 − (−2392.2462) = 48.068 eV.

With the second sampling of k the same atoms gave this.

```
   1 F= -.23439699E+04 E0= -.23439699E+04  d E =-.330762E-20  mag=     0.9998
```

There the difference is −2343.9699 − (−2392.0623) = 48.092 eV. The error bar is √(0.024² + 0.370² + 0.002²), which is rounded to 0.37 eV.

Against the pure elements, with E_F = 0, E_f = 48.068 + (−0.028) − (−5.710) + (−50.383) + (−1)(2.382) = 0.98 ± 0.37 eV. It becomes 0.98 − (−2.15) + (−0.07) = 3.06 eV when Ag-rich and 0.98 − (−2.15) + (0.03) = 3.16 eV when Ag-poor.

##### Charge −1, another start, from the atoms of charge −2

VASP printed this energy after each step of the relaxation, in eV, and then these last iterations.

```
   1 F= -.23437183E+04 E0= -.23437183E+04  d E =-.178299E-11  mag=     0.9987
   1 F= -.23440426E+04 E0= -.23440426E+04  d E =-.234404E+04  mag=     1.0000
   2 F= -.23441041E+04 E0= -.23441041E+04  d E =-.234410E+04  mag=     1.0000
   3 F= -.23441336E+04 E0= -.23441336E+04  d E =-.234413E+04  mag=     1.0000
   4 F= -.23441435E+04 E0= -.23441435E+04  d E =-.234414E+04  mag=     1.0000
   5 F= -.23441502E+04 E0= -.23441502E+04  d E =-.234415E+04  mag=     1.0000
   6 F= -.23441533E+04 E0= -.23441533E+04  d E =-.234415E+04  mag=     1.0000
   7 F= -.23441545E+04 E0= -.23441545E+04  d E =-.234415E+04  mag=     1.0000
   1 F= -.23441558E+04 E0= -.23441558E+04  d E =-.351685E-11  mag=     1.0000

       N       E                     dE             d eps       ncg     rms          rms(c)
...
DAV:   4    -0.234415739682E+04    0.14408E-02   -0.59280E-02  2776   0.699E-01    0.336E-01
DAV:   5    -0.234415677136E+04    0.62546E-03   -0.17304E-02  2576   0.326E-01    0.174E-01
DAV:   6    -0.234415653673E+04    0.23463E-03   -0.40662E-03  1928   0.166E-01    0.969E-02
DAV:   7    -0.234415625852E+04    0.27821E-03   -0.84541E-04  1432   0.111E-01    0.604E-02
DAV:   8    -0.234415594118E+04    0.31734E-03   -0.30015E-04  1096   0.140E-01    0.260E-02
DAV:   9    -0.234415581812E+04    0.12305E-03   -0.97447E-04  1432   0.124E-01
   1 F= -.23441558E+04 E0= -.23441558E+04  d E =-.351685E-11  mag=     1.0000

  free  energy   TOTEN  =     -2344.15581812 eV
  energy  without entropy=    -2344.15581812  energy(sigma->0) =    -2344.15581812
```

It has 1 hole more than the nominal charges would give. It started from an earlier relaxed structure of charge −2, whose atoms had ended in other places. In 9 steps F fell by 0.44 eV, E0 ended at −2344.1558 eV, and the largest force ended at 0.036 eV/Å. The cell's moment is 1.00 μB. The relaxation and the second sampling of k took 27 min of wall time on 16 CPU cores.

Its atoms are O 1 to 48, K 49 to 65, Ag 66 to 73, Au 74 to 80 and Pb 81 to 104. These are the relaxed atoms nearest to the defect, and any others that moved far or hold much spin, with the moments that VASP found in their spheres.

| Atom | From the defect (Å) | Offset x, y, z (Å) | Moved (Å) | Moment (μB) |
|---|---|---|---|---|
| K57 (the defect's) | 0.00 | 0.00 0.00 0.00 | 1.04 | 0.00 |
| O8 | 2.48 | 1.89 −0.49 −1.53 | 0.30 | 0.00 |
| O7 | 2.51 | −0.94 2.23 0.69 | 0.24 | 0.00 |
| O12 | 2.71 | −1.08 −1.38 −2.06 | 0.38 | 0.00 |
| Ag67 | 2.97 | −0.25 −0.72 2.88 | 0.44 | 0.00 |
| O9 | 3.19 | −1.34 −2.22 1.85 | 0.06 | 0.00 |
| K52 | 3.28 | 0.16 −3.21 −0.67 | 0.66 | 0.00 |
| O4 | 3.35 | 0.96 0.95 3.07 | 0.14 | 0.00 |
| Pb96 | 3.47 | −2.29 0.45 −2.57 | 0.22 | 0.00 |
| Pb86 | 3.53 | 0.76 −1.13 −3.25 | 0.11 | 0.00 |
| Pb97 | 3.56 | −2.86 1.31 1.66 | 0.09 | 0.00 |
| Pb85 | 3.72 | 3.09 1.21 1.69 | 0.03 | 0.00 |
| Pb95 | 3.76 | 0.07 2.85 2.45 | 0.09 | 0.00 |
| K60 | 3.91 | −2.84 −2.65 −0.50 | 0.08 | 0.00 |
| O41 | 5.33 | −3.16 −0.84 −4.21 | 0.30 | 0.00 |
| Pb88 | 5.57 | −2.12 −3.01 −4.18 | 0.40 | 0.00 |
| O39 | 7.19 | 5.95 0.72 −3.97 | 0.31 | 0.00 |
| O38 | 7.82 | 3.66 2.99 −6.24 | 1.26 | 0.05 |
| O18 | 8.17 | −0.24 1.50 −8.02 | 0.14 | 0.11 |
| O16 | 8.86 | 2.88 0.19 −8.37 | 0.15 | 0.16 |
| Pb101 | 9.35 | 1.84 2.19 −8.91 | 0.16 | 0.17 |
| O45 | 10.48 | 0.81 4.13 −9.59 | 0.25 | 0.18 |
| O23 | 10.92 | 3.91 2.61 −9.86 | 0.10 | 0.11 |

VASP's levels round the last filled one were these, in eV.

```
 spin component 1
 k-point     1 :       0.2300   -0.2300    0.4580
  band No.  band energies     occupation
    450       2.4828      1.00000
    451       2.5806      1.00000
    452       2.6467      1.00000
    453       2.7245      1.00000
    454       2.8469      1.00000
    455       3.2772      1.00000
    456       4.6432      0.00000
    457       4.7997      0.00000
    458       4.8545      0.00000
    459       4.8718      0.00000
    460       4.9154      0.00000
    461       5.0081      0.00000
 spin component 2
 k-point     1 :       0.2300   -0.2300    0.4580
  band No.  band energies     occupation
    449       2.4753      1.00000
    450       2.4976      1.00000
    451       2.6265      1.00000
    452       2.6784      1.00000
    453       2.7584      1.00000
    454       2.8763      1.00000
    455       3.9030      0.00000
    456       4.6443      0.00000
    457       4.8007      0.00000
    458       4.8566      0.00000
    459       4.8736      0.00000
    460       4.9162      0.00000
```

The mean potential at the atoms differs from the perfect cell's so that +0.051 eV is added to each, and the perfect cell's highest filled level, 2.776 eV, is taken away. The shares are from VASP's projections on the atoms.

| Spin | Band | Level (eV) | Filling | Atoms spanned | Largest shares |
|---|---|---|---|---|---|
| up | 454 | 0.12 | 1.00 | 25.1 | Au75 8%, O38 8%, Ag68 8% |
| up | 455 | 0.55 | 1.00 | 9.3 | Pb101 22%, O45 13%, O16 12% |
| up | 456 | 1.92 | 0.00 | 40.7 | Pb92 6%, Pb104 5%, Pb94 4% |
| down | 454 | 0.15 | 1.00 | 24.3 | O38 9%, Au75 8%, Ag68 7% |
| down | 455 | 1.18 | 0.00 | 7.7 | Pb101 24%, O45 16%, O16 14% |
| down | 456 | 1.92 | 0.00 | 40.8 | Pb92 6%, Pb104 5%, Pb94 4% |

VASP's potentials at the atoms were these, in eV.

```
       1 -75.3897       2 -75.3479       3 -75.1556       4 -75.0504       5 -75.2965
       6 -75.3581       7 -74.3983       8 -74.2696       9 -75.2168      10 -75.0470
      11 -75.3084      12 -74.5878      13 -74.8953      14 -74.8844      15 -75.1845
      16 -75.0776      17 -74.8295      18 -74.7710      19 -74.7477      20 -75.1092
      21 -75.0553      22 -75.2155      23 -74.7912      24 -75.3223      25 -75.4433
      26 -75.4285      27 -75.1282      28 -75.0484      29 -75.2812      30 -75.2069
      31 -75.4067      32 -75.0809      33 -75.0874      34 -75.1501      35 -75.3079
      36 -74.9122      37 -74.7206      38 -74.6008      39 -74.9972      40 -75.1163
      41 -74.9571      42 -74.9686      43 -74.8949      44 -75.0960      45 -74.9966
      46 -75.1825      47 -74.9465      48 -75.2917      49 -13.4128      50 -13.2078
      51 -13.0777      52 -13.3214      53 -13.0068      54 -13.0720      55 -13.1872
      56 -13.0257      57 -13.0097      58 -13.2768      59 -13.1511      60 -13.3179
      61 -13.0839      62 -12.6727      63 -12.9383      64 -13.0405      65 -13.0446
      66 -80.0991      67 -80.1116      68 -79.7704      69 -79.9676      70 -80.1064
      71 -79.9488      72 -79.7655      73 -79.9399      74 -75.2280      75 -74.8477
      76 -74.8827      77 -75.1178      78 -74.9466      79 -74.8274      80 -74.8719
      81 -99.7007      82 -99.7273      83 -99.5498      84 -99.1536      85 -99.7578
      86 -99.1708      87 -99.2495      88 -99.2249      89 -99.2110      90 -99.6850
      91 -99.2989      92 -99.5144      93 -99.7525      94 -99.7030      95 -99.4380
      96 -99.3173      97 -99.5414      98 -99.1980      99 -99.3159     100 -99.2396
     101 -99.0848     102 -99.6537     103 -99.2848     104 -99.5232
```

The point-charge model gives +0.027 eV for the images. Beyond 4.39 Å the 84 far atoms' potentials differ from the model's by −0.012 V, with a scatter of 0.260 V. So E_corr = 0.027 − (−1)(−0.012) = +0.016 eV.

E_defect − E_perfect = −2344.1558 − (−2392.2462) = 48.090 eV.

With the second sampling of k the same atoms gave this.

```
   1 F= -.23439870E+04 E0= -.23439870E+04  d E =-.945282E-24  mag=     0.9999
```

There the difference is −2343.9869 − (−2392.0623) = 48.075 eV. The error bar is √(0.015² + 0.260² + 0.001²), which is rounded to 0.26 eV.

Against the pure elements, with E_F = 0, E_f = 48.090 + (0.016) − (−5.710) + (−50.383) + (−1)(2.382) = 1.05 ± 0.26 eV. It becomes 1.05 − (−2.15) + (−0.07) = 3.13 eV when Ag-rich and 1.05 − (−2.15) + (0.03) = 3.22 eV when Ag-poor. The first start shown for this charge has a formation energy lower by 0.066 eV, and that one counts.

##### Charge −2, from the atoms of charge −1

VASP printed this energy after each step of the relaxation, in eV, and then these last iterations.

```
   1 F= -.23395862E+04 E0= -.23395835E+04  d E =-.555632E-02
   1 F= -.23398760E+04 E0= -.23398758E+04  d E =-.233988E+04
   2 F= -.23396816E+04 E0= -.23396816E+04  d E =-.233968E+04
   3 F= -.23400243E+04 E0= -.23400243E+04  d E =-.234002E+04
   4 F= -.23400463E+04 E0= -.23400463E+04  d E =-.234005E+04
   5 F= -.23400550E+04 E0= -.23400550E+04  d E =-.234006E+04
   6 F= -.23400678E+04 E0= -.23400678E+04  d E =-.234007E+04
   7 F= -.23401268E+04 E0= -.23401268E+04  d E =-.234013E+04
   8 F= -.23401716E+04 E0= -.23401716E+04  d E =-.234017E+04
   9 F= -.23402437E+04 E0= -.23402437E+04  d E =-.234024E+04
  10 F= -.23403250E+04 E0= -.23403250E+04  d E =-.234033E+04
  11 F= -.23402763E+04 E0= -.23402763E+04  d E =-.234028E+04
  12 F= -.23404364E+04 E0= -.23404364E+04  d E =-.234044E+04
  13 F= -.23404819E+04 E0= -.23404819E+04  d E =-.234048E+04
  14 F= -.23405012E+04 E0= -.23405012E+04  d E =-.234050E+04
  15 F= -.23405110E+04 E0= -.23405110E+04  d E =-.234051E+04
  16 F= -.23405183E+04 E0= -.23405183E+04  d E =-.234052E+04
  17 F= -.23405218E+04 E0= -.23405218E+04  d E =-.234052E+04
  18 F= -.23405238E+04 E0= -.23405238E+04  d E =-.234052E+04
   1 F= -.23405250E+04 E0= -.23405250E+04  d E =-.250847E-26

       N       E                     dE             d eps       ncg     rms          rms(c)
...
DAV:   7    -0.234052571246E+04   -0.15194E-03   -0.17290E-02  1248   0.349E-01    0.243E-01
DAV:   8    -0.234052552009E+04    0.19237E-03   -0.30691E-03  1216   0.171E-01    0.191E-01
DAV:   9    -0.234052519952E+04    0.32057E-03   -0.10884E-02  1048   0.245E-01    0.128E-01
DAV:  10    -0.234052529880E+04   -0.99280E-04   -0.27536E-03   920   0.103E-01    0.138E-01
DAV:  11    -0.234052505097E+04    0.24783E-03   -0.14652E-03   800   0.742E-02    0.559E-02
DAV:  12    -0.234052500198E+04    0.48983E-04   -0.38556E-04   552   0.455E-02
   1 F= -.23405250E+04 E0= -.23405250E+04  d E =-.250847E-26

  free  energy   TOTEN  =     -2340.52500198 eV
  energy  without entropy=    -2340.52500198  energy(sigma->0) =    -2340.52500198
```

At this charge every ion could keep its nominal one. It started from an earlier relaxed structure of charge −1, whose atoms had ended in other places. In 20 steps F fell by 0.94 eV, E0 ended at −2340.5250 eV, and the largest force ended at 0.037 eV/Å. Its electrons are even in number, and this run had no unpaired spins. The relaxation and the second sampling of k took 28 min of wall time on 16 CPU cores.

Its atoms are O 1 to 48, K 49 to 65, Ag 66 to 73, Au 74 to 80 and Pb 81 to 104. These are the relaxed atoms nearest to the defect, and any others that moved far.

| Atom | From the defect (Å) | Offset x, y, z (Å) | Moved (Å) |
|---|---|---|---|
| K57 (the defect's) | 0.00 | 0.00 0.00 0.00 | 0.99 |
| O8 | 2.47 | 1.86 −0.52 −1.54 | 0.33 |
| O7 | 2.51 | −1.00 2.20 0.68 | 0.25 |
| O12 | 2.65 | −1.09 −1.34 −2.01 | 0.49 |
| Ag67 | 2.97 | −0.32 −0.74 2.86 | 0.44 |
| O9 | 3.23 | −1.41 −2.25 1.84 | 0.06 |
| K52 | 3.31 | 0.09 −3.23 −0.69 | 0.65 |
| O4 | 3.32 | 0.90 0.93 3.05 | 0.14 |
| Pb96 | 3.50 | −2.31 0.44 −2.60 | 0.22 |
| Pb86 | 3.54 | 0.73 −1.16 −3.26 | 0.11 |
| Pb97 | 3.59 | −2.92 1.27 1.65 | 0.09 |
| Pb85 | 3.67 | 3.04 1.18 1.66 | 0.04 |
| Pb95 | 3.73 | 0.01 2.83 2.43 | 0.09 |
| K60 | 3.97 | −2.89 −2.66 −0.54 | 0.10 |
| O41 | 5.34 | −3.21 −0.88 −4.18 | 0.31 |
| Pb88 | 5.60 | −2.13 −3.09 −4.16 | 0.45 |
| K53 | 6.49 | −1.78 0.12 −6.24 | 0.36 |
| O39 | 7.16 | 5.91 0.68 −3.97 | 0.32 |
| Ag72 | 7.41 | 1.80 3.84 −6.07 | 0.30 |
| O38 | 7.77 | 3.72 3.00 −6.13 | 1.43 |
| O45 | 10.56 | 0.51 4.19 −9.68 | 0.50 |

VASP's levels round the last filled one were these, in eV.

```
 k-point     1 :       0.2300   -0.2300    0.4580
  band No.  band energies     occupation
    450       2.6604      2.00000
    451       2.6885      2.00000
    452       2.8290      2.00000
    453       3.0113      2.00000
    454       3.1361      2.00000
    455       3.4702      2.00000
    456       4.4828      0.00000
    457       4.6254      0.00000
    458       4.7077      0.00000
    459       4.7440      0.00000
    460       4.7829      0.00000
    461       4.9360      0.00000
```

The mean potential at the atoms differs from the perfect cell's so that +0.035 eV is added to each, and the perfect cell's highest filled level, 2.776 eV, is taken away. The shares are from VASP's projections on the atoms.

| Band | Level (eV) | Filling | Atoms spanned | Largest shares |
|---|---|---|---|---|
| 453 | 0.27 | 1.00 | 21.8 | O38 11%, O21 8%, Au76 7% |
| 454 | 0.39 | 1.00 | 9.1 | O45 23%, Au80 18%, O40 10% |
| 455 | 0.73 | 1.00 | 10.1 | O45 16%, Pb101 16%, O16 14% |
| 456 | 1.74 | 0.00 | 36.9 | Pb83 6%, Pb81 5%, Pb93 5% |
| 457 | 1.88 | 0.00 | 13.8 | Pb83 21%, O9 8%, O28 7% |

VASP's potentials at the atoms were these, in eV.

```
       1 -75.5215       2 -75.5726       3 -75.2381       4 -75.2638       5 -75.3762
       6 -75.5827       7 -74.6328       8 -74.3105       9 -75.4484      10 -75.0155
      11 -75.5400      12 -74.5638      13 -74.8705      14 -74.5055      15 -75.2104
      16 -74.3920      17 -74.8556      18 -74.1380      19 -74.3816      20 -75.1895
      21 -74.8101      22 -75.3268      23 -74.1515      24 -75.4436      25 -75.5855
      26 -75.6491      27 -75.1986      28 -75.2673      29 -75.3559      30 -75.4201
      31 -75.6410      32 -75.1066      33 -75.3138      34 -75.1078      35 -75.5301
      36 -74.8962      37 -74.6811      38 -74.3477      39 -74.9908      40 -74.7582
      41 -74.9270      42 -74.6317      43 -74.5421      44 -75.1656      45 -74.1420
      46 -75.2937      47 -74.6394      48 -75.4002      49 -13.6003      50 -13.4051
      51 -13.2005      52 -13.4528      53 -12.8318      54 -12.9695      55 -12.9829
      56 -12.9607      57 -13.1012      58 -13.4704      59 -13.3406      60 -13.4461
      61 -13.1928      62 -12.5365      63 -12.8293      64 -12.8420      65 -12.9111
      66 -80.2063      67 -80.3451      68 -79.6327      69 -79.9023      70 -80.2027
      71 -80.1792      72 -79.5259      73 -79.8483      74 -75.4306      75 -74.8468
      76 -74.5681      77 -75.3153      78 -75.1022      79 -74.8376      80 -74.5147
      81 -99.9393      82 -99.8655      83 -99.7905      84 -99.1706      85 -99.9985
      86 -99.2066      87 -98.9725      88 -99.0862      89 -98.9091      90 -99.7985
      91 -98.9568      92 -99.6249      93 -99.9928      94 -99.8319      95 -99.6783
      96 -99.3175      97 -99.7805      98 -99.1964      99 -98.9097     100 -99.2589
     101 -98.5585     102 -99.7583     103 -98.8762     104 -99.6406
```

The point-charge model gives +0.109 eV for the images. Beyond 4.39 Å the 84 far atoms' potentials differ from the model's by −0.136 V, with a scatter of 0.584 V. So E_corr = 0.109 − (−2)(−0.136) = −0.163 eV.

E_defect − E_perfect = −2340.5250 − (−2392.2462) = 51.721 eV.

With the second sampling of k the same atoms gave this.

```
   1 F= -.23403581E+04 E0= -.23403581E+04  d E =-.434716E-11
```

There the difference is −2340.3581 − (−2392.0623) = 51.704 eV. The error bar is √(0.017² + 1.167² + 0.001²), which is rounded to 1.17 eV.

Against the pure elements, with E_F = 0, E_f = 51.721 + (−0.163) − (−5.710) + (−50.383) + (−2)(2.382) = 2.12 ± 1.17 eV. It becomes 2.12 − (−2.15) + (−0.07) = 4.20 eV when Ag-rich and 2.12 − (−2.15) + (0.03) = 4.29 eV when Ag-poor.

Another start ended at nearly the same energy, in 92 min of wall time on 16 CPU cores.

```
1 F= -.23405243E+04 E0= -.23405243E+04  d E =-.574891E-26
```

##### Its transition levels

Its lowest states cross where E_F = (2.12 − (−1.09))/2 = 1.60 eV, from 0 to −2.

#### The Ag vacancy, on site Ag3

##### Charge +1, started with one Pb oxidised by two

VASP printed this energy after each step of the relaxation, in eV, and then these last iterations.

```
   1 F= -.23687586E+04 E0= -.23687584E+04  d E =-.399362E-03
   1 F= -.23710722E+04 E0= -.23710722E+04  d E =-.237107E+04
   2 F= -.23714774E+04 E0= -.23714774E+04  d E =-.237148E+04
   3 F= -.23717426E+04 E0= -.23717426E+04  d E =-.237174E+04
   4 F= -.23717793E+04 E0= -.23717793E+04  d E =-.237178E+04
   5 F= -.23718107E+04 E0= -.23718107E+04  d E =-.237181E+04
   6 F= -.23718242E+04 E0= -.23718242E+04  d E =-.237182E+04
   7 F= -.23718348E+04 E0= -.23718348E+04  d E =-.237183E+04
   8 F= -.23718419E+04 E0= -.23718419E+04  d E =-.237184E+04
   9 F= -.23718455E+04 E0= -.23718455E+04  d E =-.237185E+04
  10 F= -.23718470E+04 E0= -.23718470E+04  d E =-.237185E+04
  11 F= -.23718483E+04 E0= -.23718483E+04  d E =-.237185E+04
   1 F= -.23718488E+04 E0= -.23718488E+04  d E =-.515774E-29

       N       E                     dE             d eps       ncg     rms          rms(c)
...
DAV:   3    -0.237185012815E+04    0.11545E-01   -0.34219E-02  1224   0.679E-01    0.468E-01
DAV:   4    -0.237184878131E+04    0.13468E-02   -0.49706E-02  1304   0.709E-01    0.284E-01
DAV:   5    -0.237184927368E+04   -0.49237E-03   -0.16226E-02  1168   0.290E-01    0.233E-01
DAV:   6    -0.237184874417E+04    0.52951E-03   -0.67057E-03   904   0.188E-01    0.846E-02
DAV:   7    -0.237184886303E+04   -0.11886E-03   -0.24196E-03  1144   0.122E-01    0.791E-02
DAV:   8    -0.237184877247E+04    0.90560E-04   -0.28523E-04   512   0.739E-02
   1 F= -.23718488E+04 E0= -.23718488E+04  d E =-.515774E-29

  free  energy   TOTEN  =     -2371.84877247 eV
  energy  without entropy=    -2371.84877247  energy(sigma->0) =    -2371.84877247
```

It has 2 holes more than the nominal charges would give. It started from the atoms of charge −1, with that cation's neighbours drawn in. In 13 steps F fell by 3.09 eV, E0 ended at −2371.8488 eV, and the largest force ended at 0.021 eV/Å. Its electrons are even in number, and this run had no unpaired spins. The relaxation and the second sampling of k took 22 min of wall time on 16 CPU cores.

Its atoms are O 1 to 48, K 49 to 64, Ag 65 to 71, Au 72 to 79 and Pb 80 to 103. These are the relaxed atoms nearest to the defect, and any others that moved far.

| Atom | From the defect (Å) | Offset x, y, z (Å) | Moved (Å) |
|---|---|---|---|
| O14 | 2.08 | 1.97 −0.66 0.03 | 1.44 |
| O13 | 2.27 | −1.27 1.56 1.05 | 0.26 |
| K62 | 2.56 | −0.07 −2.55 0.21 | 0.96 |
| Pb99 | 3.24 | 2.64 0.09 1.89 | 0.26 |
| K54 | 3.30 | 0.40 3.27 −0.10 | 0.26 |
| Pb85 | 3.31 | −0.26 1.72 2.82 | 0.20 |
| O10 | 3.35 | 0.71 −0.19 3.27 | 0.23 |
| Pb86 | 3.37 | −2.73 −0.25 −1.97 | 0.09 |
| O17 | 3.39 | 1.72 2.21 1.91 | 0.19 |
| O21 | 3.40 | −0.57 0.07 −3.35 | 0.10 |
| Au75 | 3.40 | 0.65 1.59 −2.94 | 0.14 |
| O42 | 3.43 | −1.65 −2.29 −1.94 | 0.14 |
| Au74 | 3.50 | −0.61 −1.70 3.00 | 0.23 |
| Pb88 | 3.57 | 0.22 −1.90 −3.02 | 0.17 |
| O40 | 4.28 | 1.15 −3.57 −2.05 | 0.40 |
| O15 | 4.53 | 3.26 −2.01 2.41 | 1.41 |
| O37 | 4.74 | 4.52 1.03 0.99 | 0.34 |
| Au79 | 5.81 | 0.07 −5.19 −2.62 | 0.33 |

VASP's levels round the last filled one were these, in eV.

```
 k-point     1 :       0.2300   -0.2300    0.4580
  band No.  band energies     occupation
    445       2.4351      2.00000
    446       2.4974      2.00000
    447       2.5308      2.00000
    448       2.5956      2.00000
    449       2.6414      2.00000
    450       2.7705      2.00000
    451       3.8389      0.00000
    452       4.1930      0.00000
    453       4.4282      0.00000
    454       4.6789      0.00000
    455       4.7736      0.00000
    456       4.8494      0.00000
```

The mean potential at the atoms differs from the perfect cell's so that +0.148 eV is added to each, and the perfect cell's highest filled level, 2.776 eV, is taken away. The shares are from VASP's projections on the atoms.

| Band | Level (eV) | Filling | Atoms spanned | Largest shares |
|---|---|---|---|---|
| 450 | 0.14 | 1.00 | 25.8 | Au72 9%, Au76 9%, Ag68 6% |
| 451 | 1.21 | 0.00 | 14.5 | Pb99 19%, O14 9%, O36 7% |
| 452 | 1.56 | 0.00 | 9.3 | Pb88 24%, O40 12%, O21 11% |
| 453 | 1.80 | 0.00 | 12.5 | Pb85 19%, O13 11%, O8 9% |

VASP's potentials at the atoms were these, in eV.

```
       1 -75.0656       2 -75.0795       3 -74.8513       4 -74.9344       5 -75.0053
       6 -75.0366       7 -75.1410       8 -75.8834       9 -74.9072      10 -76.0035
      11 -75.0213      12 -75.3233      13 -74.9875      14 -74.8582      15 -75.5162
      16 -75.5566      17 -75.5297      18 -75.3263      19 -75.3002      20 -74.8712
      21 -75.7945      22 -74.8592      23 -75.3470      24 -74.9897      25 -75.0558
      26 -75.0734      27 -74.8882      28 -74.9413      29 -75.0318      30 -75.0472
      31 -75.1401      32 -75.4381      33 -74.9171      34 -75.3671      35 -75.0086
      36 -75.4894      37 -75.6189      38 -75.2378      39 -75.5988      40 -75.7831
      41 -75.3097      42 -75.4806      43 -75.3616      44 -74.8211      45 -75.3912
      46 -74.8911      47 -75.5606      48 -74.9883      49 -12.9961      50 -12.8152
      51 -13.2701      52 -13.1546      53 -12.9467      54 -13.2449      55 -13.0783
      56 -13.1364      57 -13.0311      58 -12.8152      59 -13.2333      60 -12.9933
      61 -13.4188      62 -13.5185      63 -13.3731      64 -13.0415      65 -79.7592
      66 -79.6969      67 -79.9619      68 -79.7151      69 -79.6896      70 -80.0306
      71 -79.9890      72 -74.7294      73 -74.9672      74 -75.2499      75 -75.1639
      76 -74.7461      77 -74.9417      78 -74.9465      79 -75.1022      80 -99.3866
      81 -99.3677      82 -99.2376      83 -99.7233      84 -99.3880      85 -99.9550
      86 -99.7072      87 -99.5527      88 -99.9698      89 -99.3442      90 -99.7467
      91 -99.1882      92 -99.3696      93 -99.3527      94 -99.2382      95 -99.6579
      96 -99.4028      97 -99.6864      98 -99.6827      99 -99.8624     100 -99.5634
     101 -99.3726     102 -99.8052     103 -99.1921
```

The point-charge model gives +0.027 eV for the images. Beyond 4.39 Å the 83 far atoms' potentials differ from the model's by +0.167 V, with a scatter of 0.095 V. So E_corr = 0.027 − (+1)(0.167) = −0.140 eV.

E_defect − E_perfect = −2371.8488 − (−2392.2462) = 20.397 eV.

With the second sampling of k the same atoms gave this.

```
   1 F= -.23717125E+04 E0= -.23717125E+04  d E =-.752748E-12
```

There the difference is −2371.7125 − (−2392.0623) = 20.350 eV. The error bar is √(0.048² + 0.095² + 0.002²), which is rounded to 0.11 eV.

Against the pure elements, with E_F = 0, E_f = 20.397 + (−0.140) + (−21.035) + (+1)(2.382) = 1.60 ± 0.11 eV. It becomes 1.60 + (0.02) = 1.63 eV when Ag-rich and 1.60 + (−0.07) = 1.53 eV when Ag-poor.

##### Charge 0

VASP printed this energy after each step of the relaxation, in eV, and then these last iterations.

```
   1 F= -.23694328E+04 E0= -.23694314E+04  d E =-.275280E-02  mag=     0.9829
   1 F= -.23695398E+04 E0= -.23695392E+04  d E =-.236954E+04  mag=     0.9851
   2 F= -.23697288E+04 E0= -.23697279E+04  d E =-.236973E+04  mag=     0.9928
   3 F= -.23697371E+04 E0= -.23697363E+04  d E =-.236974E+04  mag=     1.0021
   4 F= -.23697476E+04 E0= -.23697469E+04  d E =-.236975E+04  mag=     1.0010
   5 F= -.23697527E+04 E0= -.23697520E+04  d E =-.236975E+04  mag=     0.9985
   6 F= -.23697551E+04 E0= -.23697545E+04  d E =-.236976E+04  mag=     0.9971
   7 F= -.23697515E+04 E0= -.23697508E+04  d E =-.236975E+04  mag=     0.9984
   8 F= -.23697566E+04 E0= -.23697559E+04  d E =-.236976E+04  mag=     0.9999
   9 F= -.23697315E+04 E0= -.23697306E+04  d E =-.236973E+04  mag=     1.0005
  10 F= -.23697583E+04 E0= -.23697575E+04  d E =-.236976E+04  mag=     0.9997
   1 F= -.23697583E+04 E0= -.23697576E+04  d E =-.138269E-02  mag=     0.9999

       N       E                     dE             d eps       ncg     rms          rms(c)
...
DAV:   3    -0.236977855292E+04    0.28607E-01   -0.29792E-01  2280   0.108E+00    0.116E+00
DAV:   4    -0.236975607650E+04    0.22476E-01   -0.10835E-01  2512   0.115E+00    0.579E-01
DAV:   5    -0.236976003480E+04   -0.39583E-02   -0.92986E-02  2624   0.616E-01    0.822E-01
DAV:   6    -0.236975797540E+04    0.20594E-02   -0.15928E-02  2424   0.324E-01    0.373E-01
DAV:   7    -0.236975825581E+04   -0.28041E-03   -0.10380E-02  2072   0.163E-01    0.164E-01
DAV:   8    -0.236975832426E+04   -0.68451E-04   -0.17328E-03  1480   0.884E-02
   1 F= -.23697583E+04 E0= -.23697576E+04  d E =-.138269E-02  mag=     0.9999

  free  energy   TOTEN  =     -2369.75832426 eV
  energy  without entropy=    -2369.75694157  energy(sigma->0) =    -2369.75763291
```

It started from PET-MAD's structure, with the bonds round one or two ions bent to hold the extra charge, slightly shaken. In 12 steps F fell by 0.33 eV, E0 ended at −2369.7576 eV, and the largest force ended at 0.027 eV/Å. The cell's moment is 1.00 μB. The relaxation and the second sampling of k took 60 min of wall time on 16 CPU cores.

Its atoms are O 1 to 48, K 49 to 64, Ag 65 to 71, Au 72 to 79 and Pb 80 to 103. These are the relaxed atoms nearest to the defect, and any others that moved far or hold much spin, with the moments that VASP found in their spheres.

| Atom | From the defect (Å) | Offset x, y, z (Å) | Moved (Å) | Moment (μB) |
|---|---|---|---|---|
| O13 | 2.08 | −1.36 1.21 1.01 | 0.17 | 0.03 |
| O14 | 2.09 | 1.35 −1.23 −1.01 | 0.15 | 0.04 |
| K54 | 3.07 | 0.25 3.06 −0.16 | 0.45 | 0.00 |
| K62 | 3.08 | −0.25 −3.06 0.18 | 0.43 | 0.00 |
| Pb99 | 3.33 | 2.67 0.28 1.97 | 0.08 | 0.01 |
| Pb86 | 3.33 | −2.67 −0.31 −1.96 | 0.07 | 0.00 |
| Pb85 | 3.36 | −0.37 1.84 2.78 | 0.13 | 0.00 |
| Pb88 | 3.37 | 0.36 −1.87 −2.78 | 0.11 | 0.00 |
| Au75 | 3.42 | 0.64 1.55 −2.98 | 0.15 | 0.02 |
| Au74 | 3.43 | −0.65 −1.58 2.98 | 0.15 | 0.03 |
| O21 | 3.44 | −0.60 0.04 −3.39 | 0.05 | 0.02 |
| O17 | 3.45 | 1.65 2.34 1.93 | 0.09 | 0.00 |
| O10 | 3.45 | 0.58 −0.06 3.40 | 0.06 | 0.02 |
| O42 | 3.47 | −1.66 −2.37 −1.91 | 0.07 | 0.00 |

VASP's levels round the last filled one were these, in eV.

```
 spin component 1
 k-point     1 :       0.2300   -0.2300    0.4580
  band No.  band energies     occupation
    446       2.3853      1.00000
    447       2.4393      1.00000
    448       2.4648      1.00000
    449       2.4952      1.00000
    450       2.5844      1.00000
    451       2.6127      0.99999
    452       4.7026      0.00000
    453       4.8101      0.00000
    454       4.8411      0.00000
    455       4.9044      0.00000
    456       4.9129      0.00000
    457       4.9682      0.00000
 spin component 2
 k-point     1 :       0.2300   -0.2300    0.4580
  band No.  band energies     occupation
    445       2.3926      1.00000
    446       2.4312      1.00000
    447       2.4771      1.00000
    448       2.5275      1.00000
    449       2.5898      1.00000
    450       2.6454      0.97978
    451       2.7034      0.02022
    452       4.7069      0.00000
    453       4.8236      0.00000
    454       4.8510      0.00000
    455       4.9146      0.00000
    456       4.9200      0.00000
```

The mean potential at the atoms differs from the perfect cell's so that +0.124 eV is added to each, and the perfect cell's highest filled level, 2.776 eV, is taken away. The shares are from VASP's projections on the atoms.

| Spin | Band | Level (eV) | Filling | Atoms spanned | Largest shares |
|---|---|---|---|---|---|
| up | 451 | −0.04 | 1.00 | 42.3 | Ag69 5%, Au76 5%, Au72 5% |
| up | 452 | 2.05 | 0.00 | 49.5 | Pb94 5%, Pb82 5%, Pb92 3% |
| down | 450 | −0.01 | 0.98 | 40.9 | Au79 6%, O45 5%, O40 4% |
| down | 451 | 0.05 | 0.02 | 28.4 | Au79 8%, Ag70 7%, Au78 7% |

The orbital that holds the hole, or part of it, spans 28.4 atoms and lies near the valence band's edge, so the hole has gone to the band. From this start the defect doesn't localise that carrier, so this isn't counted as a charge state of its own. The carrier is taken as free, which leaves out any weaker binding.

##### Charge −1

VASP printed this energy after each step of the relaxation, in eV, and then these last iterations.

```
   1 F= -.23665122E+04 E0= -.23665122E+04  d E =-.171040E-30
   1 F= -.23667267E+04 E0= -.23667267E+04  d E =-.236673E+04
   2 F= -.23669633E+04 E0= -.23669633E+04  d E =-.236696E+04
   3 F= -.23669896E+04 E0= -.23669896E+04  d E =-.236699E+04
   4 F= -.23670098E+04 E0= -.23670098E+04  d E =-.236701E+04
   5 F= -.23670204E+04 E0= -.23670204E+04  d E =-.236702E+04
   6 F= -.23670239E+04 E0= -.23670239E+04  d E =-.236702E+04
   7 F= -.23670264E+04 E0= -.23670264E+04  d E =-.236703E+04
   8 F= -.23670270E+04 E0= -.23670270E+04  d E =-.236703E+04
   9 F= -.23670284E+04 E0= -.23670284E+04  d E =-.236703E+04
   1 F= -.23670284E+04 E0= -.23670284E+04  d E =-.273094E-14

       N       E                     dE             d eps       ncg     rms          rms(c)
...
DAV:   3    -0.236701587630E+04    0.12666E+00   -0.38273E-01  1200   0.199E+00    0.810E-01
DAV:   4    -0.236703080476E+04   -0.14928E-01   -0.24836E-01  1320   0.118E+00    0.649E-01
DAV:   5    -0.236702797903E+04    0.28257E-02   -0.42785E-02  1424   0.549E-01    0.345E-01
DAV:   6    -0.236702867752E+04   -0.69849E-03   -0.14902E-02   976   0.229E-01    0.219E-01
DAV:   7    -0.236702831748E+04    0.36004E-03   -0.16651E-03   912   0.119E-01    0.146E-01
DAV:   8    -0.236702837545E+04   -0.57974E-04   -0.16695E-03   840   0.921E-02
   1 F= -.23670284E+04 E0= -.23670284E+04  d E =-.273094E-14

  free  energy   TOTEN  =     -2367.02837545 eV
  energy  without entropy=    -2367.02837545  energy(sigma->0) =    -2367.02837545
```

At this charge every ion could keep its nominal one. It started from the perfect crystal's positions, slightly shaken. In 11 steps F fell by 0.52 eV, E0 ended at −2367.0284 eV, and the largest force ended at 0.031 eV/Å. Its electrons are even in number, and this run had no unpaired spins. The relaxation and the second sampling of k took 24 min of wall time on 16 CPU cores.

Its atoms are O 1 to 48, K 49 to 64, Ag 65 to 71, Au 72 to 79 and Pb 80 to 103. These are the relaxed atoms nearest to the defect, and any others that moved far.

| Atom | From the defect (Å) | Offset x, y, z (Å) | Moved (Å) |
|---|---|---|---|
| O14 | 2.07 | 1.33 −1.23 −0.99 | 0.14 |
| O13 | 2.07 | −1.35 1.21 0.99 | 0.16 |
| K54 | 3.12 | 0.25 3.10 −0.15 | 0.40 |
| K62 | 3.13 | −0.25 −3.12 0.16 | 0.37 |
| Pb99 | 3.33 | 2.68 0.27 1.96 | 0.08 |
| Pb86 | 3.34 | −2.69 −0.30 −1.95 | 0.06 |
| Pb85 | 3.34 | −0.37 1.82 2.78 | 0.15 |
| Pb88 | 3.35 | 0.35 −1.85 −2.77 | 0.13 |
| Au75 | 3.42 | 0.63 1.57 −2.98 | 0.15 |
| Au74 | 3.43 | −0.65 −1.59 2.97 | 0.15 |
| O21 | 3.46 | −0.59 0.05 −3.40 | 0.06 |
| O10 | 3.46 | 0.58 −0.07 3.41 | 0.07 |
| O17 | 3.46 | 1.65 2.34 1.93 | 0.09 |
| O42 | 3.47 | −1.67 −2.37 −1.91 | 0.07 |

VASP's levels round the last filled one were these, in eV.

```
 k-point     1 :       0.2300   -0.2300    0.4580
  band No.  band energies     occupation
    446       2.4755      2.00000
    447       2.4839      2.00000
    448       2.5982      2.00000
    449       2.6277      2.00000
    450       2.7017      2.00000
    451       2.7639      2.00000
    452       4.6022      0.00000
    453       4.7522      0.00000
    454       4.8123      0.00000
    455       4.8267      0.00000
    456       4.8723      0.00000
    457       4.9437      0.00000
```

The mean potential at the atoms differs from the perfect cell's so that +0.104 eV is added to each, and the perfect cell's highest filled level, 2.776 eV, is taken away. The shares are from VASP's projections on the atoms.

| Band | Level (eV) | Filling | Atoms spanned | Largest shares |
|---|---|---|---|---|
| 451 | 0.09 | 1.00 | 24.2 | Au79 9%, Ag70 9%, Au78 8% |
| 452 | 1.93 | 0.00 | 43.3 | Pb94 5%, Pb82 5%, Pb93 3% |

VASP's potentials at the atoms were these, in eV.

```
       1 -75.4156       2 -75.4137       3 -75.1609       4 -75.2141       5 -75.3166
       6 -75.3115       7 -75.3713       8 -75.2136       9 -75.2218      10 -75.1259
      11 -75.3254      12 -74.9382      13 -74.2455      14 -74.2460      15 -75.0730
      16 -75.1908      17 -75.0731      18 -74.9848      19 -74.9279      20 -75.1328
      21 -75.0897      22 -75.2070      23 -74.9574      24 -75.3288      25 -75.4056
      26 -75.4041      27 -75.1791      28 -75.1905      29 -75.3235      30 -75.3069
      31 -75.3771      32 -75.2041      33 -75.2213      34 -75.0214      35 -75.3382
      36 -74.9989      37 -74.8795      38 -74.8775      39 -75.2375      40 -75.0077
      41 -74.9982      42 -75.0471      43 -74.9219      44 -75.1322      45 -74.9893
      46 -75.2065      47 -74.9221      48 -75.3354      49 -13.4028      50 -13.2234
      51 -13.3204      52 -13.0487      53 -12.9564      54 -13.0405      55 -13.2168
      56 -13.0748      57 -13.4011      58 -13.2213      59 -13.2794      60 -13.0442
      61 -13.1290      62 -13.0248      63 -13.1718      64 -13.0666      65 -80.0997
      66 -80.0283      67 -79.9684      68 -80.0899      69 -80.0196      70 -79.6254
      71 -79.9788      72 -75.1271      73 -74.9357      74 -74.7940      75 -74.8367
      76 -75.1290      77 -74.9335      78 -74.7231      79 -74.7572      80 -99.7240
      81 -99.7300      82 -99.5676      83 -99.4453      84 -99.7301      85 -99.2334
      86 -99.4282      87 -99.2504      88 -99.1880      89 -99.7088      90 -99.3741
      91 -99.5400      92 -99.7213      93 -99.7252      94 -99.5703      95 -99.4119
      96 -99.7211      97 -99.2856      98 -99.2458      99 -99.4404     100 -99.2398
     101 -99.7180     102 -99.4042     103 -99.5404
```

The point-charge model gives +0.027 eV for the images. Beyond 4.39 Å the 84 far atoms' potentials differ from the model's by +0.085 V, with a scatter of 0.064 V. So E_corr = 0.027 − (−1)(0.085) = +0.113 eV.

E_defect − E_perfect = −2367.0284 − (−2392.2462) = 25.218 eV.

With the second sampling of k the same atoms gave this.

```
   1 F= -.23668291E+04 E0= -.23668291E+04  d E =-.227372E-17
```

There the difference is −2366.8291 − (−2392.0623) = 25.233 eV. The error bar is √(0.015² + 0.064² + 0.001²), which is rounded to 0.07 eV.

Against the pure elements, with E_F = 0, E_f = 25.218 + (0.113) + (−21.035) + (−1)(2.382) = 1.91 ± 0.07 eV. It becomes 1.91 + (0.02) = 1.94 eV when Ag-rich and 1.91 + (−0.07) = 1.84 eV when Ag-poor.

##### Its transition levels

Its lowest states cross where E_F = (1.91 − (1.60))/2 = 0.15 eV, from +1 to −1.

#### The Ag interstitial, from void 8

##### Charge +1

VASP printed this energy after each step of the relaxation, in eV, and then these last iterations.

```
   1 F= -.24155385E+04 E0= -.24155385E+04  d E =-.192968E-11
   1 F= -.24156439E+04 E0= -.24156439E+04  d E =-.241564E+04
   2 F= -.24156778E+04 E0= -.24156778E+04  d E =-.241568E+04
   3 F= -.24156896E+04 E0= -.24156896E+04  d E =-.241569E+04
   4 F= -.24156959E+04 E0= -.24156959E+04  d E =-.241570E+04
   5 F= -.24157008E+04 E0= -.24157008E+04  d E =-.241570E+04
   6 F= -.24157034E+04 E0= -.24157034E+04  d E =-.241570E+04
   7 F= -.24157051E+04 E0= -.24157051E+04  d E =-.241571E+04
   8 F= -.24157069E+04 E0= -.24157069E+04  d E =-.241571E+04
   1 F= -.24157073E+04 E0= -.24157073E+04  d E =-.245663E-20

       N       E                     dE             d eps       ncg     rms          rms(c)
...
DAV:   7    -0.241570791106E+04   -0.48706E-03   -0.24071E-02  1496   0.394E-01    0.222E-01
DAV:   8    -0.241570752602E+04    0.38505E-03   -0.41341E-03  1176   0.169E-01    0.167E-01
DAV:   9    -0.241570777249E+04   -0.24647E-03   -0.12120E-02   936   0.223E-01    0.164E-01
DAV:  10    -0.241570758386E+04    0.18863E-03   -0.26007E-03  1016   0.123E-01    0.140E-01
DAV:  11    -0.241570726852E+04    0.31534E-03   -0.23356E-03   856   0.959E-02    0.448E-02
DAV:  12    -0.241570727643E+04   -0.79093E-05   -0.78339E-04   688   0.601E-02
   1 F= -.24157073E+04 E0= -.24157073E+04  d E =-.245663E-20

  free  energy   TOTEN  =     -2415.70727643 eV
  energy  without entropy=    -2415.70727643  energy(sigma->0) =    -2415.70727643
```

At this charge every ion could keep its nominal one. It started from PET-MAD's structure, slightly shaken. In 10 steps F fell by 0.17 eV, E0 ended at −2415.7073 eV, and the largest force ended at 0.031 eV/Å. Its electrons are even in number, and this run had no unpaired spins. The relaxation and the second sampling of k took 37 min of wall time on 16 CPU cores.

Its atoms are O 1 to 48, K 49 to 64, Ag 65 to 73, Au 74 to 81 and Pb 82 to 105. These are the relaxed atoms nearest to the defect, and any others that moved far.

| Atom | From the defect (Å) | Offset x, y, z (Å) | Moved (Å) |
|---|---|---|---|
| Ag73 (the defect's) | 0.00 | 0.00 0.00 0.00 |  |
| O27 | 2.37 | 0.57 −1.58 1.67 | 0.25 |
| O30 | 2.53 | 0.62 −0.93 −2.27 | 0.12 |
| O2 | 2.64 | −2.24 0.12 −1.38 | 0.17 |
| Pb83 | 2.81 | −1.01 1.92 1.79 | 0.19 |
| Au78 | 2.84 | 2.40 1.47 −0.40 | 0.03 |
| Pb82 | 2.94 | −0.30 1.22 −2.66 | 0.21 |
| Ag65 | 2.99 | 1.79 −0.03 2.39 | 0.06 |
| K57 | 3.04 | −0.91 −2.82 −0.70 | 0.91 |
| O1 | 3.12 | 1.24 2.81 0.56 | 0.05 |
| K50 | 3.15 | 2.16 −2.24 −0.52 | 0.26 |
| Au74 | 3.73 | −3.45 1.37 −0.36 | 0.18 |
| O26 | 3.81 | 3.56 0.14 −1.37 | 0.04 |
| Pb103 | 3.98 | −1.49 −1.84 3.20 | 0.11 |

These pairs are much closer than any of their kind in the perfect crystal: Pb–Ag at 2.81 Å.

VASP's levels round the last filled one were these, in eV.

```
 k-point     1 :       0.2300   -0.2300    0.4580
  band No.  band energies     occupation
    456       2.6777      2.00000
    457       2.6855      2.00000
    458       2.7639      2.00000
    459       2.8437      2.00000
    460       2.8588      2.00000
    461       2.9795      2.00000
    462       4.5936      0.00000
    463       4.8249      0.00000
    464       4.9723      0.00000
    465       5.0142      0.00000
    466       5.0445      0.00000
    467       5.1287      0.00000
```

The mean potential at the atoms differs from the perfect cell's so that −0.100 eV is added to each, and the perfect cell's highest filled level, 2.776 eV, is taken away. The shares are from VASP's projections on the atoms.

| Band | Level (eV) | Filling | Atoms spanned | Largest shares |
|---|---|---|---|---|
| 461 | 0.10 | 1.00 | 30.4 | Au76 7%, Ag67 7%, Au80 7% |
| 462 | 1.72 | 0.00 | 21.8 | Ag73 15%, Pb82 6%, Pb105 5% |
| 463 | 1.95 | 0.00 | 31.6 | Pb105 11%, Pb84 5%, Pb96 4% |

VASP's potentials at the atoms were these, in eV.

```
       1 -75.1413       2 -75.2640       3 -74.9072       4 -74.9400       5 -75.2122
       6 -75.0737       7 -75.1670       8 -74.9890       9 -75.0587      10 -74.9180
      11 -75.1589      12 -74.7940      13 -74.6639      14 -74.6853      15 -74.9738
      16 -74.9262      17 -74.8023      18 -74.8242      19 -74.7274      20 -75.0121
      21 -74.9045      22 -75.0700      23 -74.7918      24 -75.2117      25 -75.2332
      26 -75.2168      27 -75.1594      28 -74.9882      29 -75.0558      30 -75.1198
      31 -75.0220      32 -74.9888      33 -75.0760      34 -74.9197      35 -75.0659
      36 -74.7986      37 -74.6778      38 -74.6909      39 -74.9707      40 -74.9490
      41 -74.8088      42 -74.8051      43 -74.7478      44 -74.9274      45 -74.9137
      46 -75.0290      47 -74.8055      48 -75.1572      49 -13.0512      50 -12.9460
      51 -12.9986      52 -12.7464      53 -12.7994      54 -12.6899      55 -12.9378
      56 -12.7893      57 -13.3086      58 -12.8827      59 -12.9939      60 -12.7811
      61 -12.7850      62 -12.6901      63 -12.9363      64 -12.8244      65 -79.8776
      66 -79.8327      67 -79.4895      68 -79.7152      69 -79.8147      70 -79.7455
      71 -79.5056      72 -79.7415      73 -80.1791      74 -74.9218      75 -74.6745
      76 -74.5429      77 -74.5858      78 -75.0628      79 -74.6299      80 -74.5403
      81 -74.5960      82 -99.4636      83 -99.5834      84 -99.3179      85 -99.1838
      86 -99.3873      87 -99.0460      88 -99.1556      89 -99.1335      90 -99.0275
      91 -99.4876      92 -99.1695      93 -99.2771      94 -99.4369      95 -99.5242
      96 -99.3147      97 -99.1870      98 -99.5064      99 -99.0512     100 -99.1622
     101 -99.1416     102 -99.0204     103 -99.4244     104 -99.1392     105 -99.3756
```

The point-charge model gives +0.027 eV for the images. Beyond 4.39 Å the 88 far atoms' potentials differ from the model's by −0.075 V, with a scatter of 0.063 V. So E_corr = 0.027 − (+1)(−0.075) = +0.102 eV.

E_defect − E_perfect = −2415.7073 − (−2392.2462) = −23.461 eV.

With the second sampling of k the same atoms gave this.

```
   1 F= -.24155353E+04 E0= -.24155353E+04  d E =-.225909E-20
```

There the difference is −2415.5353 − (−2392.0623) = −23.473 eV. The error bar is √(0.012² + 0.063² + 0.001²), which is rounded to 0.07 eV.

Against the pure elements, with E_F = 0, E_f = −23.461 + (0.102) − (−21.035) + (+1)(2.382) = 0.06 ± 0.07 eV. It becomes 0.06 − (0.02) = 0.04 eV when Ag-rich and 0.06 − (−0.07) = 0.13 eV when Ag-poor.

##### Charge 0

VASP printed this energy after each step of the relaxation, in eV, and then these last iterations.

```
   1 F= -.24108762E+04 E0= -.24108762E+04  d E =-.189562E-10  mag=     0.9992
   1 F= -.24110634E+04 E0= -.24110634E+04  d E =-.241106E+04  mag=     1.0041
   2 F= -.24111360E+04 E0= -.24111360E+04  d E =-.241114E+04  mag=     1.0029
   3 F= -.24111514E+04 E0= -.24111514E+04  d E =-.241115E+04  mag=     0.9996
   4 F= -.24111605E+04 E0= -.24111605E+04  d E =-.241116E+04  mag=     0.9985
   5 F= -.24111670E+04 E0= -.24111670E+04  d E =-.241117E+04  mag=     0.9996
   6 F= -.24111717E+04 E0= -.24111717E+04  d E =-.241117E+04  mag=     1.0014
   7 F= -.24111699E+04 E0= -.24111699E+04  d E =-.241117E+04  mag=     1.0004
   8 F= -.24111742E+04 E0= -.24111742E+04  d E =-.241117E+04  mag=     0.9998
   9 F= -.24111398E+04 E0= -.24111398E+04  d E =-.241114E+04  mag=     0.9989
  10 F= -.24111762E+04 E0= -.24111762E+04  d E =-.241118E+04  mag=     1.0001
   1 F= -.24111765E+04 E0= -.24111765E+04  d E =-.293583E-12  mag=     1.0000

       N       E                     dE             d eps       ncg     rms          rms(c)
...
DAV:   5    -0.241117747260E+04    0.18185E-04   -0.24613E-02  2536   0.391E-01    0.267E-01
DAV:   6    -0.241117709405E+04    0.37854E-03   -0.93202E-03  2040   0.212E-01    0.131E-01
DAV:   7    -0.241117683379E+04    0.26026E-03   -0.18707E-03  1936   0.153E-01    0.908E-02
DAV:   8    -0.241117649398E+04    0.33982E-03   -0.76869E-04  1488   0.177E-01    0.448E-02
DAV:   9    -0.241117652219E+04   -0.28212E-04   -0.21567E-03  1928   0.122E-01    0.695E-02
DAV:  10    -0.241117647223E+04    0.49962E-04   -0.53582E-04  1128   0.639E-02
   1 F= -.24111765E+04 E0= -.24111765E+04  d E =-.293583E-12  mag=     1.0000

  free  energy   TOTEN  =     -2411.17647223 eV
  energy  without entropy=    -2411.17647223  energy(sigma->0) =    -2411.17647223
```

It has 1 electron more than the nominal charges would give. It started from PET-MAD's structure, with the bonds round one or two ions bent to hold the extra charge, slightly shaken. In 12 steps F fell by 0.30 eV, E0 ended at −2411.1765 eV, and the largest force ended at 0.030 eV/Å. The cell's moment is 1.00 μB. The relaxation and the second sampling of k took 71 min of wall time on 16 CPU cores.

Its atoms are O 1 to 48, K 49 to 64, Ag 65 to 73, Au 74 to 81 and Pb 82 to 105. These are the relaxed atoms nearest to the defect, and any others that moved far or hold much spin, with the moments that VASP found in their spheres.

| Atom | From the defect (Å) | Offset x, y, z (Å) | Moved (Å) | Moment (μB) |
|---|---|---|---|---|
| Ag73 (the defect's) | 0.00 | 0.00 0.00 0.00 |  | 0.14 |
| O27 | 2.34 | 0.46 −1.60 1.65 | 0.16 | 0.01 |
| Au78 | 2.79 | 2.34 1.43 −0.51 | 0.12 | 0.03 |
| Pb83 | 2.81 | −1.16 1.90 1.72 | 0.24 | 0.03 |
| O30 | 2.82 | 0.48 −1.17 −2.52 | 0.16 | 0.03 |
| Pb82 | 2.88 | −0.50 1.05 −2.63 | 0.11 | 0.07 |
| Ag65 | 2.90 | 1.70 −0.05 2.35 | 0.05 | 0.01 |
| O2 | 2.98 | −2.54 0.06 −1.56 | 0.09 | 0.01 |
| O1 | 3.06 | 1.19 2.78 0.46 | 0.15 | 0.01 |
| K57 | 3.11 | −1.05 −2.80 −0.85 | 0.86 | 0.01 |
| K50 | 3.11 | 2.01 −2.29 −0.63 | 0.25 | 0.01 |
| O26 | 3.74 | 3.42 0.04 −1.50 | 0.09 | 0.01 |
| Au74 | 3.93 | −3.67 1.33 −0.49 | 0.12 | 0.00 |
| Pb103 | 3.95 | −1.60 −1.85 3.10 | 0.12 | 0.00 |

These pairs are much closer than any of their kind in the perfect crystal: Pb–Ag at 2.81 Å.

VASP's levels round the last filled one were these, in eV.

```
 spin component 1
 k-point     1 :       0.2300   -0.2300    0.4580
  band No.  band energies     occupation
    457       2.6748      1.00000
    458       2.6880      1.00000
    459       2.7789      1.00000
    460       2.8106      1.00000
    461       2.9234      1.00000
    462       4.4412      1.00000
    463       4.8833      0.00000
    464       4.9611      0.00000
    465       5.0538      0.00000
    466       5.0907      0.00000
    467       5.1070      0.00000
    468       5.1368      0.00000
 spin component 2
 k-point     1 :       0.2300   -0.2300    0.4580
  band No.  band energies     occupation
    456       2.6483      1.00000
    457       2.6838      1.00000
    458       2.6987      1.00000
    459       2.7886      1.00000
    460       2.8218      1.00000
    461       2.9305      1.00000
    462       4.6851      0.00000
    463       4.9161      0.00000
    464       4.9842      0.00000
    465       5.0752      0.00000
    466       5.1169      0.00000
    467       5.1321      0.00000
```

The mean potential at the atoms differs from the perfect cell's so that −0.104 eV is added to each, and the perfect cell's highest filled level, 2.776 eV, is taken away. The shares are from VASP's projections on the atoms.

| Spin | Band | Level (eV) | Filling | Atoms spanned | Largest shares |
|---|---|---|---|---|---|
| up | 462 | 1.56 | 1.00 | 14.2 | Ag73 21%, Pb82 10%, Au78 6% |
| up | 463 | 2.00 | 0.00 | 26.4 | Pb105 14%, O20 4%, O25 4% |
| down | 461 | 0.05 | 1.00 | 30.8 | Au79 8%, Au75 7%, Ag70 6% |
| down | 462 | 1.81 | 0.00 | 18.6 | Ag73 17%, Pb105 7%, Pb82 7% |

E_defect − E_perfect = −2411.1765 − (−2392.2462) = −18.930 eV.

With the second sampling of k the same atoms gave this.

```
   1 F= -.24110215E+04 E0= -.24110215E+04  d E =-.188827E-14  mag=     0.9997
```

There the difference is −2411.0215 − (−2392.0623) = −18.959 eV. The error bar is √(0.029² + 0.000²), which is rounded to 0.03 eV.

Against the pure elements, with E_F = 0, E_f = −18.930 − (−21.035) = 2.10 ± 0.03 eV. It becomes 2.10 − (0.02) = 2.08 eV when Ag-rich and 2.10 − (−0.07) = 2.18 eV when Ag-poor.

##### Charge −1

VASP printed this energy after each step of the relaxation, in eV, and then these last iterations.

```
   1 F= -.24060408E+04 E0= -.24060345E+04  d E =-.125154E-01
   1 F= -.24063055E+04 E0= -.24063047E+04  d E =-.240631E+04
   2 F= -.24064267E+04 E0= -.24064267E+04  d E =-.240643E+04
   3 F= -.24065074E+04 E0= -.24065074E+04  d E =-.240651E+04
   4 F= -.24065917E+04 E0= -.24065917E+04  d E =-.240659E+04
   5 F= -.24067331E+04 E0= -.24067331E+04  d E =-.240673E+04
   6 F= -.24067025E+04 E0= -.24067025E+04  d E =-.240670E+04
   7 F= -.24069288E+04 E0= -.24069288E+04  d E =-.240693E+04
   8 F= -.24070370E+04 E0= -.24070370E+04  d E =-.240704E+04
   9 F= -.24071353E+04 E0= -.24071353E+04  d E =-.240714E+04
  10 F= -.24071882E+04 E0= -.24071882E+04  d E =-.240719E+04
  11 F= -.24072254E+04 E0= -.24072254E+04  d E =-.240723E+04
  12 F= -.24072628E+04 E0= -.24072628E+04  d E =-.240726E+04
  13 F= -.24072849E+04 E0= -.24072849E+04  d E =-.240728E+04
  14 F= -.24073117E+04 E0= -.24073117E+04  d E =-.240731E+04
  15 F= -.24073342E+04 E0= -.24073342E+04  d E =-.240733E+04
  16 F= -.24073632E+04 E0= -.24073632E+04  d E =-.240736E+04
  17 F= -.24074036E+04 E0= -.24074036E+04  d E =-.240740E+04
  18 F= -.24074300E+04 E0= -.24074300E+04  d E =-.240743E+04
  19 F= -.24074324E+04 E0= -.24074324E+04  d E =-.240743E+04
  20 F= -.24074463E+04 E0= -.24074463E+04  d E =-.240745E+04
  21 F= -.24074614E+04 E0= -.24074614E+04  d E =-.240746E+04
  22 F= -.24074675E+04 E0= -.24074675E+04  d E =-.240747E+04
  23 F= -.24074752E+04 E0= -.24074752E+04  d E =-.240748E+04
  24 F= -.24074819E+04 E0= -.24074819E+04  d E =-.240748E+04
  25 F= -.24074844E+04 E0= -.24074844E+04  d E =-.240748E+04
  26 F= -.24074965E+04 E0= -.24074965E+04  d E =-.240750E+04
  27 F= -.24075142E+04 E0= -.24075142E+04  d E =-.240751E+04
  28 F= -.24075476E+04 E0= -.24075476E+04  d E =-.240755E+04
  29 F= -.24075748E+04 E0= -.24075748E+04  d E =-.240757E+04
  30 F= -.24075684E+04 E0= -.24075684E+04  d E =-.240757E+04
  31 F= -.24075694E+04 E0= -.24075694E+04  d E =-.240757E+04
  32 F= -.24075956E+04 E0= -.24075956E+04  d E =-.240760E+04
  33 F= -.24076036E+04 E0= -.24076036E+04  d E =-.240760E+04
  34 F= -.24076065E+04 E0= -.24076065E+04  d E =-.240761E+04
  35 F= -.24076074E+04 E0= -.24076074E+04  d E =-.240761E+04
  36 F= -.24076077E+04 E0= -.24076077E+04  d E =-.240761E+04
   1 F= -.24076101E+04 E0= -.24076101E+04  d E =-.273748E-26

       N       E                     dE             d eps       ncg     rms          rms(c)
...
DAV:   5    -0.240761306145E+04   -0.56377E-02   -0.10681E-01  1096   0.641E-01    0.537E-01
DAV:   6    -0.240760972486E+04    0.33366E-02   -0.34977E-02  1104   0.477E-01    0.208E-01
DAV:   7    -0.240761008895E+04   -0.36410E-03   -0.14492E-02  1488   0.331E-01    0.152E-01
DAV:   8    -0.240760986317E+04    0.22579E-03   -0.16953E-03   920   0.142E-01    0.109E-01
DAV:   9    -0.240761021300E+04   -0.34983E-03   -0.73951E-03   896   0.162E-01    0.137E-01
DAV:  10    -0.240761009411E+04    0.11889E-03   -0.13247E-03   856   0.869E-02
   1 F= -.24076101E+04 E0= -.24076101E+04  d E =-.273748E-26

  free  energy   TOTEN  =     -2407.61009411 eV
  energy  without entropy=    -2407.61009411  energy(sigma->0) =    -2407.61009411
```

It has 2 electrons more than the nominal charges would give. It started from PET-MAD's structure, slightly shaken. In 38 steps F fell by 1.57 eV, E0 ended at −2407.6101 eV, and the largest force ended at 0.028 eV/Å. Its electrons are even in number, and this run had no unpaired spins. The relaxation and the second sampling of k took 145 min of wall time on 16 CPU cores.

Its atoms are O 1 to 48, K 49 to 64, Ag 65 to 73, Au 74 to 81 and Pb 82 to 105. These are the relaxed atoms nearest to the defect, and any others that moved far.

| Atom | From the defect (Å) | Offset x, y, z (Å) | Moved (Å) |
|---|---|---|---|
| Ag73 (the defect's) | 0.00 | 0.00 0.00 0.00 |  |
| O27 | 2.09 | 1.30 −1.07 1.25 | 0.76 |
| O2 | 2.19 | −1.31 0.41 −1.71 | 0.17 |
| Pb83 | 2.84 | 0.12 2.40 1.50 | 0.49 |
| K57 | 2.99 | 0.31 −2.80 −1.01 | 1.02 |
| Au74 | 3.03 | −2.43 1.70 −0.60 | 0.13 |
| Pb82 | 3.15 | 0.94 1.22 −2.75 | 0.06 |
| K58 | 3.24 | −2.62 −1.78 −0.67 | 0.13 |
| Ag65 | 3.35 | 2.70 0.28 1.97 | 0.42 |
| O30 | 3.36 | 1.79 −0.93 −2.68 | 0.10 |
| O29 | 3.41 | −1.23 −2.92 1.26 | 0.05 |
| Ag69 | 3.50 | −2.70 0.28 2.21 | 0.33 |
| Pb103 | 3.58 | −0.34 −1.79 3.08 | 0.08 |
| K50 | 3.69 | 3.20 −1.75 −0.57 | 0.20 |
| O22 | 3.85 | −1.63 1.91 2.92 | 0.33 |
| O3 | 4.44 | −3.91 −1.28 1.65 | 0.33 |
| Pb105 | 4.71 | 2.64 −3.02 2.46 | 0.43 |
| O5 | 4.75 | −0.63 4.49 1.43 | 0.47 |
| Pb91 | 6.38 | 0.42 5.53 3.16 | 0.42 |
| O20 | 6.95 | −0.89 4.81 4.94 | 1.37 |
| O18 | 10.73 | −5.74 0.27 9.05 | 0.31 |

These pairs are much closer than any of their kind in the perfect crystal: Pb–Ag at 2.84 Å.

VASP's levels round the last filled one were these, in eV.

```
 k-point     1 :       0.2300   -0.2300    0.4580
  band No.  band energies     occupation
    457       2.7568      2.00000
    458       2.8375      2.00000
    459       2.9170      2.00000
    460       3.0066      2.00000
    461       3.1445      2.00000
    462       3.3668      2.00000
    463       4.7108      0.00000
    464       4.8001      0.00000
    465       4.9009      0.00000
    466       4.9761      0.00000
    467       5.0411      0.00000
    468       5.1335      0.00000
```

The mean potential at the atoms differs from the perfect cell's so that −0.126 eV is added to each, and the perfect cell's highest filled level, 2.776 eV, is taken away. The shares are from VASP's projections on the atoms.

| Band | Level (eV) | Filling | Atoms spanned | Largest shares |
|---|---|---|---|---|
| 460 | 0.10 | 1.00 | 34.7 | O20 6%, O27 5%, O25 5% |
| 461 | 0.24 | 1.00 | 25.2 | O20 10%, Au77 6%, Pb92 6% |
| 462 | 0.46 | 1.00 | 16.1 | Pb105 13%, O22 10%, O5 8% |
| 463 | 1.81 | 0.00 | 25.3 | Pb84 14%, O11 5%, O9 4% |
| 464 | 1.90 | 0.00 | 27.9 | Pb87 10%, Pb99 9%, Pb84 7% |

VASP's potentials at the atoms were these, in eV.

```
       1 -74.7492       2 -75.6048       3 -74.3767       4 -75.1223       5 -74.3299
       6 -75.2897       7 -75.3722       8 -75.3468       9 -75.1754      10 -75.2823
      11 -75.2317      12 -75.1431      13 -75.0204      14 -74.5881      15 -75.3381
      16 -74.8298      17 -75.1661      18 -74.3562      19 -74.6456      20 -74.1883
      21 -74.8603      22 -74.2437      23 -74.7708      24 -74.7401      25 -74.5576
      26 -75.2292      27 -74.3712      28 -75.1652      29 -74.6143      30 -75.1949
      31 -75.2753      32 -75.3278      33 -75.1197      34 -75.2759      35 -75.2720
      36 -75.1380      37 -75.0214      38 -74.6637      39 -75.3293      40 -74.8481
      41 -75.1692      42 -74.7511      43 -74.5880      44 -74.5335      45 -74.8726
      46 -74.6013      47 -74.6075      48 -74.1456      49 -12.9011      50 -12.6708
      51 -13.3106      52 -13.0935      53 -12.9652      54 -12.7840      55 -12.5042
      56 -12.7979      57 -13.1522      58 -12.6792      59 -13.3141      60 -13.0986
      61 -13.0194      62 -12.8642      63 -12.5704      64 -12.7760      65 -79.4708
      66 -79.8531      67 -79.7056      68 -79.5941      69 -79.4943      70 -79.9072
      71 -79.6250      72 -79.4337      73 -79.9383      74 -74.8705      75 -74.9775
      76 -74.9152      77 -74.5784      78 -74.7598      79 -74.9528      80 -74.9320
      81 -74.6084      82 -99.6043      83 -98.9362      84 -99.5153      85 -99.5737
      86 -99.6416      87 -99.4613      88 -99.1483      89 -99.5425      90 -98.9727
      91 -98.8972      92 -98.8792      93 -98.8619      94 -99.6552      95 -98.9720
      96 -99.4618      97 -99.5761      98 -99.6269      99 -99.4483     100 -98.9456
     101 -99.5446     102 -98.9826     103 -98.9426     104 -99.1375     105 -98.6077
```

The point-charge model gives +0.027 eV for the images. Beyond 4.39 Å the 86 far atoms' potentials differ from the model's by −0.191 V, with a scatter of 0.299 V. So E_corr = 0.027 − (−1)(−0.191) = −0.164 eV.

E_defect − E_perfect = −2407.6101 − (−2392.2462) = −15.364 eV.

With the second sampling of k the same atoms gave this.

```
   1 F= -.24074370E+04 E0= -.24074370E+04  d E =-.474494E-30
```

There the difference is −2407.4370 − (−2392.0623) = −15.375 eV. The error bar is √(0.011² + 0.299² + 0.002²), which is rounded to 0.30 eV.

Against the pure elements, with E_F = 0, E_f = −15.364 + (−0.164) − (−21.035) + (−1)(2.382) = 3.13 ± 0.30 eV. It becomes 3.13 − (0.02) = 3.10 eV when Ag-rich and 3.13 − (−0.07) = 3.20 eV when Ag-poor.

##### Its transition levels

Its lowest states cross where E_F = (3.13 − (0.06))/2 = 1.53 eV, from +1 to −1.

#### The Ag-on-K antisite, on site K8

##### Charge +2, started with one Pb oxidised by two

VASP printed this energy after each step of the relaxation, in eV, and then these last iterations.

```
   1 F= -.24097592E+04 E0= -.24097517E+04  d E =-.150000E-01
   1 F= -.24105016E+04 E0= -.24104939E+04  d E =-.241050E+04
   2 F= -.24105233E+04 E0= -.24105153E+04  d E =-.241052E+04
   3 F= -.24105584E+04 E0= -.24105505E+04  d E =-.241056E+04
   4 F= -.24105590E+04 E0= -.24105512E+04  d E =-.241056E+04
   5 F= -.24105612E+04 E0= -.24105534E+04  d E =-.241056E+04
   1 F= -.24105612E+04 E0= -.24105533E+04  d E =-.157448E-01

       N       E                     dE             d eps       ncg     rms          rms(c)
...
DAV:   6    -0.241056252252E+04    0.12464E-02   -0.88371E-02  1384   0.794E-01    0.528E-01
DAV:   7    -0.241056138151E+04    0.11410E-02   -0.21907E-02  1128   0.410E-01    0.300E-01
DAV:   8    -0.241056128653E+04    0.94982E-04   -0.59665E-03  1344   0.198E-01    0.185E-01
DAV:   9    -0.241056131547E+04   -0.28945E-04   -0.63230E-03  1032   0.179E-01    0.197E-01
DAV:  10    -0.241056118942E+04    0.12605E-03   -0.38148E-03   792   0.156E-01    0.908E-02
DAV:  11    -0.241056118984E+04   -0.42327E-06   -0.18802E-03   528   0.124E-01
   1 F= -.24105612E+04 E0= -.24105533E+04  d E =-.157448E-01

  free  energy   TOTEN  =     -2410.56118984 eV
  energy  without entropy=    -2410.54544504  energy(sigma->0) =    -2410.55331744
```

It started from the atoms of charge 0, with that cation's neighbours drawn in. In 7 steps F fell by 0.80 eV, E0 ended at −2410.5533 eV, and the largest force ended at 0.030 eV/Å. Its electrons are even in number, and this run had no unpaired spins. The relaxation and the second sampling of k took 27 min of wall time on 16 CPU cores.

Its atoms are O 1 to 48, K 49 to 63, Ag 64 to 72, Au 73 to 80 and Pb 81 to 104. These are the relaxed atoms nearest to the defect, and any others that moved far.

| Atom | From the defect (Å) | Offset x, y, z (Å) | Moved (Å) |
|---|---|---|---|
| Ag64 (the defect's) | 0.00 | 0.00 0.00 0.00 | 0.82 |
| O44 | 2.33 | 1.43 1.33 −1.27 | 0.14 |
| O21 | 2.36 | −1.47 −0.28 1.83 | 0.14 |
| O24 | 2.63 | −1.36 0.20 −2.24 | 0.15 |
| O47 | 2.63 | 1.32 −1.72 1.47 | 0.15 |
| Ag68 | 2.83 | 0.27 2.79 −0.39 | 0.06 |
| Au76 | 2.83 | −0.36 1.25 2.52 | 0.07 |
| K62 | 3.07 | 2.91 −0.87 −0.47 | 0.25 |
| K55 | 3.10 | −2.94 −0.91 −0.42 | 0.26 |
| Pb92 | 3.31 | 0.58 0.69 −3.18 | 0.10 |
| Pb89 | 3.35 | −0.62 −2.24 2.41 | 0.09 |
| O46 | 3.42 | 1.58 −1.20 −2.79 | 0.16 |
| O43 | 3.43 | −1.60 −2.97 0.63 | 0.14 |
| Pb90 | 4.03 | −2.37 2.28 −2.32 | 0.13 |

VASP's levels round the last filled one were these, in eV.

```
 k-point     1 :       0.2300   -0.2300    0.4580
  band No.  band energies     occupation
    452       2.5569      2.00000
    453       2.5911      2.00000
    454       2.6182      2.00000
    455       2.6696      2.00000
    456       2.7330      2.00000
    457       2.8002      1.60386
    458       2.8242      0.39614
    459       4.9161      0.00000
    460       4.9621      0.00000
    461       5.0114      0.00000
    462       5.0702      0.00000
    463       5.1001      0.00000
```

The mean potential at the atoms differs from the perfect cell's so that −0.028 eV is added to each, and the perfect cell's highest filled level, 2.776 eV, is taken away. The shares are from VASP's projections on the atoms.

| Band | Level (eV) | Filling | Atoms spanned | Largest shares |
|---|---|---|---|---|
| 457 | 0.00 | 0.80 | 55.9 | Ag67 3%, Au74 3%, Au80 3% |
| 458 | 0.02 | 0.20 | 52.8 | Au73 3%, Ag68 3%, Au78 3% |

The orbital that holds the hole, or part of it, spans 55.9 atoms and lies near the valence band's edge, so the hole has gone to the band. From this start the defect doesn't localise that carrier, so this isn't counted as a charge state of its own. The carrier is taken as free, which leaves out any weaker binding.

##### Charge 0

VASP printed this energy after each step of the relaxation, in eV, and then these last iterations.

```
   1 F= -.24047869E+04 E0= -.24047869E+04  d E =-.111802E-12
   1 F= -.24048496E+04 E0= -.24048496E+04  d E =-.240485E+04
   2 F= -.24048678E+04 E0= -.24048678E+04  d E =-.240487E+04
   3 F= -.24048733E+04 E0= -.24048733E+04  d E =-.240487E+04
   4 F= -.24048767E+04 E0= -.24048767E+04  d E =-.240488E+04
   5 F= -.24048777E+04 E0= -.24048777E+04  d E =-.240488E+04
   6 F= -.24048790E+04 E0= -.24048790E+04  d E =-.240488E+04
   1 F= -.24048792E+04 E0= -.24048792E+04  d E =-.278442E-29

       N       E                     dE             d eps       ncg     rms          rms(c)
...
DAV:   7    -0.240487965378E+04    0.59772E-05   -0.28310E-02  1392   0.395E-01    0.220E-01
DAV:   8    -0.240487938537E+04    0.26840E-03   -0.40909E-03  1240   0.201E-01    0.160E-01
DAV:   9    -0.240487915935E+04    0.22602E-03   -0.39513E-03  1064   0.150E-01    0.844E-02
DAV:  10    -0.240487943661E+04   -0.27726E-03   -0.22690E-03  1040   0.119E-01    0.120E-01
DAV:  11    -0.240487915435E+04    0.28225E-03   -0.79476E-04   664   0.861E-02    0.624E-02
DAV:  12    -0.240487915152E+04    0.28374E-05   -0.11558E-03   888   0.640E-02
   1 F= -.24048792E+04 E0= -.24048792E+04  d E =-.278442E-29

  free  energy   TOTEN  =     -2404.87915152 eV
  energy  without entropy=    -2404.87915152  energy(sigma->0) =    -2404.87915152
```

At this charge every ion could keep its nominal one. It started from PET-MAD's structure, slightly shaken. In 8 steps F fell by 0.09 eV, E0 ended at −2404.8792 eV, and the largest force ended at 0.034 eV/Å. Its electrons are even in number, and this run had no unpaired spins. The relaxation and the second sampling of k took 33 min of wall time on 16 CPU cores.

Its atoms are O 1 to 48, K 49 to 63, Ag 64 to 72, Au 73 to 80 and Pb 81 to 104. These are the relaxed atoms nearest to the defect, and any others that moved far.

| Atom | From the defect (Å) | Offset x, y, z (Å) | Moved (Å) |
|---|---|---|---|
| Ag64 (the defect's) | 0.00 | 0.00 0.00 0.00 | 0.84 |
| O44 | 2.32 | 1.44 1.30 −1.28 | 0.14 |
| O21 | 2.36 | −1.47 −0.31 1.82 | 0.14 |
| O24 | 2.64 | −1.38 0.19 −2.24 | 0.14 |
| O47 | 2.65 | 1.34 −1.74 1.48 | 0.14 |
| Ag68 | 2.82 | 0.27 2.77 −0.40 | 0.06 |
| Au76 | 2.83 | −0.36 1.23 2.52 | 0.07 |
| K62 | 3.07 | 2.90 −0.89 −0.48 | 0.25 |
| K55 | 3.10 | −2.93 −0.93 −0.43 | 0.26 |
| Pb92 | 3.31 | 0.58 0.67 −3.19 | 0.10 |
| Pb89 | 3.36 | −0.61 −2.26 2.41 | 0.08 |
| O46 | 3.41 | 1.56 −1.21 −2.78 | 0.13 |
| O43 | 3.43 | −1.59 −2.98 0.64 | 0.12 |
| Pb90 | 4.04 | −2.38 2.28 −2.33 | 0.11 |

VASP's levels round the last filled one were these, in eV.

```
 k-point     1 :       0.2300   -0.2300    0.4580
  band No.  band energies     occupation
    453       2.6326      2.00000
    454       2.6555      2.00000
    455       2.7025      2.00000
    456       2.7604      2.00000
    457       2.8202      2.00000
    458       2.8594      2.00000
    459       4.9024      0.00000
    460       4.9521      0.00000
    461       5.0059      0.00000
    462       5.0802      0.00000
    463       5.0918      0.00000
    464       5.1541      0.00000
```

The mean potential at the atoms differs from the perfect cell's so that −0.070 eV is added to each, and the perfect cell's highest filled level, 2.776 eV, is taken away. The shares are from VASP's projections on the atoms.

| Band | Level (eV) | Filling | Atoms spanned | Largest shares |
|---|---|---|---|---|
| 458 | 0.01 | 1.00 | 36 | Au73 6%, Au77 6%, Ag65 5% |
| 459 | 2.06 | 0.00 | 39.5 | Pb86 8%, Pb98 8%, O34 3% |

E_defect − E_perfect = −2404.8792 − (−2392.2462) = −12.633 eV.

With the second sampling of k the same atoms gave this.

```
   1 F= -.24046991E+04 E0= -.24046991E+04  d E =-.320683E-18
```

There the difference is −2404.6991 − (−2392.0623) = −12.637 eV. The error bar is √(0.004² + 0.001²), which is rounded to 0.01 eV.

Against the pure elements, with E_F = 0, E_f = −12.633 + (−5.710) − (−21.035) = 2.69 ± 0.01 eV. It becomes 2.69 + (−2.15) − (0.02) = 0.52 eV when Ag-rich and 2.69 + (−2.15) − (−0.07) = 0.62 eV when Ag-poor.

##### Charge −1

VASP printed this energy after each step of the relaxation, in eV, and then these last iterations.

```
   1 F= -.23992079E+04 E0= -.23992071E+04  d E =-.157935E-02  mag=     0.9641
   1 F= -.23997149E+04 E0= -.23997139E+04  d E =-.239971E+04  mag=     0.9511
   2 F= -.23998340E+04 E0= -.23998322E+04  d E =-.239983E+04  mag=     0.9809
   3 F= -.23998775E+04 E0= -.23998757E+04  d E =-.239988E+04  mag=     0.9781
   4 F= -.23999017E+04 E0= -.23999002E+04  d E =-.239990E+04  mag=     0.9778
   5 F= -.23999453E+04 E0= -.23999445E+04  d E =-.239995E+04  mag=     0.9900
   6 F= -.23998021E+04 E0= -.23998021E+04  d E =-.239980E+04  mag=     1.0001
   7 F= -.24000522E+04 E0= -.24000522E+04  d E =-.240005E+04  mag=     0.9942
   8 F= -.24000354E+04 E0= -.24000354E+04  d E =-.240004E+04  mag=     1.0013
   9 F= -.24001749E+04 E0= -.24001749E+04  d E =-.240017E+04  mag=     1.0068
  10 F= -.24002045E+04 E0= -.24002045E+04  d E =-.240020E+04  mag=     0.9997
  11 F= -.24002567E+04 E0= -.24002567E+04  d E =-.240026E+04  mag=     1.0002
  12 F= -.24002732E+04 E0= -.24002732E+04  d E =-.240027E+04  mag=     0.9975
  13 F= -.24002928E+04 E0= -.24002928E+04  d E =-.240029E+04  mag=     1.0001
  14 F= -.24003200E+04 E0= -.24003200E+04  d E =-.240032E+04  mag=     1.0017
  15 F= -.24003329E+04 E0= -.24003329E+04  d E =-.240033E+04  mag=     1.0029
  16 F= -.24003230E+04 E0= -.24003230E+04  d E =-.240032E+04  mag=     1.0000
  17 F= -.24003412E+04 E0= -.24003412E+04  d E =-.240034E+04  mag=     1.0018
  18 F= -.24003423E+04 E0= -.24003423E+04  d E =-.240034E+04  mag=     0.9966
  19 F= -.24003451E+04 E0= -.24003451E+04  d E =-.240035E+04  mag=     0.9996
   1 F= -.24003462E+04 E0= -.24003462E+04  d E =-.346839E-12  mag=     1.0000

       N       E                     dE             d eps       ncg     rms          rms(c)
...
DAV:   6    -0.240034753288E+04    0.67336E-03   -0.16273E-02  2112   0.273E-01    0.151E-01
DAV:   7    -0.240034710984E+04    0.42304E-03   -0.28503E-03  2112   0.174E-01    0.115E-01
DAV:   8    -0.240034652617E+04    0.58367E-03   -0.19008E-03  1920   0.198E-01    0.592E-02
DAV:   9    -0.240034658119E+04   -0.55023E-04   -0.36151E-03  2096   0.152E-01    0.114E-01
DAV:  10    -0.240034636000E+04    0.22119E-03   -0.84902E-04  1512   0.751E-02    0.822E-02
DAV:  11    -0.240034620868E+04    0.15133E-03   -0.73925E-04  1416   0.628E-02
   1 F= -.24003462E+04 E0= -.24003462E+04  d E =-.346839E-12  mag=     1.0000

  free  energy   TOTEN  =     -2400.34620868 eV
  energy  without entropy=    -2400.34620868  energy(sigma->0) =    -2400.34620868
```

It has 1 electron more than the nominal charges would give. It started from the perfect crystal's positions, with the bonds round one or two ions bent to hold the extra charge, slightly shaken. In 21 steps F fell by 1.14 eV, E0 ended at −2400.3462 eV, and the largest force ended at 0.027 eV/Å. The cell's moment is 1.00 μB. The relaxation and the second sampling of k took 154 min of wall time on 16 CPU cores.

Its atoms are O 1 to 48, K 49 to 63, Ag 64 to 72, Au 73 to 80 and Pb 81 to 104. These are the relaxed atoms nearest to the defect, and any others that moved far or hold much spin, with the moments that VASP found in their spheres.

| Atom | From the defect (Å) | Offset x, y, z (Å) | Moved (Å) | Moment (μB) |
|---|---|---|---|---|
| Ag64 (the defect's) | 0.00 | 0.00 0.00 0.00 | 0.87 | 0.00 |
| O46 | 2.32 | 1.46 0.38 −1.76 | 0.16 | 0.00 |
| O43 | 2.32 | −1.49 −1.23 1.29 | 0.15 | 0.00 |
| O47 | 2.61 | 1.33 −0.18 2.24 | 0.16 | 0.00 |
| O24 | 2.68 | −1.37 1.79 −1.45 | 0.14 | 0.00 |
| Ag72 | 2.78 | −0.32 −2.73 0.43 | 0.06 | 0.00 |
| Ag65 | 2.82 | 0.34 −1.20 −2.53 | 0.08 | 0.00 |
| K62 | 3.11 | 2.88 1.08 0.51 | 0.27 | 0.00 |
| K55 | 3.13 | −2.91 1.02 0.56 | 0.24 | 0.00 |
| Pb89 | 3.34 | −0.61 −0.64 3.22 | 0.11 | 0.00 |
| Pb92 | 3.35 | 0.59 2.29 −2.38 | 0.09 | 0.00 |
| O21 | 3.46 | −1.56 1.27 2.81 | 0.14 | 0.00 |
| O44 | 3.53 | 1.56 3.10 −0.64 | 0.19 | 0.00 |
| Pb91 | 4.01 | 2.39 −2.23 2.33 | 0.13 | 0.00 |
| O37 | 8.25 | 3.68 2.51 6.94 | 0.22 | 0.11 |
| O41 | 8.64 | 0.36 −3.26 7.99 | 0.14 | 0.11 |
| O39 | 9.00 | −2.82 −1.78 8.36 | 0.22 | 0.12 |
| Pb98 | 9.87 | −1.75 −3.80 8.94 | 0.02 | 0.20 |
| O36 | 10.57 | 2.66 2.57 9.91 | 0.14 | 0.10 |
| O34 | 11.18 | −0.69 −5.83 9.51 | 0.17 | 0.12 |
| O32 | 11.49 | −0.69 −3.22 11.01 | 0.20 | 0.11 |

These pairs are much closer than any of their kind in the perfect crystal: Ag–Ag at 2.78 Å.

VASP's levels round the last filled one were these, in eV.

```
 spin component 1
 k-point     1 :       0.2300   -0.2300    0.4580
  band No.  band energies     occupation
    454       2.6723      1.00000
    455       2.6963      1.00000
    456       2.7867      1.00000
    457       2.9776      1.00000
    458       3.0556      1.00000
    459       4.0553      1.00000
    460       4.7859      0.00000
    461       4.9081      0.00000
    462       4.9768      0.00000
    463       5.0036      0.00000
    464       5.0527      0.00000
    465       5.1193      0.00000
 spin component 2
 k-point     1 :       0.2300   -0.2300    0.4580
  band No.  band energies     occupation
    453       2.6829      1.00000
    454       2.7207      1.00000
    455       2.7335      1.00000
    456       2.8192      1.00000
    457       3.0393      1.00000
    458       3.1086      1.00000
    459       4.5760      0.00000
    460       4.7871      0.00000
    461       4.9093      0.00000
    462       4.9805      0.00000
    463       5.0047      0.00000
    464       5.0541      0.00000
```

The mean potential at the atoms differs from the perfect cell's so that −0.084 eV is added to each, and the perfect cell's highest filled level, 2.776 eV, is taken away. The shares are from VASP's projections on the atoms.

| Spin | Band | Level (eV) | Filling | Atoms spanned | Largest shares |
|---|---|---|---|---|---|
| up | 457 | 0.12 | 1.00 | 16.2 | Au75 12%, O39 10%, Au79 9% |
| up | 458 | 0.20 | 1.00 | 19.7 | Au79 11%, Au75 8%, O34 8% |
| up | 459 | 1.19 | 1.00 | 7.7 | Pb98 26%, O34 11%, O39 11% |
| up | 460 | 1.93 | 0.00 | 42.1 | Pb90 6%, Pb82 5%, Pb102 5% |
| down | 457 | 0.18 | 1.00 | 15.8 | Au75 12%, O39 12%, O10 9% |
| down | 458 | 0.25 | 1.00 | 18.1 | Au79 11%, O34 10%, O32 8% |
| down | 459 | 1.72 | 0.00 | 8.1 | Pb98 26%, O34 10%, O39 10% |
| down | 460 | 1.93 | 0.00 | 42 | Pb90 6%, Pb102 5%, Pb82 5% |

VASP's potentials at the atoms were these, in eV.

```
       1 -75.2352       2 -75.1674       3 -74.9992       4 -74.9153       5 -75.2060
       6 -75.0281       7 -75.0872       8 -74.8471       9 -74.9574      10 -74.7557
      11 -75.0610      12 -74.6681      13 -74.5346      14 -74.9034      15 -74.7820
      16 -75.2507      17 -74.6569      18 -75.0735      19 -74.9536      20 -74.9620
      21 -75.1703      22 -75.0436      23 -75.0131      24 -75.2527      25 -75.3574
      26 -75.1548      27 -75.0010      28 -74.9044      29 -75.1578      30 -75.0092
      31 -75.0499      32 -74.5949      33 -74.9709      34 -74.5641      35 -75.0735
      36 -74.4146      37 -74.3357      38 -74.8973      39 -74.5945      40 -75.1410
      41 -74.4099      42 -75.0482      43 -75.2292      44 -75.0231      45 -75.1136
      46 -75.3261      47 -75.0837      48 -75.1575      49 -13.2290      50 -13.0483
      51 -12.9215      52 -12.8168      53 -12.8335      54 -12.8735      55 -12.7246
      56 -13.1725      57 -13.0351      58 -12.8481      59 -12.8014      60 -12.7815
      61 -12.8261      62 -12.7373      63 -12.8490      64 -79.4936      65 -80.0054
      66 -79.7739      67 -79.5935      68 -79.8493      69 -79.9303      70 -79.7555
      71 -79.6067      72 -79.9845      73 -74.9333      74 -74.6251      75 -74.4613
      76 -74.7847      77 -74.9234      78 -74.6183      79 -74.4535      80 -74.8386
      81 -99.4512      82 -99.5834      83 -99.2815      84 -99.0135      85 -99.4363
      86 -98.9380      87 -99.4229      88 -98.9676      89 -99.2541      90 -99.5976
      91 -99.4047      92 -99.3552      93 -99.4555      94 -99.6337      95 -99.2949
      96 -99.0251      97 -99.4310      98 -98.5966      99 -99.4614     100 -98.9681
     101 -99.2954     102 -99.5476     103 -99.4822     104 -99.3945
```

The point-charge model gives +0.027 eV for the images. Beyond 4.39 Å the 85 far atoms' potentials differ from the model's by −0.183 V, with a scatter of 0.357 V. So E_corr = 0.027 − (−1)(−0.183) = −0.156 eV.

E_defect − E_perfect = −2400.3462 − (−2392.2462) = −8.100 eV.

With the second sampling of k the same atoms gave this.

```
   1 F= -.24001528E+04 E0= -.24001528E+04  d E =-.297280E-16  mag=     0.9997
```

There the difference is −2400.1528 − (−2392.0623) = −8.090 eV. The error bar is √(0.010² + 0.357² + 0.001²), which is rounded to 0.36 eV.

Against the pure elements, with E_F = 0, E_f = −8.100 + (−0.156) + (−5.710) − (−21.035) + (−1)(2.382) = 4.69 ± 0.36 eV. It becomes 4.69 + (−2.15) − (0.02) = 2.52 eV when Ag-rich and 4.69 + (−2.15) − (−0.07) = 2.61 eV when Ag-poor.

##### Charge −2

VASP printed this energy after each step of the relaxation, in eV, and then these last iterations.

```
   1 F= -.23947448E+04 E0= -.23947393E+04  d E =-.110468E-01
   1 F= -.23949709E+04 E0= -.23949679E+04  d E =-.239497E+04
   2 F= -.23950471E+04 E0= -.23950445E+04  d E =-.239505E+04
   3 F= -.23950950E+04 E0= -.23950926E+04  d E =-.239509E+04
   4 F= -.23951363E+04 E0= -.23951346E+04  d E =-.239514E+04
   5 F= -.23951735E+04 E0= -.23951724E+04  d E =-.239517E+04
   6 F= -.23952453E+04 E0= -.23952447E+04  d E =-.239525E+04
   7 F= -.23951796E+04 E0= -.23951796E+04  d E =-.239518E+04
   8 F= -.23955547E+04 E0= -.23955542E+04  d E =-.239555E+04
   9 F= -.23954726E+04 E0= -.23954726E+04  d E =-.239547E+04
  10 F= -.23957773E+04 E0= -.23957773E+04  d E =-.239578E+04
  11 F= -.23958790E+04 E0= -.23958790E+04  d E =-.239588E+04
  12 F= -.23959672E+04 E0= -.23959672E+04  d E =-.239597E+04
  13 F= -.23960495E+04 E0= -.23960495E+04  d E =-.239605E+04
  14 F= -.23960734E+04 E0= -.23960734E+04  d E =-.239607E+04
  15 F= -.23960930E+04 E0= -.23960930E+04  d E =-.239609E+04
  16 F= -.23961215E+04 E0= -.23961215E+04  d E =-.239612E+04
  17 F= -.23961496E+04 E0= -.23961496E+04  d E =-.239615E+04
  18 F= -.23961651E+04 E0= -.23961651E+04  d E =-.239617E+04
  19 F= -.23962159E+04 E0= -.23962159E+04  d E =-.239622E+04
  20 F= -.23963022E+04 E0= -.23963022E+04  d E =-.239630E+04
  21 F= -.23963331E+04 E0= -.23963331E+04  d E =-.239633E+04
  22 F= -.23962367E+04 E0= -.23962367E+04  d E =-.239624E+04
  23 F= -.23964214E+04 E0= -.23964214E+04  d E =-.239642E+04
  24 F= -.23964517E+04 E0= -.23964517E+04  d E =-.239645E+04
  25 F= -.23964655E+04 E0= -.23964655E+04  d E =-.239647E+04
  26 F= -.23964782E+04 E0= -.23964782E+04  d E =-.239648E+04
  27 F= -.23964833E+04 E0= -.23964833E+04  d E =-.239648E+04
  28 F= -.23964874E+04 E0= -.23964874E+04  d E =-.239649E+04
  29 F= -.23964923E+04 E0= -.23964923E+04  d E =-.239649E+04
  30 F= -.23964951E+04 E0= -.23964951E+04  d E =-.239650E+04
  31 F= -.23964966E+04 E0= -.23964966E+04  d E =-.239650E+04
   1 F= -.23964981E+04 E0= -.23964981E+04  d E =-.304679E-15

       N       E                     dE             d eps       ncg     rms          rms(c)
...
DAV:   8    -0.239649841487E+04    0.19132E-05   -0.50700E-03  1064   0.155E-01    0.184E-01
DAV:   9    -0.239649833066E+04    0.84210E-04   -0.10011E-02   928   0.207E-01    0.130E-01
DAV:  10    -0.239649871136E+04   -0.38070E-03   -0.32768E-03  1224   0.146E-01    0.165E-01
DAV:  11    -0.239649814034E+04    0.57102E-03   -0.16239E-03  1024   0.112E-01    0.936E-02
DAV:  12    -0.239649808765E+04    0.52686E-04   -0.21639E-03   880   0.871E-02    0.362E-02
DAV:  13    -0.239649808690E+04    0.75018E-06   -0.24030E-04   520   0.368E-02
   1 F= -.23964981E+04 E0= -.23964981E+04  d E =-.304679E-15

  free  energy   TOTEN  =     -2396.49808690 eV
  energy  without entropy=    -2396.49808690  energy(sigma->0) =    -2396.49808690
```

It has 2 electrons more than the nominal charges would give. It started from the perfect crystal's positions, slightly shaken. In 33 steps F fell by 1.75 eV, E0 ended at −2396.4981 eV, and the largest force ended at 0.039 eV/Å. Its electrons are even in number, and this run had no unpaired spins. The relaxation and the second sampling of k took 64 min of wall time on 16 CPU cores.

Its atoms are O 1 to 48, K 49 to 63, Ag 64 to 72, Au 73 to 80 and Pb 81 to 104. These are the relaxed atoms nearest to the defect, and any others that moved far.

| Atom | From the defect (Å) | Offset x, y, z (Å) | Moved (Å) |
|---|---|---|---|
| Ag64 (the defect's) | 0.00 | 0.00 0.00 0.00 | 0.78 |
| O47 | 2.31 | 1.23 −0.52 1.89 | 0.56 |
| O46 | 2.47 | 1.63 0.28 −1.84 | 0.09 |
| O24 | 2.48 | −1.24 1.62 −1.41 | 0.20 |
| O43 | 2.51 | −1.59 −1.41 1.33 | 0.16 |
| Ag72 | 2.83 | −0.30 −2.78 0.42 | 0.08 |
| Ag65 | 2.84 | 0.45 −1.30 −2.49 | 0.09 |
| K55 | 3.08 | −2.88 0.90 0.58 | 0.23 |
| K62 | 3.15 | 2.93 0.97 0.61 | 0.32 |
| Pb92 | 3.30 | 0.70 2.18 −2.37 | 0.10 |
| Pb89 | 3.30 | −0.52 −0.73 3.18 | 0.14 |
| O21 | 3.32 | −1.45 1.17 2.74 | 0.11 |
| O44 | 3.47 | 1.64 3.00 −0.62 | 0.18 |
| Pb82 | 3.96 | −2.32 0.51 −3.17 | 0.15 |
| Pb99 | 4.89 | 2.32 1.14 4.15 | 0.41 |
| K53 | 6.77 | 1.95 −2.09 6.14 | 0.30 |
| O37 | 7.11 | 3.01 1.98 6.13 | 1.40 |
| O34 | 11.25 | −5.76 0.85 9.63 | 0.46 |

VASP's levels round the last filled one were these, in eV.

```
 k-point     1 :       0.2300   -0.2300    0.4580
  band No.  band energies     occupation
    454       2.7779      2.00000
    455       2.8062      2.00000
    456       2.9495      2.00000
    457       3.1178      2.00000
    458       3.2260      2.00000
    459       3.5625      2.00000
    460       4.6554      0.00000
    461       4.8037      0.00000
    462       4.8717      0.00000
    463       4.8932      0.00000
    464       4.9528      0.00000
    465       5.0941      0.00000
```

The mean potential at the atoms differs from the perfect cell's so that −0.097 eV is added to each, and the perfect cell's highest filled level, 2.776 eV, is taken away. The shares are from VASP's projections on the atoms.

| Band | Level (eV) | Filling | Atoms spanned | Largest shares |
|---|---|---|---|---|
| 457 | 0.25 | 1.00 | 22.9 | O37 10%, O10 7%, O34 7% |
| 458 | 0.35 | 1.00 | 11.1 | O34 21%, Au79 15%, O15 8% |
| 459 | 0.69 | 1.00 | 9.8 | O34 17%, Pb98 16%, O39 15% |
| 460 | 1.78 | 0.00 | 37.3 | Pb90 6%, Pb82 5%, Pb92 5% |
| 461 | 1.93 | 0.00 | 28.1 | Pb92 12%, Pb95 5%, O46 5% |

VASP's potentials at the atoms were these, in eV.

```
       1 -75.3809       2 -75.3306       3 -75.1391       4 -75.0297       5 -75.3277
       6 -75.1754       7 -75.2339       8 -74.7228       9 -75.1248      10 -74.7142
      11 -75.2418      12 -74.5473      13 -74.3958      14 -74.7552      15 -74.7020
      16 -74.9967      17 -74.5236      18 -74.7601      19 -74.6948      20 -75.0714
      21 -74.9960      22 -75.1732      23 -74.8300      24 -75.5009      25 -75.4224
      26 -75.3314      27 -75.1129      28 -75.0493      29 -75.2473      30 -75.1747
      31 -75.1911      32 -74.5520      33 -75.1239      34 -74.0573      35 -75.2319
      36 -74.0223      37 -74.2454      38 -74.6615      39 -74.3118      40 -75.0083
      41 -74.0280      42 -74.8809      43 -74.9329      44 -75.1148      45 -74.9246
      46 -75.3843      47 -74.7247      48 -75.2726      49 -13.4243      50 -13.2332
      51 -12.9531      52 -12.8355      53 -12.6903      54 -12.8377      55 -12.7602
      56 -13.3460      57 -13.2302      58 -12.8591      59 -12.7917      60 -12.5745
      61 -12.9257      62 -12.7389      63 -12.8413      64 -79.3159      65 -80.1616
      66 -79.9181      67 -79.5338      68 -79.8501      69 -80.0603      70 -79.8951
      71 -79.4288      72 -79.8945      73 -75.1032      74 -74.6715      75 -74.4072
      76 -74.6420      77 -75.0930      78 -74.6831      79 -74.3601      80 -74.7363
      81 -99.6580      82 -99.7573      83 -99.4569      84 -98.7839      85 -99.5971
      86 -98.8420      87 -99.2670      88 -98.7937      89 -99.1055      90 -99.8091
      91 -99.1177      92 -99.5194      93 -99.6539      94 -99.7238      95 -99.4666
      96 -98.9010      97 -99.6175      98 -98.4815      99 -99.0013     100 -98.8332
     101 -99.0900     102 -99.6774     103 -99.2702     104 -99.5260
```

The point-charge model gives +0.109 eV for the images. Beyond 4.39 Å the 85 far atoms' potentials differ from the model's by −0.260 V, with a scatter of 0.566 V. So E_corr = 0.109 − (−2)(−0.260) = −0.411 eV.

E_defect − E_perfect = −2396.4981 − (−2392.2462) = −4.252 eV.

With the second sampling of k the same atoms gave this.

```
   1 F= -.23963366E+04 E0= -.23963366E+04  d E =-.185804E-18
```

There the difference is −2396.3366 − (−2392.0623) = −4.274 eV. The error bar is √(0.022² + 1.133² + 0.001²), which is rounded to 1.14 eV.

Against the pure elements, with E_F = 0, E_f = −4.252 + (−0.411) + (−5.710) − (−21.035) + (−2)(2.382) = 5.90 ± 1.14 eV. It becomes 5.90 + (−2.15) − (0.02) = 3.73 eV when Ag-rich and 5.90 + (−2.15) − (−0.07) = 3.83 eV when Ag-poor.

##### Its transition levels

Its lowest states cross where E_F = (5.90 − (2.69))/2 = 1.60 eV, from 0 to −2.

#### The Ag-on-Pb antisite, on site Pb8

##### Charge +1

VASP printed this energy after each step of the relaxation, in eV, and then these last iterations.

```
   1 F= -.23553605E+04 E0= -.23553550E+04  d E =-.108560E-01  mag=    -1.8551
   1 F= -.23566906E+04 E0= -.23566852E+04  d E =-.235669E+04  mag=    -0.5029
   2 F= -.23566184E+04 E0= -.23566126E+04  d E =-.235662E+04  mag=    -0.8651
   3 F= -.23568491E+04 E0= -.23568441E+04  d E =-.235685E+04  mag=    -0.3939
   4 F= -.23569549E+04 E0= -.23569493E+04  d E =-.235695E+04  mag=    -0.6536
   5 F= -.23569873E+04 E0= -.23569823E+04  d E =-.235699E+04  mag=    -0.6261
   6 F= -.23570177E+04 E0= -.23570122E+04  d E =-.235702E+04  mag=    -0.7237
   7 F= -.23570234E+04 E0= -.23570179E+04  d E =-.235702E+04  mag=    -0.7776
   8 F= -.23570361E+04 E0= -.23570304E+04  d E =-.235704E+04  mag=    -0.8513
   9 F= -.23570392E+04 E0= -.23570335E+04  d E =-.235704E+04  mag=    -0.8965
  10 F= -.23570409E+04 E0= -.23570352E+04  d E =-.235704E+04  mag=    -0.8580
  11 F= -.23570422E+04 E0= -.23570368E+04  d E =-.235704E+04  mag=    -0.7946
  12 F= -.23570428E+04 E0= -.23570372E+04  d E =-.235704E+04  mag=    -0.8151
   1 F= -.23570477E+04 E0= -.23570449E+04  d E =-.559107E-02  mag=    -0.0434

       N       E                     dE             d eps       ncg     rms          rms(c)
...
DAV:   5    -0.235704698308E+04    0.26424E-03   -0.45444E-02  2528   0.621E-01    0.562E-01
DAV:   6    -0.235704672984E+04    0.25324E-03   -0.10115E-02  2432   0.262E-01    0.401E-01
DAV:   7    -0.235704670057E+04    0.29269E-04   -0.49876E-03  1792   0.150E-01    0.374E-01
DAV:   8    -0.235704733817E+04   -0.63760E-03   -0.42122E-03  2344   0.150E-01    0.288E-01
DAV:   9    -0.235704754474E+04   -0.20656E-03   -0.25621E-03  2048   0.187E-01    0.144E-01
DAV:  10    -0.235704767055E+04   -0.12582E-03   -0.14088E-03  1792   0.104E-01
   1 F= -.23570477E+04 E0= -.23570449E+04  d E =-.559107E-02  mag=    -0.0434

  free  energy   TOTEN  =     -2357.04767055 eV
  energy  without entropy=    -2357.04207948  energy(sigma->0) =    -2357.04487502
```

It started from the perfect crystal's positions, with the bonds round one or two ions bent to hold the extra charge, slightly shaken. In 14 steps F fell by 1.69 eV, E0 ended at −2357.0449 eV, and the largest force ended at 0.028 eV/Å. The cell's moment is −0.01 μB. The relaxation and the second sampling of k took 47 min of wall time on 16 CPU cores.

Its atoms are O 1 to 48, K 49 to 64, Ag 65 to 73, Au 74 to 81 and Pb 82 to 104. These are the relaxed atoms nearest to the defect, and any others that moved far or hold much spin, with the moments that VASP found in their spheres.

| Atom | From the defect (Å) | Offset x, y, z (Å) | Moved (Å) | Moment (μB) |
|---|---|---|---|---|
| Ag69 (the defect's) | 0.00 | 0.00 0.00 0.00 | 0.20 | −0.30 |
| O13 | 2.16 | 1.79 0.71 −0.97 | 0.28 | −0.12 |
| O34 | 2.18 | −1.82 −0.52 1.08 | 0.36 | −0.13 |
| O41 | 2.36 | −1.06 2.11 −0.03 | 0.23 | −0.11 |
| O12 | 2.43 | 1.00 1.15 1.89 | 0.29 | −0.07 |
| Au76 | 3.30 | 2.51 −2.02 0.73 | 0.19 | 0.00 |
| Pb87 | 3.34 | 2.90 1.42 0.85 | 0.09 | 0.00 |
| Ag72 | 3.37 | −2.65 −0.56 −2.00 | 0.09 | 0.00 |
| Pb98 | 3.39 | −2.97 1.43 0.76 | 0.04 | 0.00 |
| Pb96 | 3.54 | −0.07 3.08 1.74 | 0.11 | 0.01 |
| K59 | 3.61 | −0.54 −0.24 3.56 | 0.10 | 0.00 |
| K53 | 3.63 | 0.51 3.00 −1.98 | 0.11 | 0.00 |
| Ag67 | 3.67 | 3.05 −0.62 −1.94 | 0.26 | −0.02 |
| Au80 | 3.71 | −3.03 −2.05 0.61 | 0.30 | −0.04 |

VASP's levels round the last filled one were these, in eV.

```
 spin component 1
 k-point     1 :       0.2300   -0.2300    0.4580
  band No.  band energies     occupation
    449       2.4266      1.00000
    450       2.4586      1.00000
    451       2.5050      1.00000
    452       2.5267      1.00000
    453       2.6192      1.00000
    454       2.6511      0.99713
    455       2.8317      0.00000
    456       4.6529      0.00000
    457       4.7845      0.00000
    458       4.8977      0.00000
    459       4.9458      0.00000
    460       4.9823      0.00000
 spin component 2
 k-point     1 :       0.2300   -0.2300    0.4580
  band No.  band energies     occupation
    449       2.4373      1.00000
    450       2.4547      1.00000
    451       2.4858      1.00000
    452       2.5410      1.00000
    453       2.5640      1.00000
    454       2.6731      0.88712
    455       2.7071      0.11575
    456       4.6210      0.00000
    457       4.7936      0.00000
    458       4.9037      0.00000
    459       4.9452      0.00000
    460       4.9773      0.00000
```

The mean potential at the atoms differs from the perfect cell's so that +0.098 eV is added to each, and the perfect cell's highest filled level, 2.776 eV, is taken away. The shares are from VASP's projections on the atoms.

| Spin | Band | Level (eV) | Filling | Atoms spanned | Largest shares |
|---|---|---|---|---|---|
| up | 454 | −0.03 | 1.00 | 43.4 | Au81 6%, Au77 5%, Ag73 4% |
| up | 455 | 0.15 | 0.00 | 5.7 | Ag69 37%, O34 10%, O13 10% |
| down | 454 | −0.01 | 0.89 | 42.8 | Au81 5%, Au76 5%, Au77 5% |
| down | 455 | 0.03 | 0.12 | 43.3 | Au78 5%, Au74 5%, Ag71 4% |
| down | 456 | 1.94 | 0.00 | 18.9 | Pb98 16%, Pb87 6%, O37 6% |

The orbital that holds the hole, or part of it, spans 43.3 atoms and lies near the valence band's edge, so the hole has gone to the band. From this start the defect doesn't localise that carrier, so this isn't counted as a charge state of its own. The carrier is taken as free, which leaves out any weaker binding.

##### Charge +1, another start, started with one Pb oxidised by two

VASP printed this energy after each step of the relaxation, in eV, and then these last iterations.

```
   1 F= -.23562894E+04 E0= -.23562810E+04  d E =-.167153E-01
   1 F= -.23568982E+04 E0= -.23568901E+04  d E =-.235690E+04
   2 F= -.23569338E+04 E0= -.23569262E+04  d E =-.235693E+04
   3 F= -.23569572E+04 E0= -.23569499E+04  d E =-.235696E+04
   4 F= -.23569593E+04 E0= -.23569521E+04  d E =-.235696E+04
   5 F= -.23569640E+04 E0= -.23569570E+04  d E =-.235696E+04
   6 F= -.23569647E+04 E0= -.23569579E+04  d E =-.235696E+04
   1 F= -.23569658E+04 E0= -.23569592E+04  d E =-.132532E-01

       N       E                     dE             d eps       ncg     rms          rms(c)
...
DAV:   9    -0.235696928380E+04    0.30148E-02   -0.23860E-01  1104   0.580E-01    0.123E+00
DAV:  10    -0.235696769809E+04    0.15857E-02   -0.14311E-02  1136   0.224E-01    0.898E-01
DAV:  11    -0.235696641888E+04    0.12792E-02   -0.37777E-03   880   0.116E-01    0.647E-01
DAV:  12    -0.235696562574E+04    0.79314E-03   -0.72167E-03   880   0.976E-02    0.138E-01
DAV:  13    -0.235696583754E+04   -0.21180E-03   -0.20003E-03   664   0.595E-02    0.162E-01
DAV:  14    -0.235696584269E+04   -0.51499E-05   -0.19529E-04   512   0.391E-02
   1 F= -.23569658E+04 E0= -.23569592E+04  d E =-.132532E-01

  free  energy   TOTEN  =     -2356.96584269 eV
  energy  without entropy=    -2356.95258949  energy(sigma->0) =    -2356.95921609
```

It started from the atoms of charge 0, with that cation's neighbours drawn in. In 8 steps F fell by 0.68 eV, E0 ended at −2356.9592 eV, and the largest force ended at 0.024 eV/Å. Its electrons are even in number, and this run had no unpaired spins. The relaxation and the second sampling of k took 53 min of wall time on 16 CPU cores.

Its atoms are O 1 to 48, K 49 to 64, Ag 65 to 73, Au 74 to 81 and Pb 82 to 104. These are the relaxed atoms nearest to the defect, and any others that moved far.

| Atom | From the defect (Å) | Offset x, y, z (Å) | Moved (Å) |
|---|---|---|---|
| Ag69 (the defect's) | 0.00 | 0.00 0.00 0.00 | 0.16 |
| O13 | 2.20 | 1.84 0.73 −0.97 | 0.25 |
| O34 | 2.22 | −1.86 −0.48 1.11 | 0.31 |
| O41 | 2.45 | −1.08 2.20 0.00 | 0.30 |
| O12 | 2.48 | 1.02 1.19 1.92 | 0.30 |
| Au76 | 3.31 | 2.54 −1.99 0.76 | 0.16 |
| Pb87 | 3.34 | 2.89 1.44 0.85 | 0.09 |
| Ag72 | 3.34 | −2.65 −0.52 −1.97 | 0.09 |
| Pb98 | 3.40 | −2.95 1.47 0.79 | 0.04 |
| Pb96 | 3.59 | −0.04 3.13 1.76 | 0.11 |
| K59 | 3.60 | −0.53 −0.20 3.55 | 0.12 |
| K53 | 3.61 | 0.52 2.98 −1.96 | 0.09 |
| Ag67 | 3.69 | 3.09 −0.61 −1.92 | 0.25 |
| Au80 | 3.72 | −3.07 −2.02 0.64 | 0.26 |

VASP's levels round the last filled one were these, in eV.

```
 k-point     1 :       0.2300   -0.2300    0.4580
  band No.  band energies     occupation
    449       2.4327      2.00000
    450       2.4561      2.00000
    451       2.5066      2.00000
    452       2.5270      2.00000
    453       2.6172      1.99954
    454       2.6521      1.69888
    455       2.6814      0.30158
    456       4.6693      0.00000
    457       4.7821      0.00000
    458       4.8907      0.00000
    459       4.9432      0.00000
    460       4.9809      0.00000
```

The mean potential at the atoms differs from the perfect cell's so that +0.103 eV is added to each, and the perfect cell's highest filled level, 2.776 eV, is taken away. The shares are from VASP's projections on the atoms.

| Band | Level (eV) | Filling | Atoms spanned | Largest shares |
|---|---|---|---|---|
| 454 | −0.02 | 0.85 | 39.5 | Ag69 7%, Ag68 5%, Ag70 4% |
| 455 | 0.01 | 0.15 | 26.6 | Ag69 12%, Au80 5%, Au76 5% |

The orbital that holds the hole, or part of it, spans 26.6 atoms and lies near the valence band's edge, so the hole has gone to the band. From this start the defect doesn't localise that carrier, so this isn't counted as a charge state of its own. The carrier is taken as free, which leaves out any weaker binding.

##### Charge 0

VASP printed this energy after each step of the relaxation, in eV, and then these last iterations.

```
   1 F= -.23539195E+04 E0= -.23539190E+04  d E =-.113598E-02  mag=     0.9837
   1 F= -.23542348E+04 E0= -.23542343E+04  d E =-.235423E+04  mag=     1.0083
   2 F= -.23543021E+04 E0= -.23543016E+04  d E =-.235430E+04  mag=     1.0010
   3 F= -.23543166E+04 E0= -.23543162E+04  d E =-.235432E+04  mag=     0.9986
   4 F= -.23543258E+04 E0= -.23543253E+04  d E =-.235433E+04  mag=     0.9977
   5 F= -.23543330E+04 E0= -.23543326E+04  d E =-.235433E+04  mag=     1.0007
   6 F= -.23543371E+04 E0= -.23543371E+04  d E =-.235434E+04  mag=     1.0006
   7 F= -.23543402E+04 E0= -.23543401E+04  d E =-.235434E+04  mag=     0.9988
   8 F= -.23543413E+04 E0= -.23543412E+04  d E =-.235434E+04  mag=     0.9986
   9 F= -.23543422E+04 E0= -.23543421E+04  d E =-.235434E+04  mag=     0.9992
   1 F= -.23543423E+04 E0= -.23543421E+04  d E =-.275227E-03  mag=     0.9926

       N       E                     dE             d eps       ncg     rms          rms(c)
...
DAV:   6    -0.235434618694E+04    0.70712E-02   -0.55324E-02  2224   0.735E-01    0.855E-01
DAV:   7    -0.235434546659E+04    0.72035E-03   -0.22054E-02  2632   0.364E-01    0.765E-01
DAV:   8    -0.235434241952E+04    0.30471E-02   -0.12913E-02  2120   0.498E-01    0.274E-01
DAV:   9    -0.235434213132E+04    0.28820E-03   -0.96468E-03  2680   0.281E-01    0.138E-01
DAV:  10    -0.235434228699E+04   -0.15567E-03   -0.41985E-03  2152   0.159E-01    0.108E-01
DAV:  11    -0.235434226193E+04    0.25064E-04   -0.68358E-04  1320   0.104E-01
   1 F= -.23543423E+04 E0= -.23543421E+04  d E =-.275227E-03  mag=     0.9926

  free  energy   TOTEN  =     -2354.34226193 eV
  energy  without entropy=    -2354.34198670  energy(sigma->0) =    -2354.34212431
```

It has 1 hole more than the nominal charges would give. It started from PET-MAD's structure, with the bonds round one or two ions bent to hold the extra charge, slightly shaken. In 11 steps F fell by 0.42 eV, E0 ended at −2354.3421 eV, and the largest force ended at 0.026 eV/Å. The cell's moment is 1.00 μB. The relaxation and the second sampling of k took 49 min of wall time on 16 CPU cores.

Its atoms are O 1 to 48, K 49 to 64, Ag 65 to 73, Au 74 to 81 and Pb 82 to 104. These are the relaxed atoms nearest to the defect, and any others that moved far or hold much spin, with the moments that VASP found in their spheres.

| Atom | From the defect (Å) | Offset x, y, z (Å) | Moved (Å) | Moment (μB) |
|---|---|---|---|---|
| Ag69 (the defect's) | 0.00 | 0.00 0.00 0.00 | 0.19 | 0.28 |
| O13 | 2.17 | 1.80 0.72 −0.97 | 0.27 | 0.12 |
| O34 | 2.19 | −1.83 −0.51 1.09 | 0.34 | 0.12 |
| O41 | 2.37 | −1.06 2.12 −0.03 | 0.24 | 0.10 |
| O12 | 2.42 | 0.99 1.15 1.89 | 0.29 | 0.06 |
| Au76 | 3.30 | 2.50 −2.02 0.73 | 0.20 | 0.03 |
| Pb87 | 3.33 | 2.89 1.42 0.85 | 0.09 | 0.00 |
| Ag72 | 3.36 | −2.64 −0.56 −2.00 | 0.09 | 0.01 |
| Pb98 | 3.39 | −2.97 1.44 0.76 | 0.05 | 0.00 |
| Pb96 | 3.55 | −0.08 3.08 1.75 | 0.12 | 0.00 |
| K59 | 3.61 | −0.53 −0.23 3.56 | 0.10 | 0.00 |
| K53 | 3.62 | 0.51 2.99 −1.98 | 0.10 | 0.00 |
| Ag67 | 3.68 | 3.07 −0.61 −1.95 | 0.25 | 0.02 |
| Au80 | 3.72 | −3.04 −2.05 0.62 | 0.29 | 0.06 |

VASP's levels round the last filled one were these, in eV.

```
 spin component 1
 k-point     1 :       0.2300   -0.2300    0.4580
  band No.  band energies     occupation
    450       2.4662      1.00000
    451       2.4818      1.00000
    452       2.5321      1.00000
    453       2.5716      1.00000
    454       2.6393      1.00000
    455       2.7071      0.99909
    456       4.5950      0.00000
    457       4.8024      0.00000
    458       4.8881      0.00000
    459       4.9488      0.00000
    460       4.9695      0.00000
    461       5.0048      0.00000
 spin component 2
 k-point     1 :       0.2300   -0.2300    0.4580
  band No.  band energies     occupation
    449       2.4704      1.00000
    450       2.4921      1.00000
    451       2.5403      1.00000
    452       2.5756      1.00000
    453       2.6483      1.00000
    454       2.7109      0.99780
    455       2.7899      0.00311
    456       4.6325      0.00000
    457       4.8045      0.00000
    458       4.8938      0.00000
    459       4.9602      0.00000
    460       4.9856      0.00000
```

The mean potential at the atoms differs from the perfect cell's so that +0.077 eV is added to each, and the perfect cell's highest filled level, 2.776 eV, is taken away. The shares are from VASP's projections on the atoms.

| Spin | Band | Level (eV) | Filling | Atoms spanned | Largest shares |
|---|---|---|---|---|---|
| up | 455 | 0.01 | 1.00 | 32.9 | Au74 7%, Au78 7%, Ag66 5% |
| up | 456 | 1.90 | 0.00 | 20.5 | Pb98 15%, Pb87 6%, O37 6% |
| down | 454 | 0.01 | 1.00 | 34.9 | Au74 7%, Au78 7%, Ag66 5% |
| down | 455 | 0.09 | 0.00 | 6.5 | Ag69 34%, O34 10%, O13 10% |
| down | 456 | 1.93 | 0.00 | 20.7 | Pb98 15%, Pb87 7%, O37 6% |

E_defect − E_perfect = −2354.3421 − (−2392.2462) = 37.904 eV.

With the second sampling of k the same atoms gave this.

```
   1 F= -.23542147E+04 E0= -.23542147E+04  d E =-.115230E-06  mag=     1.0005
```

There the difference is −2354.2147 − (−2392.0623) = 37.848 eV. The error bar is √(0.056² + 0.001²), which is rounded to 0.06 eV.

Against the pure elements, with E_F = 0, E_f = 37.904 − (−21.035) + (−55.900) = 3.04 ± 0.06 eV. It becomes 3.04 − (0.02) + (−1.63) = 1.39 eV when Ag-rich and 3.04 − (−0.07) + (−1.63) = 1.48 eV when Ag-poor.

##### Charge −1

VASP printed this energy after each step of the relaxation, in eV, and then these last iterations.

```
   1 F= -.23508555E+04 E0= -.23508555E+04  d E =-.504622E-23
   1 F= -.23512144E+04 E0= -.23512144E+04  d E =-.235121E+04
   2 F= -.23513770E+04 E0= -.23513770E+04  d E =-.235138E+04
   3 F= -.23514187E+04 E0= -.23514187E+04  d E =-.235142E+04
   4 F= -.23514399E+04 E0= -.23514399E+04  d E =-.235144E+04
   5 F= -.23514487E+04 E0= -.23514487E+04  d E =-.235145E+04
   6 F= -.23514519E+04 E0= -.23514519E+04  d E =-.235145E+04
   7 F= -.23514543E+04 E0= -.23514543E+04  d E =-.235145E+04
   8 F= -.23514541E+04 E0= -.23514541E+04  d E =-.235145E+04
   9 F= -.23514559E+04 E0= -.23514559E+04  d E =-.235146E+04
   1 F= -.23514542E+04 E0= -.23514542E+04  d E =-.646330E-17
   1 F= -.23514567E+04 E0= -.23514567E+04  d E =-.155793E-14

       N       E                     dE             d eps       ncg     rms          rms(c)
...
DAV:   5    -0.235145964054E+04   -0.43762E-02   -0.99269E-02  1168   0.670E-01    0.512E-01
DAV:   6    -0.235145656228E+04    0.30783E-02   -0.31836E-02  1088   0.431E-01    0.211E-01
DAV:   7    -0.235145692900E+04   -0.36672E-03   -0.12581E-02  1368   0.258E-01    0.162E-01
DAV:   8    -0.235145666851E+04    0.26050E-03   -0.16503E-03   928   0.129E-01    0.105E-01
DAV:   9    -0.235145678999E+04   -0.12148E-03   -0.48221E-03  1080   0.142E-01    0.114E-01
DAV:  10    -0.235145666948E+04    0.12051E-03   -0.10325E-03   808   0.788E-02
   1 F= -.23514567E+04 E0= -.23514567E+04  d E =-.155793E-14

  free  energy   TOTEN  =     -2351.45666948 eV
  energy  without entropy=    -2351.45666948  energy(sigma->0) =    -2351.45666948
```

At this charge every ion could keep its nominal one. It started from the perfect crystal's positions, slightly shaken. In 12 steps F fell by 0.60 eV, E0 ended at −2351.4567 eV, and the largest force ended at 0.012 eV/Å. Its electrons are even in number, and this run had no unpaired spins. The relaxation and the second sampling of k took 29 min of wall time on 16 CPU cores.

Its atoms are O 1 to 48, K 49 to 64, Ag 65 to 73, Au 74 to 81 and Pb 82 to 104. These are the relaxed atoms nearest to the defect, and any others that moved far.

| Atom | From the defect (Å) | Offset x, y, z (Å) | Moved (Å) |
|---|---|---|---|
| Ag69 (the defect's) | 0.00 | 0.00 0.00 0.00 | 0.07 |
| O13 | 2.32 | 1.92 0.83 −1.00 | 0.16 |
| O34 | 2.32 | −1.98 −0.40 1.14 | 0.24 |
| O41 | 2.55 | −1.09 2.30 0.03 | 0.31 |
| O12 | 2.55 | 1.00 1.29 1.96 | 0.32 |
| Au76 | 3.24 | 2.51 −1.89 0.81 | 0.19 |
| Ag72 | 3.29 | −2.64 −0.40 −1.93 | 0.10 |
| Pb87 | 3.34 | 2.85 1.52 0.87 | 0.13 |
| Pb98 | 3.44 | −2.96 1.57 0.81 | 0.05 |
| K59 | 3.53 | −0.56 −0.17 3.48 | 0.23 |
| K53 | 3.57 | 0.51 2.94 −1.96 | 0.15 |
| Pb96 | 3.67 | −0.05 3.22 1.76 | 0.11 |
| O38 | 3.74 | −1.46 −1.73 −2.98 | 0.02 |
| O39 | 3.74 | 1.37 −3.47 0.31 | 0.13 |

VASP's levels round the last filled one were these, in eV.

```
 k-point     1 :       0.2300   -0.2300    0.4580
  band No.  band energies     occupation
    450       2.5156      2.00000
    451       2.5867      2.00000
    452       2.6272      2.00000
    453       2.7085      2.00000
    454       2.8519      2.00000
    455       2.9755      2.00000
    456       4.6429      0.00000
    457       4.7659      0.00000
    458       4.8291      0.00000
    459       4.8504      0.00000
    460       4.8900      0.00000
    461       4.9435      0.00000
```

The mean potential at the atoms differs from the perfect cell's so that +0.070 eV is added to each, and the perfect cell's highest filled level, 2.776 eV, is taken away. The shares are from VASP's projections on the atoms.

| Band | Level (eV) | Filling | Atoms spanned | Largest shares |
|---|---|---|---|---|
| 454 | 0.15 | 1.00 | 13.5 | Au76 16%, O39 12%, O10 10% |
| 455 | 0.27 | 1.00 | 5.9 | Ag69 36%, O34 11%, O13 10% |
| 456 | 1.94 | 0.00 | 38.3 | Pb92 6%, Pb104 6%, Pb90 5% |

VASP's potentials at the atoms were these, in eV.

```
       1 -75.3953       2 -75.2682       3 -75.1661       4 -75.0046       5 -75.3203
       6 -75.1062       7 -75.1890       8 -74.8902       9 -75.0817      10 -74.9135
      11 -75.1777      12 -74.3594      13 -74.7093      14 -75.0547      15 -74.9670
      16 -75.3421      17 -74.8454      18 -75.2257      19 -75.1152      20 -75.1463
      21 -75.2704      22 -75.1880      23 -75.1422      24 -75.3059      25 -75.3918
      26 -75.2655      27 -75.1694      28 -75.0191      29 -75.3243      30 -75.1182
      31 -75.1983      32 -75.0377      33 -75.0646      34 -75.0934      35 -75.1595
      36 -74.8899      37 -74.7583      38 -75.0992      39 -74.9235      40 -75.3246
      41 -74.4335      42 -75.2081      43 -75.1135      44 -75.1419      45 -75.2998
      46 -75.1955      47 -75.1650      48 -75.3103      49 -13.3200      50 -13.1566
      51 -13.1763      52 -12.7817      53 -12.9496      54 -13.0210      55 -13.3091
      56 -13.2242      57 -13.3324      58 -13.1698      59 -13.0487      60 -13.0093
      61 -13.0564      62 -12.8752      63 -13.3329      64 -13.2312      65 -80.0927
      66 -79.8654      67 -79.7260      68 -80.0901      69 -78.6810      70 -80.0866
      71 -79.8312      72 -79.6362      73 -80.0937      74 -75.0398      75 -74.6648
      76 -74.4171      77 -75.0054      78 -75.0527      79 -74.7348      80 -74.6487
      81 -74.9995      82 -99.5644      83 -99.7216      84 -99.4018      85 -99.1954
      86 -99.5152      87 -98.9962      88 -99.5854      89 -99.4544      90 -99.7139
      91 -99.6014      92 -99.5433      93 -99.5305      94 -99.7303      95 -99.3874
      96 -98.8943      97 -99.5516      98 -99.0808      99 -99.5842     100 -99.2881
     101 -99.4700     102 -99.7142     103 -99.5881     104 -99.5414
```

The point-charge model gives +0.027 eV for the images. Beyond 4.39 Å the 81 far atoms' potentials differ from the model's by +0.070 V, with a scatter of 0.075 V. So E_corr = 0.027 − (−1)(0.070) = +0.097 eV.

E_defect − E_perfect = −2351.4567 − (−2392.2462) = 40.790 eV.

With the second sampling of k the same atoms gave this.

```
   1 F= -.23513091E+04 E0= -.23513091E+04  d E =-.316760E-13
```

There the difference is −2351.3091 − (−2392.0623) = 40.753 eV. The error bar is √(0.036² + 0.075² + 0.000²), which is rounded to 0.09 eV.

Against the pure elements, with E_F = 0, E_f = 40.790 + (0.097) − (−21.035) + (−55.900) + (−1)(2.382) = 3.64 ± 0.09 eV. It becomes 3.64 − (0.02) + (−1.63) = 1.99 eV when Ag-rich and 3.64 − (−0.07) + (−1.63) = 2.09 eV when Ag-poor.

##### Its transition levels

Its lowest states cross where E_F = (3.64 − (3.04))/1 = 0.60 eV, from 0 to −1.

#### The Ag-on-Au antisite, on site Au2

##### Charge 0

VASP printed this energy after each step of the relaxation, in eV, and then these last iterations.

```
   1 F= -.23624241E+04 E0= -.23624241E+04  d E =-.802695E-27  mag=     0.0117
   1 F= -.23626439E+04 E0= -.23626439E+04  d E =-.236264E+04  mag=     0.0000
   2 F= -.23627984E+04 E0= -.23627984E+04  d E =-.236280E+04  mag=    -0.0000
   3 F= -.23628035E+04 E0= -.23628035E+04  d E =-.236280E+04  mag=     0.0000
   4 F= -.23628126E+04 E0= -.23628126E+04  d E =-.236281E+04  mag=     0.0000
   5 F= -.23628135E+04 E0= -.23628135E+04  d E =-.236281E+04  mag=    -0.0000
   6 F= -.23628146E+04 E0= -.23628146E+04  d E =-.236281E+04  mag=     0.0000
   1 F= -.23628152E+04 E0= -.23628152E+04  d E =-.505452E-13  mag=     0.0000

       N       E                     dE             d eps       ncg     rms          rms(c)
...
DAV:   5    -0.236281771075E+04    0.47796E-03   -0.25493E-02  2528   0.387E-01    0.255E-01
DAV:   6    -0.236281662852E+04    0.10822E-02   -0.83261E-03  2048   0.281E-01    0.121E-01
DAV:   7    -0.236281612769E+04    0.50083E-03   -0.28787E-03  2448   0.184E-01    0.938E-02
DAV:   8    -0.236281553624E+04    0.59145E-03   -0.14938E-03  1856   0.205E-01    0.644E-02
DAV:   9    -0.236281533703E+04    0.19921E-03   -0.31609E-03  2240   0.234E-01    0.888E-02
DAV:  10    -0.236281518076E+04    0.15626E-03   -0.13098E-03  1664   0.101E-01
   1 F= -.23628152E+04 E0= -.23628152E+04  d E =-.505452E-13  mag=     0.0000

  free  energy   TOTEN  =     -2362.81518076 eV
  energy  without entropy=    -2362.81518076  energy(sigma->0) =    -2362.81518076
```

It has 2 holes more than the nominal charges would give. It started from PET-MAD's structure, with the bonds round one or two ions bent to hold the extra charge, slightly shaken. In 8 steps F fell by 0.39 eV, E0 ended at −2362.8152 eV, and the largest force ended at 0.045 eV/Å. The cell's moment is 0.00 μB. The relaxation and the second sampling of k took 51 min of wall time on 16 CPU cores.

Its atoms are O 1 to 48, K 49 to 64, Ag 65 to 73, Au 74 to 80 and Pb 81 to 104. These are the relaxed atoms nearest to the defect, and any others that moved far or hold much spin, with the moments that VASP found in their spheres.

| Atom | From the defect (Å) | Offset x, y, z (Å) | Moved (Å) | Moment (μB) |
|---|---|---|---|---|
| Ag69 (the defect's) | 0.00 | 0.00 0.00 0.00 | 0.02 | 0.00 |
| O7 | 2.05 | −1.23 1.31 0.98 | 0.05 | 0.00 |
| O8 | 2.06 | 1.23 −1.32 −0.99 | 0.04 | 0.00 |
| Ag66 | 3.26 | −0.58 −1.50 2.84 | 0.01 | 0.00 |
| Au79 | 3.30 | 0.56 1.56 −2.86 | 0.03 | 0.00 |
| Pb85 | 3.36 | 2.65 0.35 2.04 | 0.02 | 0.00 |
| Pb96 | 3.39 | −2.72 −0.30 −2.01 | 0.02 | 0.00 |
| O15 | 3.43 | −0.63 0.03 −3.37 | 0.03 | 0.00 |
| O4 | 3.44 | 0.63 0.07 3.38 | 0.03 | 0.00 |
| Pb86 | 3.45 | 0.29 −1.91 −2.87 | 0.02 | 0.00 |
| Pb95 | 3.47 | −0.31 1.97 2.84 | 0.02 | 0.00 |
| K60 | 3.51 | 0.25 3.50 −0.01 | 0.04 | 0.00 |
| K52 | 3.51 | −0.29 −3.50 −0.04 | 0.04 | 0.00 |
| O12 | 3.53 | −1.71 −2.38 −1.96 | 0.02 | 0.00 |

VASP's levels round the last filled one were these, in eV. The second spin's were the same.

```
 spin component 1
 k-point     1 :       0.2300   -0.2300    0.4580
  band No.  band energies     occupation
    451       2.5267      1.00000
    452       2.5719      1.00000
    453       2.5813      1.00000
    454       2.6257      1.00000
    455       2.7273      1.00000
    456       2.7667      1.00000
    457       4.8425      0.00000
    458       4.8754      0.00000
    459       4.9452      0.00000
    460       5.0242      0.00000
    461       5.0388      0.00000
    462       5.0651      0.00000
```

The mean potential at the atoms differs from the perfect cell's so that +0.002 eV is added to each, and the perfect cell's highest filled level, 2.776 eV, is taken away. The shares are from VASP's projections on the atoms.

| Band | Level (eV) | Filling | Atoms spanned | Largest shares |
|---|---|---|---|---|
| 456 | −0.01 | 1.00 | 38.7 | Ag71 6%, Au78 5%, Au77 5% |
| 457 | 2.07 | 0.00 | 74.2 | Pb104 3%, Pb92 3%, Pb102 3% |

E_defect − E_perfect = −2362.8152 − (−2392.2462) = 29.431 eV.

With the second sampling of k the same atoms gave this.

```
   1 F= -.23626285E+04 E0= -.23626285E+04  d E =-.194989E-20  mag=     0.0007
```

There the difference is −2362.6285 − (−2392.0623) = 29.434 eV. The error bar is √(0.003² + 0.001²), which is rounded to 0.01 eV.

Against the pure elements, with E_F = 0, E_f = 29.431 − (−21.035) + (−50.383) = 0.08 ± 0.01 eV. It becomes 0.08 − (0.02) + (−0.07) = −0.01 eV when Ag-rich and 0.08 − (−0.07) + (0.03) = 0.18 eV when Ag-poor.

Another start, started with one Pb oxidised by two, ended at nearly the same energy, in 23 min of wall time on 16 CPU cores.

```
1 F= -.23628136E+04 E0= -.23628136E+04  d E =-.334091E-28
```

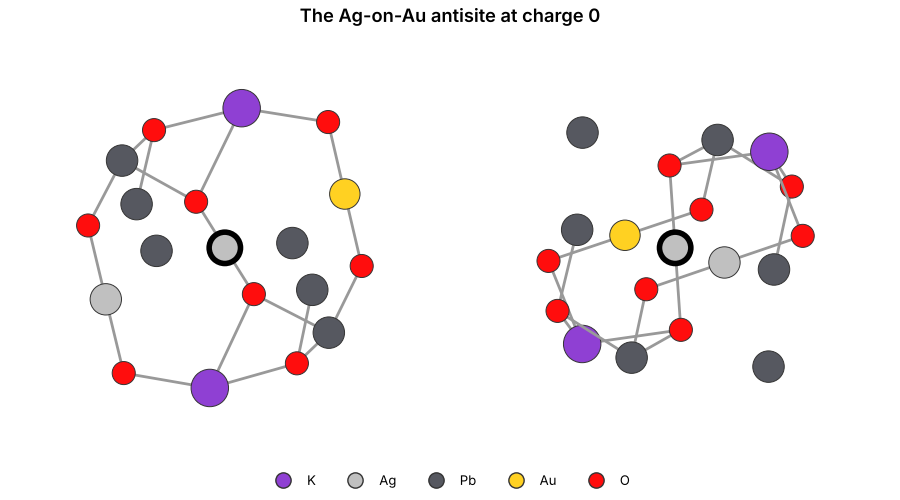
The relaxed atoms within 4.3 Å of the Ag-on-Au antisite at charge 0, in two views. The defect's own atom has a thick black ring. No atom here has moved over 0.1 Å.

##### Charge −1

VASP printed this energy after each step of the relaxation, in eV, and then these last iterations.

```
   1 F= -.23574663E+04 E0= -.23574623E+04  d E =-.814624E-02  mag=     0.8887
   1 F= -.23578633E+04 E0= -.23578598E+04  d E =-.235786E+04  mag=     0.9120
   2 F= -.23579918E+04 E0= -.23579887E+04  d E =-.235799E+04  mag=     0.9778
   3 F= -.23580071E+04 E0= -.23580041E+04  d E =-.235801E+04  mag=     0.9622
   4 F= -.23580171E+04 E0= -.23580144E+04  d E =-.235802E+04  mag=     0.9594
   5 F= -.23580537E+04 E0= -.23580516E+04  d E =-.235805E+04  mag=     0.9717
   6 F= -.23577482E+04 E0= -.23577482E+04  d E =-.235775E+04  mag=     1.0048
   7 F= -.23581469E+04 E0= -.23581462E+04  d E =-.235815E+04  mag=     0.9949
   8 F= -.23581200E+04 E0= -.23581200E+04  d E =-.235812E+04  mag=     1.0265
   9 F= -.23582575E+04 E0= -.23582575E+04  d E =-.235826E+04  mag=     0.9900
  10 F= -.23582777E+04 E0= -.23582777E+04  d E =-.235828E+04  mag=     1.0058
  11 F= -.23582940E+04 E0= -.23582940E+04  d E =-.235829E+04  mag=     0.9973
  12 F= -.23583003E+04 E0= -.23583003E+04  d E =-.235830E+04  mag=     0.9964
  13 F= -.23583033E+04 E0= -.23583033E+04  d E =-.235830E+04  mag=     1.0008
  14 F= -.23583044E+04 E0= -.23583044E+04  d E =-.235830E+04  mag=     1.0024
   1 F= -.23583051E+04 E0= -.23583051E+04  d E =-.124200E-21  mag=     1.0000

       N       E                     dE             d eps       ncg     rms          rms(c)
...
DAV:   2    -0.235831682176E+04    0.21933E-01   -0.20548E-01  2168   0.990E-01    0.695E-01
DAV:   3    -0.235830650590E+04    0.10316E-01   -0.31850E-02  2432   0.501E-01    0.355E-01
DAV:   4    -0.235830565819E+04    0.84771E-03   -0.24332E-02  2592   0.420E-01    0.208E-01
DAV:   5    -0.235830547231E+04    0.18588E-03   -0.65193E-03  2448   0.207E-01    0.127E-01
DAV:   6    -0.235830524913E+04    0.22319E-03   -0.19084E-03  1800   0.115E-01    0.634E-02
DAV:   7    -0.235830506087E+04    0.18825E-03   -0.32172E-04  1088   0.746E-02
   1 F= -.23583051E+04 E0= -.23583051E+04  d E =-.124200E-21  mag=     1.0000

  free  energy   TOTEN  =     -2358.30506087 eV
  energy  without entropy=    -2358.30506087  energy(sigma->0) =    -2358.30506087
```

It has 1 hole more than the nominal charges would give. It started from the perfect crystal's positions, with the bonds round one or two ions bent to hold the extra charge, slightly shaken. In 16 steps F fell by 0.84 eV, E0 ended at −2358.3051 eV, and the largest force ended at 0.022 eV/Å. The cell's moment is 1.00 μB. The relaxation and the second sampling of k took 93 min of wall time on 16 CPU cores.

Its atoms are O 1 to 48, K 49 to 64, Ag 65 to 73, Au 74 to 80 and Pb 81 to 104. These are the relaxed atoms nearest to the defect, and any others that moved far or hold much spin, with the moments that VASP found in their spheres.

| Atom | From the defect (Å) | Offset x, y, z (Å) | Moved (Å) | Moment (μB) |
|---|---|---|---|---|
| Ag69 (the defect's) | 0.00 | 0.00 0.00 0.00 | 0.06 | 0.00 |
| O8 | 2.04 | 1.20 −1.33 −0.97 | 0.08 | 0.00 |
| O7 | 2.05 | −1.20 1.33 0.99 | 0.08 | 0.00 |
| Ag66 | 3.23 | −0.54 −1.46 2.83 | 0.02 | 0.00 |
| Au79 | 3.33 | 0.69 1.57 −2.86 | 0.11 | 0.01 |
| Pb85 | 3.37 | 2.70 0.39 1.99 | 0.04 | 0.00 |
| Pb96 | 3.39 | −2.69 −0.26 −2.04 | 0.04 | 0.00 |
| O15 | 3.44 | −0.56 0.09 −3.39 | 0.05 | 0.00 |
| O4 | 3.45 | 0.66 0.11 3.38 | 0.02 | 0.00 |
| Pb86 | 3.46 | 0.32 −1.87 −2.89 | 0.03 | 0.00 |
| Pb95 | 3.48 | −0.27 2.01 2.82 | 0.02 | 0.00 |
| O12 | 3.50 | −1.68 −2.34 −1.99 | 0.01 | 0.00 |
| K52 | 3.51 | −0.27 −3.50 −0.08 | 0.10 | 0.00 |
| K60 | 3.53 | 0.30 3.52 −0.07 | 0.03 | 0.00 |
| O34 | 4.28 | 1.92 3.04 −2.31 | 0.19 | 0.12 |
| O32 | 4.84 | −4.60 −1.25 −0.83 | 0.20 | 0.11 |
| O36 | 5.06 | −1.23 4.50 −1.96 | 0.15 | 0.10 |
| O41 | 5.38 | −3.53 −1.31 −3.84 | 0.13 | 0.10 |
| Pb98 | 5.90 | 0.86 5.06 −2.90 | 0.02 | 0.20 |
| O39 | 6.25 | 5.18 0.15 −3.49 | 0.20 | 0.13 |
| O37 | 6.62 | −0.19 4.43 −4.91 | 0.20 | 0.10 |

VASP's levels round the last filled one were these, in eV.

```
 spin component 1
 k-point     1 :       0.2300   -0.2300    0.4580
  band No.  band energies     occupation
    452       2.5968      1.00000
    453       2.6460      1.00000
    454       2.7092      1.00000
    455       2.9307      1.00000
    456       3.0081      1.00000
    457       4.0319      1.00000
    458       4.6811      0.00000
    459       4.8543      0.00000
    460       4.8831      0.00000
    461       4.9049      0.00000
    462       4.9821      0.00000
    463       5.0315      0.00000
 spin component 2
 k-point     1 :       0.2300   -0.2300    0.4580
  band No.  band energies     occupation
    451       2.6089      1.00000
    452       2.6623      1.00000
    453       2.6859      1.00000
    454       2.7552      1.00000
    455       2.9922      1.00000
    456       3.0641      1.00000
    457       4.5509      0.00000
    458       4.6828      0.00000
    459       4.8553      0.00000
    460       4.8834      0.00000
    461       4.9100      0.00000
    462       4.9833      0.00000
```

The mean potential at the atoms differs from the perfect cell's so that −0.011 eV is added to each, and the perfect cell's highest filled level, 2.776 eV, is taken away. The shares are from VASP's projections on the atoms.

| Spin | Band | Level (eV) | Filling | Atoms spanned | Largest shares |
|---|---|---|---|---|---|
| up | 455 | 0.14 | 1.00 | 14.9 | Au75 12%, Au79 11%, O39 10% |
| up | 456 | 0.22 | 1.00 | 19.1 | Au75 11%, Au79 10%, O39 7% |
| up | 457 | 1.24 | 1.00 | 7.6 | Pb98 26%, O39 11%, O34 11% |
| up | 458 | 1.89 | 0.00 | 34.2 | Pb104 7%, Pb92 6%, Pb102 5% |
| down | 455 | 0.20 | 1.00 | 15.1 | Au75 12%, O39 11%, Au79 10% |
| down | 456 | 0.28 | 1.00 | 18.4 | Au75 10%, Au79 9%, O39 8% |
| down | 457 | 1.76 | 0.00 | 8.2 | Pb98 26%, O39 10%, O34 10% |
| down | 458 | 1.90 | 0.00 | 34.8 | Pb104 7%, Pb92 6%, Pb102 5% |

VASP's potentials at the atoms were these, in eV.

```
       1 -75.3656       2 -75.2221       3 -75.1463       4 -74.9756       5 -75.2971
       6 -75.1190       7 -74.8805       8 -74.5858       9 -75.0208      10 -74.7733
      11 -75.1018      12 -74.7012      13 -74.5880      14 -75.0035      15 -74.8258
      16 -75.2595      17 -74.6721      18 -75.1434      19 -75.0654      20 -75.1137
      21 -75.2211      22 -75.1789      23 -75.1148      24 -75.2874      25 -75.3769
      26 -75.2427      27 -75.1371      28 -74.9232      29 -75.2925      30 -75.0440
      31 -75.1364      32 -74.6417      33 -75.0040      34 -74.6079      35 -75.1361
      36 -74.4564      37 -74.3794      38 -74.9969      39 -74.5968      40 -75.2657
      41 -74.4679      42 -75.1487      43 -75.0734      44 -75.1230      45 -75.2266
      46 -75.1649      47 -75.0939      48 -75.2822      49 -13.3147      50 -13.1178
      51 -12.8588      52 -12.8420      53 -12.8874      54 -12.8854      55 -13.2693
      56 -13.1588      57 -13.2389      58 -13.0960      59 -12.8310      60 -12.8221
      61 -12.7809      62 -12.8589      63 -13.2483      64 -13.1588      65 -80.0664
      66 -79.8789      67 -79.6662      68 -80.0452      69 -79.7101      70 -80.0754
      71 -79.8119      72 -79.6916      73 -80.0347      74 -75.0265      75 -74.5065
      76 -74.9419      77 -75.0118      78 -74.6690      79 -74.5392      80 -74.9318
      81 -99.4977      82 -99.7099      83 -99.3376      84 -99.0113      85 -99.5166
      86 -98.9479      87 -99.5206      88 -99.0317      89 -99.3876      90 -99.6777
      91 -99.5266      92 -99.5134      93 -99.5375      94 -99.6980      95 -99.3285
      96 -99.0706      97 -99.4432      98 -98.6276      99 -99.5134     100 -99.0139
     101 -99.3830     102 -99.6786     103 -99.5393     104 -99.5149
```

The point-charge model gives +0.027 eV for the images. Beyond 4.39 Å the 84 far atoms' potentials differ from the model's by −0.040 V, with a scatter of 0.200 V. So E_corr = 0.027 − (−1)(−0.040) = −0.013 eV.

E_defect − E_perfect = −2358.3051 − (−2392.2462) = 33.941 eV.

With the second sampling of k the same atoms gave this.

```
   1 F= -.23581051E+04 E0= -.23581051E+04  d E =-.101885E-12  mag=     0.9997
```

There the difference is −2358.1051 − (−2392.0623) = 33.957 eV. The error bar is √(0.016² + 0.200² + 0.000²), which is rounded to 0.20 eV.

Against the pure elements, with E_F = 0, E_f = 33.941 + (−0.013) − (−21.035) + (−50.383) + (−1)(2.382) = 2.20 ± 0.20 eV. It becomes 2.20 − (0.02) + (−0.07) = 2.11 eV when Ag-rich and 2.20 − (−0.07) + (0.03) = 2.30 eV when Ag-poor.

##### Charge −2

VASP printed this energy after each step of the relaxation, in eV, and then these last iterations.

```
   1 F= -.23530558E+04 E0= -.23530483E+04  d E =-.150138E-01
   1 F= -.23531930E+04 E0= -.23531861E+04  d E =-.235319E+04
   2 F= -.23532232E+04 E0= -.23532167E+04  d E =-.235322E+04
   3 F= -.23532494E+04 E0= -.23532438E+04  d E =-.235325E+04
   4 F= -.23533055E+04 E0= -.23533013E+04  d E =-.235331E+04
   5 F= -.23533866E+04 E0= -.23533819E+04  d E =-.235339E+04
   6 F= -.23532941E+04 E0= -.23532884E+04  d E =-.235329E+04
   7 F= -.23534374E+04 E0= -.23534326E+04  d E =-.235344E+04
   8 F= -.23535338E+04 E0= -.23535326E+04  d E =-.235353E+04
   9 F= -.23535423E+04 E0= -.23535362E+04  d E =-.235354E+04
  10 F= -.23536756E+04 E0= -.23536700E+04  d E =-.235368E+04
  11 F= -.23537683E+04 E0= -.23537679E+04  d E =-.235377E+04
  12 F= -.23536428E+04 E0= -.23536428E+04  d E =-.235364E+04
  13 F= -.23538905E+04 E0= -.23538876E+04  d E =-.235389E+04
  14 F= -.23539964E+04 E0= -.23539964E+04  d E =-.235400E+04
  15 F= -.23537843E+04 E0= -.23537843E+04  d E =-.235378E+04
  16 F= -.23541072E+04 E0= -.23541072E+04  d E =-.235411E+04
  17 F= -.23541166E+04 E0= -.23541166E+04  d E =-.235412E+04
  18 F= -.23541212E+04 E0= -.23541212E+04  d E =-.235412E+04
  19 F= -.23541222E+04 E0= -.23541222E+04  d E =-.235412E+04
   1 F= -.23541237E+04 E0= -.23541237E+04  d E =-.280935E-17

       N       E                     dE             d eps       ncg     rms          rms(c)
...
DAV:   2    -0.235413959777E+04    0.27202E-01   -0.21791E-01  1096   0.112E+00    0.705E-01
DAV:   3    -0.235412543676E+04    0.14161E-01   -0.31834E-02  1200   0.611E-01    0.380E-01
DAV:   4    -0.235412441322E+04    0.10235E-02   -0.43519E-02  1392   0.551E-01    0.268E-01
DAV:   5    -0.235412392179E+04    0.49143E-03   -0.94839E-03  1240   0.236E-01    0.182E-01
DAV:   6    -0.235412371528E+04    0.20651E-03   -0.51832E-03   944   0.152E-01    0.753E-02
DAV:   7    -0.235412367486E+04    0.40417E-04   -0.11065E-03   840   0.955E-02
   1 F= -.23541237E+04 E0= -.23541237E+04  d E =-.280935E-17

  free  energy   TOTEN  =     -2354.12367486 eV
  energy  without entropy=    -2354.12367486  energy(sigma->0) =    -2354.12367486
```

At this charge every ion could keep its nominal one. It started from the perfect crystal's positions, slightly shaken. In 21 steps F fell by 1.07 eV, E0 ended at −2354.1237 eV, and the largest force ended at 0.031 eV/Å. Its electrons are even in number, and this run had no unpaired spins. The relaxation and the second sampling of k took 141 min of wall time on 16 CPU cores.

Its atoms are O 1 to 48, K 49 to 64, Ag 65 to 73, Au 74 to 80 and Pb 81 to 104. These are the relaxed atoms nearest to the defect, and any others that moved far.

| Atom | From the defect (Å) | Offset x, y, z (Å) | Moved (Å) |
|---|---|---|---|
| Ag69 (the defect's) | 0.00 | 0.00 0.00 0.00 | 0.12 |
| O8 | 2.03 | 1.19 −1.34 −0.95 | 0.17 |
| O7 | 2.06 | −1.19 1.35 0.99 | 0.11 |
| Ag66 | 3.19 | −0.51 −1.43 2.81 | 0.04 |
| Pb85 | 3.38 | 2.73 0.42 1.94 | 0.08 |
| Pb96 | 3.38 | −2.67 −0.21 −2.06 | 0.05 |
| Au79 | 3.38 | 0.81 1.60 −2.87 | 0.22 |
| O15 | 3.42 | −0.49 0.16 −3.38 | 0.10 |
| Pb86 | 3.45 | 0.34 −1.83 −2.91 | 0.04 |
| O4 | 3.46 | 0.68 0.15 3.39 | 0.04 |
| Pb95 | 3.47 | −0.24 2.04 2.80 | 0.05 |
| O12 | 3.48 | −1.65 −2.29 −2.02 | 0.02 |
| K52 | 3.53 | −0.25 −3.51 −0.13 | 0.18 |
| K60 | 3.55 | 0.35 3.53 −0.14 | 0.09 |
| O34 | 4.33 | 2.12 2.99 −2.29 | 0.39 |
| O32 | 4.67 | −4.45 −1.22 −0.70 | 0.40 |
| O39 | 6.18 | 5.04 0.28 −3.56 | 0.38 |
| O37 | 6.78 | −0.29 4.47 −5.10 | 0.41 |

VASP's levels round the last filled one were these, in eV.

```
 k-point     1 :       0.2300   -0.2300    0.4580
  band No.  band energies     occupation
    452       2.8109      2.00000
    453       2.9329      2.00000
    454       2.9841      2.00000
    455       3.2963      2.00000
    456       3.3686      2.00000
    457       3.9087      2.00000
    458       4.5000      0.00000
    459       4.6832      0.00000
    460       4.7010      0.00000
    461       4.8591      0.00000
    462       4.8713      0.00000
    463       4.9663      0.00000
```

The mean potential at the atoms differs from the perfect cell's so that −0.022 eV is added to each, and the perfect cell's highest filled level, 2.776 eV, is taken away. The shares are from VASP's projections on the atoms.

| Band | Level (eV) | Filling | Atoms spanned | Largest shares |
|---|---|---|---|---|
| 453 | 0.14 | 1.00 | 13.5 | Au75 16%, O39 13%, O37 9% |
| 454 | 0.19 | 1.00 | 17.3 | Au79 11%, O32 10%, O34 8% |
| 455 | 0.50 | 1.00 | 14.6 | Au75 12%, O39 11%, O34 10% |
| 456 | 0.57 | 1.00 | 16.4 | Au75 10%, O34 10%, Au79 10% |
| 457 | 1.11 | 1.00 | 8.9 | Pb98 20%, O39 14%, O34 13% |
| 458 | 1.70 | 0.00 | 27.1 | Pb92 8%, Pb104 8%, Pb102 6% |
| 459 | 1.89 | 0.00 | 15.2 | Pb92 17%, Pb104 12%, O24 6% |
| 460 | 1.90 | 0.00 | 32.5 | Pb104 10%, O22 5%, Pb92 5% |

VASP's potentials at the atoms were these, in eV.

```
       1 -75.5667       2 -75.2838       3 -75.3627       4 -74.9881       5 -75.5020
       6 -75.1360       7 -74.9063       8 -74.2763       9 -75.0758      10 -74.4622
      11 -75.1558      12 -74.3961      13 -74.2750      14 -75.0377      15 -74.5115
      16 -75.3275      17 -74.3551      18 -75.1953      19 -75.1347      20 -75.3221
      21 -75.2624      22 -75.3908      23 -75.1528      24 -75.5070      25 -75.5725
      26 -75.3057      27 -75.3464      28 -74.9538      29 -75.5066      30 -75.0284
      31 -75.1444      32 -74.1715      33 -75.0721      34 -74.0217      35 -75.2030
      36 -73.8681      37 -73.9068      38 -75.0326      39 -74.0182      40 -75.3337
      41 -73.8681      42 -75.2208      43 -75.1475      44 -75.3416      45 -75.2823
      46 -75.3849      47 -75.0731      48 -75.4977      49 -13.4640      50 -13.2545
      51 -12.6583      52 -12.7547      53 -12.6744      54 -12.8048      55 -13.4335
      56 -13.3020      57 -13.3744      58 -13.2340      59 -12.5397      60 -12.7415
      61 -12.5021      62 -12.7990      63 -13.3984      64 -13.3087      65 -80.2902
      66 -79.9314      67 -79.5793      68 -80.2089      69 -79.6152      70 -80.2974
      71 -79.8692      72 -79.6215      73 -80.1966      74 -75.1869      75 -74.2386
      76 -75.0129      77 -75.1697      78 -74.5880      79 -74.2682      80 -75.0043
      81 -99.5578      82 -99.9388      83 -99.3977      84 -98.6441      85 -99.5829
      86 -98.6611      87 -99.5909      88 -98.6546      89 -99.4526      90 -99.9110
      91 -99.5786      92 -99.7462      93 -99.6126      94 -99.9261      95 -99.3907
      96 -98.7327      97 -99.5025      98 -98.2381      99 -99.5727     100 -98.6677
     101 -99.4485     102 -99.9128     103 -99.6140     104 -99.7464
```

The point-charge model gives +0.109 eV for the images. Beyond 4.39 Å the 84 far atoms' potentials differ from the model's by −0.091 V, with a scatter of 0.363 V. So E_corr = 0.109 − (−2)(−0.091) = −0.074 eV.

E_defect − E_perfect = −2354.1237 − (−2392.2462) = 38.123 eV.

With the second sampling of k the same atoms gave this.

```
   1 F= -.23539306E+04 E0= -.23539306E+04  d E =-.249205E-12
```

There the difference is −2353.9306 − (−2392.0623) = 38.132 eV. The error bar is √(0.009² + 0.727² + 0.002²), which is rounded to 0.73 eV.

Against the pure elements, with E_F = 0, E_f = 38.123 + (−0.074) − (−21.035) + (−50.383) + (−2)(2.382) = 3.94 ± 0.73 eV. It becomes 3.94 − (0.02) + (−0.07) = 3.84 eV when Ag-rich and 3.94 − (−0.07) + (0.03) = 4.03 eV when Ag-poor.

##### Its transition levels

Its lowest states cross where E_F = (3.94 − (0.08))/2 = 1.93 eV, from 0 to −2.

#### The Pb vacancy, on site Pb4

##### Charge 0, started with one Pb oxidised by two

VASP printed this energy after each step of the relaxation, in eV, and then these last iterations.

```
   1 F= -.23306642E+04 E0= -.23306627E+04  d E =-.282902E-02
   1 F= -.23319264E+04 E0= -.23319262E+04  d E =-.233193E+04
   2 F= -.23320363E+04 E0= -.23320363E+04  d E =-.233204E+04
   3 F= -.23320906E+04 E0= -.23320906E+04  d E =-.233209E+04
   4 F= -.23320967E+04 E0= -.23320967E+04  d E =-.233210E+04
   5 F= -.23321048E+04 E0= -.23321048E+04  d E =-.233210E+04
   6 F= -.23321072E+04 E0= -.23321072E+04  d E =-.233211E+04
   7 F= -.23321096E+04 E0= -.23321096E+04  d E =-.233211E+04
   8 F= -.23321105E+04 E0= -.23321105E+04  d E =-.233211E+04
   9 F= -.23321125E+04 E0= -.23321125E+04  d E =-.233211E+04
  10 F= -.23321136E+04 E0= -.23321136E+04  d E =-.233211E+04
  11 F= -.23321144E+04 E0= -.23321144E+04  d E =-.233211E+04
   1 F= -.23321155E+04 E0= -.23321155E+04  d E =-.167641E-09

       N       E                     dE             d eps       ncg     rms          rms(c)
...
DAV:   5    -0.233211725661E+04   -0.17571E-02   -0.10249E-01  1200   0.781E-01    0.599E-01
DAV:   6    -0.233211505279E+04    0.22038E-02   -0.46186E-02  1152   0.502E-01    0.293E-01
DAV:   7    -0.233211572944E+04   -0.67665E-03   -0.15925E-02  1368   0.341E-01    0.228E-01
DAV:   8    -0.233211540556E+04    0.32388E-03   -0.22695E-03   984   0.151E-01    0.162E-01
DAV:   9    -0.233211532437E+04    0.81184E-04   -0.40553E-03  1056   0.166E-01    0.910E-02
DAV:  10    -0.233211546589E+04   -0.14152E-03   -0.16231E-03   872   0.890E-02
   1 F= -.23321155E+04 E0= -.23321155E+04  d E =-.167641E-09

  free  energy   TOTEN  =     -2332.11546589 eV
  energy  without entropy=    -2332.11546589  energy(sigma->0) =    -2332.11546589
```

It has 2 holes more than the nominal charges would give. It started from the atoms of charge −1, with that cation's neighbours drawn in. In 13 steps F fell by 1.45 eV, E0 ended at −2332.1155 eV, and the largest force ended at 0.040 eV/Å. Its electrons are even in number, and this run had no unpaired spins. The relaxation and the second sampling of k took 22 min of wall time on 16 CPU cores.

Its atoms are O 1 to 48, K 49 to 64, Ag 65 to 72, Au 73 to 80 and Pb 81 to 103. These are the relaxed atoms nearest to the defect, and any others that moved far.

| Atom | From the defect (Å) | Offset x, y, z (Å) | Moved (Å) |
|---|---|---|---|
| O36 | 2.44 | 1.09 −2.18 0.06 | 0.15 |
| O17 | 2.65 | −1.12 −1.30 −2.02 | 0.34 |
| O8 | 2.82 | −2.37 −1.07 1.07 | 0.33 |
| O39 | 2.84 | 2.37 0.37 −1.52 | 0.32 |
| K51 | 3.36 | −0.52 −2.57 2.11 | 0.65 |
| Pb99 | 3.41 | 0.07 −3.01 −1.59 | 0.24 |
| Au78 | 3.43 | 2.73 0.21 2.06 | 0.10 |
| K61 | 3.43 | 0.52 0.23 −3.38 | 0.47 |
| Pb97 | 3.44 | 2.95 −1.57 −0.82 | 0.08 |
| Pb85 | 3.46 | −2.95 −1.56 −0.90 | 0.05 |
| Au79 | 3.53 | −2.81 1.89 −0.98 | 0.15 |
| O31 | 3.69 | 1.53 1.52 3.00 | 0.08 |
| O34 | 3.74 | −1.56 3.36 −0.45 | 0.11 |
| Au74 | 4.02 | −3.47 0.28 2.02 | 0.23 |
| Au75 | 4.12 | 3.56 1.83 −0.97 | 0.31 |

VASP's levels round the last filled one were these, in eV.

```
 k-point     1 :       0.2300   -0.2300    0.4580
  band No.  band energies     occupation
    444       2.3150      2.00000
    445       2.3527      2.00000
    446       2.3769      2.00000
    447       2.4522      2.00000
    448       2.4784      2.00000
    449       2.5668      2.00000
    450       2.7399      0.00000
    451       4.6415      0.00000
    452       4.7062      0.00000
    453       4.7570      0.00000
    454       4.8281      0.00000
    455       4.8347      0.00000
```

The mean potential at the atoms differs from the perfect cell's so that +0.216 eV is added to each, and the perfect cell's highest filled level, 2.776 eV, is taken away. The shares are from VASP's projections on the atoms.

| Band | Level (eV) | Filling | Atoms spanned | Largest shares |
|---|---|---|---|---|
| 449 | 0.01 | 1.00 | 38.2 | Au77 6%, Ag70 6%, Au78 5% |
| 450 | 0.18 | 0.00 | 15.5 | Pb99 15%, O10 11%, O37 10% |

E_defect − E_perfect = −2332.1155 − (−2392.2462) = 60.131 eV.

With the second sampling of k the same atoms gave this.

```
   1 F= -.23319722E+04 E0= -.23319722E+04  d E =-.453191E-08
```

There the difference is −2331.9722 − (−2392.0623) = 60.090 eV. The error bar is √(0.041² + 0.001²), which is rounded to 0.04 eV.

Against the pure elements, with E_F = 0, E_f = 60.131 + (−55.900) = 4.23 ± 0.04 eV. It becomes 4.23 + (−1.63) = 2.60 eV when Ag-rich and 4.23 + (−1.63) = 2.60 eV when Ag-poor.

##### Charge 0, another start

VASP printed this energy after each step of the relaxation, in eV, and then these last iterations.

```
   1 F= -.23312502E+04 E0= -.23312473E+04  d E =-.573480E-02  mag=     0.2025
   1 F= -.23317734E+04 E0= -.23317719E+04  d E =-.233177E+04  mag=    -0.0141
   2 F= -.23320432E+04 E0= -.23320429E+04  d E =-.233204E+04  mag=    -0.0001
   3 F= -.23320729E+04 E0= -.23320728E+04  d E =-.233207E+04  mag=     0.0020
   4 F= -.23320873E+04 E0= -.23320873E+04  d E =-.233209E+04  mag=    -0.0001
   5 F= -.23320942E+04 E0= -.23320942E+04  d E =-.233209E+04  mag=    -0.0003
   6 F= -.23321001E+04 E0= -.23321001E+04  d E =-.233210E+04  mag=     0.0005
   7 F= -.23321040E+04 E0= -.23321040E+04  d E =-.233210E+04  mag=    -0.0001
   8 F= -.23321065E+04 E0= -.23321065E+04  d E =-.233211E+04  mag=     0.0007
   9 F= -.23321094E+04 E0= -.23321094E+04  d E =-.233211E+04  mag=     0.0012
  10 F= -.23321114E+04 E0= -.23321114E+04  d E =-.233211E+04  mag=     0.0010
  11 F= -.23321142E+04 E0= -.23321142E+04  d E =-.233211E+04  mag=     0.0004
  12 F= -.23321161E+04 E0= -.23321161E+04  d E =-.233212E+04  mag=    -0.0002
  13 F= -.23321139E+04 E0= -.23321139E+04  d E =-.233211E+04  mag=    -0.0001
  14 F= -.23321162E+04 E0= -.23321162E+04  d E =-.233212E+04  mag=     0.0001
  15 F= -.23321080E+04 E0= -.23321080E+04  d E =-.233211E+04  mag=     0.0001
  16 F= -.23321178E+04 E0= -.23321178E+04  d E =-.233212E+04  mag=     0.0000
   1 F= -.23321182E+04 E0= -.23321182E+04  d E =-.265112E-08  mag=     0.0000

       N       E                     dE             d eps       ncg     rms          rms(c)
...
DAV:   4    -0.233212282785E+04    0.28586E-01   -0.23790E-01  2640   0.124E+00    0.595E-01
DAV:   5    -0.233212047943E+04    0.23484E-02   -0.55558E-02  2120   0.558E-01    0.392E-01
DAV:   6    -0.233211892637E+04    0.15531E-02   -0.15459E-02  2504   0.337E-01    0.207E-01
DAV:   7    -0.233211848327E+04    0.44310E-03   -0.46259E-03  2528   0.201E-01    0.110E-01
DAV:   8    -0.233211826562E+04    0.21765E-03   -0.13023E-03  1888   0.123E-01    0.711E-02
DAV:   9    -0.233211815852E+04    0.10711E-03   -0.51274E-04  1200   0.836E-02
   1 F= -.23321182E+04 E0= -.23321182E+04  d E =-.265112E-08  mag=     0.0000

  free  energy   TOTEN  =     -2332.11815852 eV
  energy  without entropy=    -2332.11815851  energy(sigma->0) =    -2332.11815851
```

It started from PET-MAD's structure, with the bonds round one or two ions bent to hold the extra charge, slightly shaken. In 18 steps F fell by 0.87 eV, E0 ended at −2332.1182 eV, and the largest force ended at 0.022 eV/Å. The cell's moment is 0.00 μB. The relaxation and the second sampling of k took 91 min of wall time on 16 CPU cores.

Its atoms are O 1 to 48, K 49 to 64, Ag 65 to 72, Au 73 to 80 and Pb 81 to 103. These are the relaxed atoms nearest to the defect, and any others that moved far or hold much spin, with the moments that VASP found in their spheres.

| Atom | From the defect (Å) | Offset x, y, z (Å) | Moved (Å) | Moment (μB) |
|---|---|---|---|---|
| O36 | 2.45 | 1.10 −2.19 0.06 | 0.15 | 0.00 |
| O17 | 2.65 | −1.12 −1.31 −2.02 | 0.33 | 0.01 |
| O8 | 2.82 | −2.37 −1.10 1.07 | 0.33 | 0.00 |
| O39 | 2.85 | 2.38 0.36 −1.52 | 0.34 | 0.00 |
| K51 | 3.37 | −0.51 −2.58 2.11 | 0.66 | 0.00 |
| K61 | 3.40 | 0.52 0.25 −3.36 | 0.52 | 0.00 |
| Pb99 | 3.41 | 0.08 −3.01 −1.59 | 0.25 | 0.02 |
| Au78 | 3.43 | 2.74 0.19 2.06 | 0.10 | −0.01 |
| Pb97 | 3.45 | 2.96 −1.58 −0.82 | 0.08 | 0.00 |
| Pb85 | 3.46 | −2.95 −1.57 −0.91 | 0.06 | 0.00 |
| Au79 | 3.52 | −2.81 1.87 −0.99 | 0.15 | 0.00 |
| O31 | 3.68 | 1.54 1.50 2.99 | 0.08 | 0.00 |
| O34 | 3.73 | −1.56 3.35 −0.46 | 0.11 | 0.00 |
| Au74 | 4.02 | −3.47 0.26 2.01 | 0.23 | −0.01 |
| Au75 | 4.13 | 3.58 1.81 −0.98 | 0.33 | 0.00 |
| K52 | 4.97 | 3.05 3.48 1.83 | 0.31 | 0.00 |

VASP's levels round the last filled one were these, in eV.

```
 spin component 1
 k-point     1 :       0.2300   -0.2300    0.4580
  band No.  band energies     occupation
    444       2.3181      1.00000
    445       2.3581      1.00000
    446       2.3782      1.00000
    447       2.4576      1.00000
    448       2.4856      1.00000
    449       2.5751      1.00000
    450       2.7322      0.00000
    451       4.6395      0.00000
    452       4.6961      0.00000
    453       4.7577      0.00000
    454       4.8230      0.00000
    455       4.8396      0.00000
 spin component 2
 k-point     1 :       0.2300   -0.2300    0.4580
  band No.  band energies     occupation
    444       2.3166      1.00000
    445       2.3564      1.00000
    446       2.3771      1.00000
    447       2.4578      1.00000
    448       2.4837      1.00000
    449       2.5728      1.00000
    450       2.7760      0.00000
    451       4.6394      0.00000
    452       4.6999      0.00000
    453       4.7575      0.00000
    454       4.8228      0.00000
    455       4.8395      0.00000
```

The mean potential at the atoms differs from the perfect cell's so that +0.215 eV is added to each, and the perfect cell's highest filled level, 2.776 eV, is taken away. The shares are from VASP's projections on the atoms.

| Spin | Band | Level (eV) | Filling | Atoms spanned | Largest shares |
|---|---|---|---|---|---|
| up | 449 | 0.01 | 1.00 | 38.8 | Au77 6%, Ag70 6%, Au78 5% |
| up | 450 | 0.17 | 0.00 | 16.8 | Pb99 15%, O10 11%, O37 9% |
| down | 449 | 0.01 | 1.00 | 36.1 | Ag70 6%, Au77 6%, Au78 5% |
| down | 450 | 0.22 | 0.00 | 13.2 | Pb99 17%, O10 13%, O37 11% |

The orbital that holds the hole, or part of it, spans 16.8 atoms and lies near the valence band's edge, so the hole has gone to the band. Another start for this charge left no carrier in a band, and that one counts as the defect's own state. Its cell's energy is 0.00 eV higher than this, so in this functional it is only metastable.

##### Charge −1

VASP printed this energy after each step of the relaxation, in eV, and then these last iterations.

```
   1 F= -.23276447E+04 E0= -.23276447E+04  d E =-.113301E-15  mag=     1.0018
   1 F= -.23289541E+04 E0= -.23289541E+04  d E =-.232895E+04  mag=     1.0081
   2 F= -.23287611E+04 E0= -.23287611E+04  d E =-.232876E+04  mag=     1.0062
   3 F= -.23292075E+04 E0= -.23292075E+04  d E =-.232921E+04  mag=     0.9962
   4 F= -.23293707E+04 E0= -.23293707E+04  d E =-.232937E+04  mag=     0.9906
   5 F= -.23294034E+04 E0= -.23294034E+04  d E =-.232940E+04  mag=     0.9927
   6 F= -.23294245E+04 E0= -.23294245E+04  d E =-.232942E+04  mag=     0.9973
   7 F= -.23294337E+04 E0= -.23294337E+04  d E =-.232943E+04  mag=     1.0011
   8 F= -.23294405E+04 E0= -.23294405E+04  d E =-.232944E+04  mag=     0.9972
   9 F= -.23294433E+04 E0= -.23294433E+04  d E =-.232944E+04  mag=     1.0006
  10 F= -.23294446E+04 E0= -.23294446E+04  d E =-.232944E+04  mag=     1.0049
  11 F= -.23294458E+04 E0= -.23294458E+04  d E =-.232945E+04  mag=     1.0009
  12 F= -.23294469E+04 E0= -.23294469E+04  d E =-.232945E+04  mag=     1.0004
  13 F= -.23294473E+04 E0= -.23294473E+04  d E =-.232945E+04  mag=     1.0016
  14 F= -.23294479E+04 E0= -.23294479E+04  d E =-.232945E+04  mag=     1.0035
  15 F= -.23294488E+04 E0= -.23294488E+04  d E =-.232945E+04  mag=     1.0046
  16 F= -.23294522E+04 E0= -.23294522E+04  d E =-.232945E+04  mag=     1.0034
  17 F= -.23292388E+04 E0= -.23292388E+04  d E =-.232924E+04  mag=     0.9951
  18 F= -.23294547E+04 E0= -.23294547E+04  d E =-.232945E+04  mag=     1.0007
  19 F= -.23294163E+04 E0= -.23294163E+04  d E =-.232942E+04  mag=     0.9979
  20 F= -.23294611E+04 E0= -.23294611E+04  d E =-.232946E+04  mag=     0.9982
  21 F= -.23294625E+04 E0= -.23294625E+04  d E =-.232946E+04  mag=     1.0005
   1 F= -.23294654E+04 E0= -.23294654E+04  d E =-.848133E-21  mag=     1.0000

       N       E                     dE             d eps       ncg     rms          rms(c)
...
DAV:   6    -0.232946850889E+04    0.19060E-02   -0.12511E-02  2144   0.248E-01    0.170E-01
DAV:   7    -0.232946770226E+04    0.80662E-03   -0.36549E-03  2352   0.168E-01    0.118E-01
DAV:   8    -0.232946661243E+04    0.10898E-02   -0.83242E-04  1504   0.174E-01    0.664E-02
DAV:   9    -0.232946560410E+04    0.10083E-02   -0.30095E-03  2144   0.264E-01    0.625E-02
DAV:  10    -0.232946548486E+04    0.11924E-03   -0.24914E-03  2128   0.133E-01    0.833E-02
DAV:  11    -0.232946536493E+04    0.11993E-03   -0.42218E-04  1104   0.570E-02
   1 F= -.23294654E+04 E0= -.23294654E+04  d E =-.848133E-21  mag=     1.0000

  free  energy   TOTEN  =     -2329.46536493 eV
  energy  without entropy=    -2329.46536493  energy(sigma->0) =    -2329.46536493
```

It has 1 hole more than the nominal charges would give. It started from the perfect crystal's positions, with the bonds round one or two ions bent to hold the extra charge, slightly shaken. In 23 steps F fell by 1.82 eV, E0 ended at −2329.4654 eV, and the largest force ended at 0.037 eV/Å. The cell's moment is 1.00 μB. The relaxation and the second sampling of k took 150 min of wall time on 16 CPU cores.

Its atoms are O 1 to 48, K 49 to 64, Ag 65 to 72, Au 73 to 80 and Pb 81 to 103. These are the relaxed atoms nearest to the defect, and any others that moved far or hold much spin, with the moments that VASP found in their spheres.

| Atom | From the defect (Å) | Offset x, y, z (Å) | Moved (Å) | Moment (μB) |
|---|---|---|---|---|
| O36 | 2.52 | 1.11 −2.26 0.01 | 0.22 | 0.03 |
| O17 | 2.69 | −1.09 −1.37 −2.05 | 0.38 | 0.04 |
| O8 | 2.78 | −2.33 −1.06 1.09 | 0.27 | 0.01 |
| O39 | 2.82 | 2.38 0.37 −1.47 | 0.33 | 0.06 |
| K61 | 3.30 | 0.51 0.27 −3.25 | 0.60 | 0.00 |
| K51 | 3.36 | −0.49 −2.62 2.04 | 0.59 | 0.00 |
| Au79 | 3.40 | −2.68 1.86 −0.96 | 0.07 | 0.04 |
| Pb85 | 3.41 | −2.89 −1.56 −0.91 | 0.10 | 0.00 |
| Au78 | 3.44 | 2.74 0.21 2.07 | 0.10 | 0.01 |
| Pb97 | 3.46 | 2.96 −1.60 −0.82 | 0.06 | 0.00 |
| Pb99 | 3.55 | 0.10 −3.13 −1.67 | 0.12 | 0.12 |
| O31 | 3.71 | 1.54 1.53 3.01 | 0.08 | 0.00 |
| O34 | 3.71 | −1.48 3.37 −0.42 | 0.07 | 0.01 |
| Au74 | 4.00 | −3.44 0.27 2.03 | 0.18 | 0.01 |
| O10 | 4.02 | −1.85 −3.56 −0.32 | 0.24 | 0.21 |
| O37 | 4.06 | 1.95 −2.23 −2.77 | 0.08 | 0.14 |
| Au75 | 4.09 | 3.55 1.84 −0.90 | 0.30 | 0.08 |

VASP's levels round the last filled one were these, in eV.

```
 spin component 1
 k-point     1 :       0.2300   -0.2300    0.4580
  band No.  band energies     occupation
    445       2.3748      1.00000
    446       2.3941      1.00000
    447       2.4503      1.00000
    448       2.5283      1.00000
    449       2.5652      1.00000
    450       2.7410      1.00000
    451       4.5172      0.00000
    452       4.6726      0.00000
    453       4.7233      0.00000
    454       4.7383      0.00000
    455       4.8002      0.00000
    456       4.8368      0.00000
 spin component 2
 k-point     1 :       0.2300   -0.2300    0.4580
  band No.  band energies     occupation
    444       2.3694      1.00000
    445       2.4123      1.00000
    446       2.4544      1.00000
    447       2.5024      1.00000
    448       2.5472      1.00000
    449       2.7358      1.00000
    450       3.0143      0.00000
    451       4.5179      0.00000
    452       4.6759      0.00000
    453       4.7238      0.00000
    454       4.7422      0.00000
    455       4.8021      0.00000
```

The mean potential at the atoms differs from the perfect cell's so that +0.196 eV is added to each, and the perfect cell's highest filled level, 2.776 eV, is taken away. The shares are from VASP's projections on the atoms.

| Spin | Band | Level (eV) | Filling | Atoms spanned | Largest shares |
|---|---|---|---|---|---|
| up | 450 | 0.16 | 1.00 | 15.6 | Au79 14%, O34 10%, O15 10% |
| up | 451 | 1.94 | 0.00 | 36.7 | Pb103 6%, Pb91 6%, Pb101 5% |
| down | 449 | 0.16 | 1.00 | 13.9 | Au79 14%, O15 12%, O34 12% |
| down | 450 | 0.43 | 0.00 | 10 | O10 19%, Pb99 16%, O37 12% |
| down | 451 | 1.94 | 0.00 | 36.5 | Pb103 6%, Pb91 6%, Pb101 5% |

VASP's potentials at the atoms were these, in eV.

```
       1 -75.5210       2 -75.3897       3 -75.3066       4 -75.1322       5 -75.4537
       6 -75.2528       7 -75.3029       8 -74.9113       9 -75.2029      10 -75.5955
      11 -75.2468      12 -74.9162      13 -74.8007      14 -75.2447      15 -75.1169
      16 -75.4763      17 -74.5486      18 -75.3292      19 -75.2328      20 -75.2794
      21 -75.4609      22 -75.3389      23 -75.3012      24 -75.4446      25 -75.5336
      26 -75.3796      27 -75.3042      28 -75.0692      29 -75.4425      30 -75.1973
      31 -75.3079      32 -75.1342      33 -75.1677      34 -75.0048      35 -75.3084
      36 -74.5024      37 -75.1160      38 -75.2148      39 -75.0313      40 -75.4820
      41 -74.9176      42 -75.3395      43 -75.2184      44 -75.2898      45 -75.4403
      46 -75.3187      47 -75.2884      48 -75.4374      49 -13.4560      50 -13.2862
      51 -12.9920      52 -12.8968      53 -13.2342      54 -12.9016      55 -13.4591
      56 -13.3651      57 -13.3954      58 -13.2764      59 -13.2270      60 -12.8431
      61 -13.0456      62 -12.9869      63 -13.4152      64 -13.3662      65 -80.2280
      66 -79.9455      67 -79.8017      68 -80.2218      69 -80.2419      70 -79.9400
      71 -79.9691      72 -80.2181      73 -75.1947      74 -74.8668      75 -75.0751
      76 -75.1783      77 -75.1608      78 -74.7408      79 -74.6300      80 -75.1703
      81 -99.6579      82 -99.8639      83 -99.5076      84 -99.6758      85 -99.2008
      86 -99.7220      87 -99.2092      88 -99.6088      89 -99.8361      90 -99.7131
      91 -99.6726      92 -99.6916      93 -99.8478      94 -99.5117      95 -99.4335
      96 -99.5507      97 -99.1506      98 -99.7205      99 -99.1206     100 -99.5837
     101 -99.8371     102 -99.6894     103 -99.6776
```

The point-charge model gives +0.027 eV for the images. Beyond 4.39 Å the 81 far atoms' potentials differ from the model's by +0.189 V, with a scatter of 0.063 V. So E_corr = 0.027 − (−1)(0.189) = +0.216 eV.

E_defect − E_perfect = −2329.4654 − (−2392.2462) = 62.781 eV.

With the second sampling of k the same atoms gave this.

```
   1 F= -.23293329E+04 E0= -.23293329E+04  d E =-.321287E-17  mag=     0.9999
```

There the difference is −2329.3329 − (−2392.0623) = 62.729 eV. The error bar is √(0.051² + 0.063² + 0.001²), which is rounded to 0.08 eV.

Against the pure elements, with E_F = 0, E_f = 62.781 + (0.216) + (−55.900) + (−1)(2.382) = 4.71 ± 0.08 eV. It becomes 4.71 + (−1.63) = 3.09 eV when Ag-rich and 4.71 + (−1.63) = 3.09 eV when Ag-poor.

##### Charge −2

VASP printed this energy after each step of the relaxation, in eV, and then these last iterations.

```
   1 F= -.23247248E+04 E0= -.23247248E+04  d E =-.329301E-14
   1 F= -.23260960E+04 E0= -.23260960E+04  d E =-.232610E+04
   2 F= -.23263322E+04 E0= -.23263322E+04  d E =-.232633E+04
   3 F= -.23264216E+04 E0= -.23264216E+04  d E =-.232642E+04
   4 F= -.23264651E+04 E0= -.23264651E+04  d E =-.232647E+04
   5 F= -.23264879E+04 E0= -.23264879E+04  d E =-.232649E+04
   6 F= -.23264955E+04 E0= -.23264955E+04  d E =-.232650E+04
   7 F= -.23265036E+04 E0= -.23265036E+04  d E =-.232650E+04
   8 F= -.23265064E+04 E0= -.23265064E+04  d E =-.232651E+04
   1 F= -.23265077E+04 E0= -.23265077E+04  d E =-.924779E-23

       N       E                     dE             d eps       ncg     rms          rms(c)
...
DAV:   7    -0.232650887384E+04   -0.14228E-02   -0.55651E-02  1464   0.487E-01    0.300E-01
DAV:   8    -0.232650812430E+04    0.74954E-03   -0.67313E-03  1280   0.198E-01    0.218E-01
DAV:   9    -0.232650810370E+04    0.20594E-04   -0.14929E-02  1048   0.256E-01    0.169E-01
DAV:  10    -0.232650834896E+04   -0.24525E-03   -0.49608E-03  1096   0.146E-01    0.182E-01
DAV:  11    -0.232650774075E+04    0.60821E-03   -0.27318E-03  1056   0.116E-01    0.730E-02
DAV:  12    -0.232650772162E+04    0.19122E-04   -0.13061E-03   896   0.661E-02
   1 F= -.23265077E+04 E0= -.23265077E+04  d E =-.924779E-23

  free  energy   TOTEN  =     -2326.50772162 eV
  energy  without entropy=    -2326.50772162  energy(sigma->0) =    -2326.50772162
```

At this charge every ion could keep its nominal one. It started from the perfect crystal's positions, slightly shaken. In 10 steps F fell by 1.78 eV, E0 ended at −2326.5077 eV, and the largest force ended at 0.033 eV/Å. Its electrons are even in number, and this run had no unpaired spins. The relaxation and the second sampling of k took 39 min of wall time on 16 CPU cores.

Its atoms are O 1 to 48, K 49 to 64, Ag 65 to 72, Au 73 to 80 and Pb 81 to 103. These are the relaxed atoms nearest to the defect, and any others that moved far.

| Atom | From the defect (Å) | Offset x, y, z (Å) | Moved (Å) |
|---|---|---|---|
| O36 | 2.62 | 1.08 −2.38 −0.07 | 0.34 |
| O39 | 2.74 | 2.32 0.36 −1.41 | 0.27 |
| O8 | 2.75 | −2.29 −1.04 1.12 | 0.25 |
| O17 | 2.85 | −1.12 −1.51 −2.14 | 0.56 |
| K61 | 3.25 | 0.51 0.18 −3.21 | 0.59 |
| Au79 | 3.31 | −2.60 1.83 −0.94 | 0.13 |
| K51 | 3.36 | −0.50 −2.69 1.96 | 0.51 |
| Pb85 | 3.39 | −2.85 −1.60 −0.89 | 0.13 |
| Au78 | 3.43 | 2.73 0.19 2.06 | 0.12 |
| Pb97 | 3.44 | 2.91 −1.62 −0.86 | 0.07 |
| O31 | 3.70 | 1.52 1.52 3.01 | 0.10 |
| O34 | 3.70 | −1.44 3.38 −0.42 | 0.10 |
| Pb99 | 3.76 | 0.07 −3.32 −1.76 | 0.14 |
| Au74 | 4.00 | −3.42 0.27 2.06 | 0.18 |

VASP's levels round the last filled one were these, in eV.

```
 k-point     1 :       0.2300   -0.2300    0.4580
  band No.  band energies     occupation
    445       2.6681      2.00000
    446       2.6765      2.00000
    447       2.7057      2.00000
    448       2.7684      2.00000
    449       2.9806      2.00000
    450       3.0471      2.00000
    451       4.3309      0.00000
    452       4.5166      0.00000
    453       4.5235      0.00000
    454       4.6855      0.00000
    455       4.6881      0.00000
    456       4.7761      0.00000
```

The mean potential at the atoms differs from the perfect cell's so that +0.178 eV is added to each, and the perfect cell's highest filled level, 2.776 eV, is taken away. The shares are from VASP's projections on the atoms.

| Band | Level (eV) | Filling | Atoms spanned | Largest shares |
|---|---|---|---|---|
| 447 | 0.11 | 1.00 | 13.1 | O8 15%, Au79 14%, Au74 12% |
| 448 | 0.17 | 1.00 | 14.3 | Au75 16%, O39 11%, Au79 9% |
| 449 | 0.38 | 1.00 | 8.2 | Au75 23%, O10 17%, O39 15% |
| 450 | 0.45 | 1.00 | 12.8 | Au79 16%, O34 14%, O15 10% |
| 451 | 1.73 | 0.00 | 28 | Pb103 8%, Pb91 7%, Pb101 6% |
| 452 | 1.92 | 0.00 | 14.7 | Pb103 20%, O48 7%, O5 6% |
| 453 | 1.93 | 0.00 | 20.6 | Pb91 17%, O46 6%, O3 6% |

VASP's potentials at the atoms were these, in eV.

```
       1 -75.7478       2 -75.5190       3 -75.5204       4 -75.2233       5 -75.6766
       6 -75.3378       7 -75.3652       8 -74.5587       9 -75.3211      10 -74.6756
      11 -75.3745      12 -74.6005      13 -74.3899      14 -75.1978      15 -74.7879
      16 -75.4919      17 -74.0185      18 -75.3527      19 -75.2667      20 -75.4970
      21 -75.4244      22 -75.5564      23 -75.2645      24 -75.6678      25 -75.7550
      26 -75.5210      27 -75.5230      28 -75.1648      29 -75.6684      30 -75.2842
      31 -75.3545      32 -74.8539      33 -75.2848      34 -74.6439      35 -75.4273
      36 -73.9887      37 -74.3739      38 -75.1766      39 -74.4619      40 -75.4920
      41 -74.5874      42 -75.3557      43 -75.2672      44 -75.5005      45 -75.4204
      46 -75.5413      47 -75.2596      48 -75.6665      49 -13.6553      50 -13.4777
      51 -12.8044      52 -12.7303      53 -13.1229      54 -12.7639      55 -13.5838
      56 -13.4776      57 -13.5988      58 -13.4726      59 -13.1730      60 -12.7879
      61 -12.7868      62 -12.7556      63 -13.5702      64 -13.4805      65 -80.4534
      66 -80.0590      67 -79.5553      68 -80.3568      69 -80.4610      70 -80.0466
      71 -79.7117      72 -80.3637      73 -75.3870      74 -74.7587      75 -74.4341
      76 -75.1848      77 -75.3571      78 -74.6763      79 -74.2185      80 -75.1580
      81 -99.7846      82-100.1045      83 -99.6305      84 -99.7956      85 -98.8153
      86 -99.7103      87 -98.8927      88 -99.6186      89-100.0784      90 -99.7421
      91 -99.9115      92 -99.8200      93-100.0923      94 -99.6344      95 -99.1684
      96 -99.6772      97 -98.7531      98 -99.7424      99 -98.4885     100 -99.6057
     101-100.0830     102 -99.7179     103 -99.9184
```

The point-charge model gives +0.109 eV for the images. Beyond 4.39 Å the 81 far atoms' potentials differ from the model's by +0.179 V, with a scatter of 0.141 V. So E_corr = 0.109 − (−2)(0.179) = +0.466 eV.

E_defect − E_perfect = −2326.5077 − (−2392.2462) = 65.738 eV.

With the second sampling of k the same atoms gave this.

```
   1 F= -.23263680E+04 E0= -.23263680E+04  d E =-.637453E-11
```

There the difference is −2326.3680 − (−2392.0623) = 65.694 eV. The error bar is √(0.044² + 0.283² + 0.002²), which is rounded to 0.29 eV.

Against the pure elements, with E_F = 0, E_f = 65.738 + (0.466) + (−55.900) + (−2)(2.382) = 5.54 ± 0.29 eV. It becomes 5.54 + (−1.63) = 3.91 eV when Ag-rich and 5.54 + (−1.63) = 3.91 eV when Ag-poor.

##### Its transition levels

Its lowest states cross where E_F = (4.71 − (4.23))/1 = 0.48 eV, from 0 to −1 and E_F = (5.54 − (4.71))/1 = 0.83 eV, from −1 to −2.

#### The Pb interstitial, from void 8

##### Charge +2

VASP printed this energy after each step of the relaxation, in eV, and then these last iterations.

```
   1 F= -.24540585E+04 E0= -.24540585E+04  d E =-.309029E-18
   1 F= -.24543742E+04 E0= -.24543742E+04  d E =-.245437E+04
   2 F= -.24544471E+04 E0= -.24544471E+04  d E =-.245445E+04
   3 F= -.24544909E+04 E0= -.24544909E+04  d E =-.245449E+04
   4 F= -.24545104E+04 E0= -.24545104E+04  d E =-.245451E+04
   5 F= -.24545246E+04 E0= -.24545246E+04  d E =-.245452E+04
   6 F= -.24545311E+04 E0= -.24545311E+04  d E =-.245453E+04
   7 F= -.24545354E+04 E0= -.24545354E+04  d E =-.245454E+04
   8 F= -.24545380E+04 E0= -.24545380E+04  d E =-.245454E+04
   9 F= -.24545383E+04 E0= -.24545383E+04  d E =-.245454E+04
   1 F= -.24545391E+04 E0= -.24545391E+04  d E =-.177443E-27
   1 F= -.24545115E+04 E0= -.24545115E+04  d E =-.498286E-15
   1 F= -.24545413E+04 E0= -.24545413E+04  d E =-.134886E-23
   1 F= -.24545130E+04 E0= -.24545130E+04  d E =-.846186E-27
   1 F= -.24545395E+04 E0= -.24545395E+04  d E =-.110474E-21

       N       E                     dE             d eps       ncg     rms          rms(c)
...
DAV:  17    -0.245454964650E+04    0.28867E-02   -0.20383E-02  1264   0.273E-01    0.102E+00
DAV:  18    -0.245454565309E+04    0.39934E-02   -0.61885E-03  1096   0.208E-01    0.811E-01
DAV:  19    -0.245454184878E+04    0.38043E-02   -0.66391E-03  1368   0.285E-01    0.591E-01
DAV:  20    -0.245453981488E+04    0.20339E-02   -0.65922E-03   984   0.159E-01    0.399E-01
DAV:  21    -0.245453932573E+04    0.48915E-03   -0.17958E-03  1008   0.685E-02    0.341E-01
DAV:  22    -0.245453953081E+04   -0.20508E-03   -0.20280E-04   544   0.153E-01
   1 F= -.24545395E+04 E0= -.24545395E+04  d E =-.110474E-21

  free  energy   TOTEN  =     -2454.53953081 eV
  energy  without entropy=    -2454.53953081  energy(sigma->0) =    -2454.53953081
```

At this charge every ion could keep its nominal one. It started from PET-MAD's structure, slightly shaken. In 15 steps F fell by 0.48 eV, E0 ended at −2454.5395 eV, and the largest force ended at 0.034 eV/Å. Its electrons are even in number, and this run had no unpaired spins. The relaxation and the second sampling of k took 30 min of wall time on 16 CPU cores.

Its atoms are O 1 to 48, K 49 to 64, Ag 65 to 72, Au 73 to 80 and Pb 81 to 105. These are the relaxed atoms nearest to the defect, and any others that moved far.

| Atom | From the defect (Å) | Offset x, y, z (Å) | Moved (Å) |
|---|---|---|---|
| Pb105 (the defect's) | 0.00 | 0.00 0.00 0.00 |  |
| O27 | 2.34 | 0.62 −1.54 1.64 | 0.42 |
| O30 | 2.43 | 0.66 −0.95 −2.14 | 0.09 |
| O2 | 2.52 | −2.20 0.09 −1.23 | 0.21 |
| Au77 | 2.92 | 2.50 1.47 −0.29 | 0.12 |
| O1 | 3.11 | 1.28 2.75 0.68 | 0.09 |
| Pb81 | 3.12 | −0.24 1.29 −2.84 | 0.54 |
| Pb82 | 3.14 | −1.08 1.93 2.23 | 0.48 |
| Ag65 | 3.14 | 1.79 −0.04 2.58 | 0.04 |
| K57 | 3.27 | −0.93 −3.08 −0.59 | 1.18 |
| K50 | 3.33 | 2.22 −2.44 −0.45 | 0.48 |
| Au73 | 3.64 | −3.39 1.30 −0.15 | 0.28 |
| O26 | 3.83 | 3.61 0.11 −1.26 | 0.09 |
| Pb102 | 4.15 | −1.57 −1.81 3.39 | 0.16 |
| O25 | 4.56 | 0.75 −4.42 0.85 | 0.33 |
| O20 | 5.58 | 2.36 −2.55 4.37 | 0.30 |
| K51 | 6.37 | 0.30 0.67 −6.33 | 0.43 |
| K55 | 6.42 | −1.49 2.38 5.77 | 0.47 |

VASP's levels round the last filled one were these, in eV.

```
 k-point     1 :       0.2300   -0.2300    0.4580
  band No.  band energies     occupation
    457       2.8243      2.00000
    458       2.8717      2.00000
    459       2.9556      2.00000
    460       3.0081      2.00000
    461       3.0761      2.00000
    462       3.1692      2.00000
    463       4.3337      0.00000
    464       4.6184      0.00000
    465       4.8028      0.00000
    466       4.9013      0.00000
    467       5.0209      0.00000
    468       5.1323      0.00000
```

The mean potential at the atoms differs from the perfect cell's so that −0.163 eV is added to each, and the perfect cell's highest filled level, 2.776 eV, is taken away. The shares are from VASP's projections on the atoms.

| Band | Level (eV) | Filling | Atoms spanned | Largest shares |
|---|---|---|---|---|
| 461 | 0.14 | 1.00 | 23.4 | Au76 10%, O16 8%, O21 7% |
| 462 | 0.23 | 1.00 | 27.8 | Ag67 7%, Au76 7%, Au75 6% |
| 463 | 1.40 | 0.00 | 23.3 | Pb105 13%, Pb81 8%, Pb104 6% |
| 464 | 1.68 | 0.00 | 23.5 | Pb104 11%, Pb105 8%, Pb83 7% |
| 465 | 1.86 | 0.00 | 15.1 | Pb95 19%, O26 7%, O7 7% |
| 466 | 1.96 | 0.00 | 22.8 | Pb83 15%, Pb92 5%, O2 5% |

VASP's potentials at the atoms were these, in eV.

```
       1 -75.2120       2 -75.4609       3 -74.9564       4 -74.9689       5 -75.1624
       6 -75.0902       7 -75.2427       8 -74.8443       9 -75.1734      10 -74.7673
      11 -75.3590      12 -74.6121      13 -74.4744      14 -74.4448      15 -74.8396
      16 -74.7172      17 -74.6417      18 -74.6154      19 -74.5132      20 -75.0821
      21 -74.6755      22 -75.1232      23 -74.5485      24 -75.2781      25 -75.3272
      26 -75.3458      27 -75.4045      28 -75.1006      29 -75.0421      30 -75.2607
      31 -75.0641      32 -74.8504      33 -75.3324      34 -74.7729      35 -75.1449
      36 -74.6122      37 -74.5147      38 -74.4758      39 -74.8343      40 -74.7632
      41 -74.6620      42 -74.5906      43 -74.5336      44 -75.0214      45 -74.6955
      46 -75.1231      47 -74.5792      48 -75.2356      49 -13.0973      50 -13.1501
      51 -12.9165      52 -12.5815      53 -12.5108      54 -12.4192      55 -12.8605
      56 -12.6090      57 -13.5921      58 -12.9138      59 -12.8515      60 -12.6171
      61 -12.4830      62 -12.4220      63 -12.8522      64 -12.6300      65 -79.9861
      66 -79.9443      67 -79.2466      68 -79.5961      69 -79.8083      70 -79.8126
      71 -79.2875      72 -79.6825      73 -75.0702      74 -74.6110      75 -74.3565
      76 -74.3747      77 -75.3383      78 -74.5791      79 -74.3492      80 -74.3900
      81 -99.8266      82 -99.5772      83 -99.4160      84 -98.9455      85 -99.4131
      86 -98.8182      87 -98.9154      88 -98.9168      89 -98.7986      90 -99.4933
      91 -98.9451      92 -99.3449      93 -99.4724      94 -99.5921      95 -99.4139
      96 -98.9676      97 -99.6103      98 -98.8287      99 -98.9180     100 -98.9384
     101 -98.7976     102 -99.4841     103 -98.8875     104 -99.4564     105-100.3272
```

The point-charge model gives +0.109 eV for the images. Beyond 4.39 Å the 86 far atoms' potentials differ from the model's by −0.111 V, with a scatter of 0.120 V. So E_corr = 0.109 − (+2)(−0.111) = +0.331 eV.

E_defect − E_perfect = −2454.5395 − (−2392.2462) = −62.293 eV.

With the second sampling of k the same atoms gave this.

```
   1 F= -.24543727E+04 E0= -.24543727E+04  d E =-.112692E-20
```

There the difference is −2454.3727 − (−2392.0623) = −62.310 eV. The error bar is √(0.017² + 0.240² + 0.002²), which is rounded to 0.24 eV.

Against the pure elements, with E_F = 0, E_f = −62.293 + (0.331) − (−55.900) + (+2)(2.382) = −1.30 ± 0.24 eV. It becomes −1.30 − (−1.63) = 0.33 eV when Ag-rich and −1.30 − (−1.63) = 0.33 eV when Ag-poor.

##### Charge +1

VASP printed this energy after each step of the relaxation, in eV, and then these last iterations.

```
   1 F= -.24498405E+04 E0= -.24498405E+04  d E =-.525561E-21  mag=     1.0009
   1 F= -.24501600E+04 E0= -.24501600E+04  d E =-.245016E+04  mag=     1.0032
   2 F= -.24502924E+04 E0= -.24502924E+04  d E =-.245029E+04  mag=     1.0012
   3 F= -.24503722E+04 E0= -.24503722E+04  d E =-.245037E+04  mag=     1.0024
   4 F= -.24504329E+04 E0= -.24504329E+04  d E =-.245043E+04  mag=     0.9948
   5 F= -.24504784E+04 E0= -.24504784E+04  d E =-.245048E+04  mag=     1.0036
   6 F= -.24504937E+04 E0= -.24504937E+04  d E =-.245049E+04  mag=     1.0000
   7 F= -.24505015E+04 E0= -.24505015E+04  d E =-.245050E+04  mag=     1.0002
   8 F= -.24505057E+04 E0= -.24505057E+04  d E =-.245051E+04  mag=     0.9991
   9 F= -.24505071E+04 E0= -.24505071E+04  d E =-.245051E+04  mag=     0.9997
  10 F= -.24505095E+04 E0= -.24505095E+04  d E =-.245051E+04  mag=     0.9988
  11 F= -.24505119E+04 E0= -.24505119E+04  d E =-.245051E+04  mag=     1.0002
  12 F= -.24505126E+04 E0= -.24505126E+04  d E =-.245051E+04  mag=     1.0003
   1 F= -.24505135E+04 E0= -.24505135E+04  d E =-.215472E-21  mag=     1.0000

       N       E                     dE             d eps       ncg     rms          rms(c)
...
DAV:   6    -0.245051661570E+04    0.23489E-02   -0.14998E-02  2296   0.316E-01    0.134E-01
DAV:   7    -0.245051578175E+04    0.83395E-03   -0.36554E-03  2640   0.203E-01    0.107E-01
DAV:   8    -0.245051405207E+04    0.17297E-02   -0.21939E-03  1696   0.372E-01    0.518E-02
DAV:   9    -0.245051379436E+04    0.25771E-03   -0.70610E-03  2696   0.328E-01    0.127E-01
DAV:  10    -0.245051366293E+04    0.13143E-03   -0.27588E-03  2048   0.123E-01    0.121E-01
DAV:  11    -0.245051346595E+04    0.19698E-03   -0.12138E-03  1664   0.759E-02
   1 F= -.24505135E+04 E0= -.24505135E+04  d E =-.215472E-21  mag=     1.0000

  free  energy   TOTEN  =     -2450.51346595 eV
  energy  without entropy=    -2450.51346595  energy(sigma->0) =    -2450.51346595
```

It has 1 electron more than the nominal charges would give. It started from PET-MAD's structure, with the bonds round one or two ions bent to hold the extra charge, slightly shaken. In 14 steps F fell by 0.67 eV, E0 ended at −2450.5135 eV, and the largest force ended at 0.026 eV/Å. The cell's moment is 1.00 μB. The relaxation and the second sampling of k took 76 min of wall time on 16 CPU cores.

Its atoms are O 1 to 48, K 49 to 64, Ag 65 to 72, Au 73 to 80 and Pb 81 to 105. These are the relaxed atoms nearest to the defect, and any others that moved far or hold much spin, with the moments that VASP found in their spheres.

| Atom | From the defect (Å) | Offset x, y, z (Å) | Moved (Å) | Moment (μB) |
|---|---|---|---|---|
| Pb105 (the defect's) | 0.00 | 0.00 0.00 0.00 |  | 0.15 |
| O30 | 2.33 | 0.85 −1.35 −1.69 | 0.34 | 0.01 |
| O2 | 2.34 | −2.19 0.08 −0.84 | 0.09 | 0.03 |
| O27 | 3.01 | 0.87 −1.65 2.36 | 0.20 | 0.02 |
| Au77 | 3.01 | 2.64 1.42 0.23 | 0.06 | 0.01 |
| Pb81 | 3.03 | −0.16 1.62 −2.56 | 0.91 | 0.15 |
| K57 | 3.25 | −0.73 −3.17 −0.11 | 1.21 | 0.01 |
| Pb82 | 3.28 | −0.74 1.87 2.59 | 0.34 | 0.00 |
| O1 | 3.36 | 1.50 2.75 1.21 | 0.10 | 0.01 |
| K50 | 3.38 | 2.41 −2.36 0.17 | 0.32 | 0.00 |
| Au73 | 3.57 | −3.31 1.30 0.30 | 0.16 | 0.00 |
| Ag65 | 3.64 | 2.02 −0.06 3.02 | 0.05 | 0.00 |
| O26 | 3.80 | 3.72 0.05 −0.76 | 0.08 | 0.01 |
| O11 | 3.83 | −1.06 −0.16 −3.68 | 0.16 | 0.01 |
| O25 | 4.73 | 0.94 −4.42 1.38 | 0.31 | 0.00 |
| K51 | 5.89 | 0.46 0.56 −5.85 | 0.46 | 0.00 |
| K55 | 6.66 | −1.24 2.19 6.17 | 0.31 | 0.00 |

VASP's levels round the last filled one were these, in eV.

```
 spin component 1
 k-point     1 :       0.2300   -0.2300    0.4580
  band No.  band energies     occupation
    458       2.7865      1.00000
    459       2.7993      1.00000
    460       2.8797      1.00000
    461       2.9321      1.00000
    462       3.0377      1.00000
    463       3.6260      1.00000
    464       4.7412      0.00000
    465       4.8075      0.00000
    466       5.0397      0.00000
    467       5.0770      0.00000
    468       5.1786      0.00000
    469       5.2365      0.00000
 spin component 2
 k-point     1 :       0.2300   -0.2300    0.4580
  band No.  band energies     occupation
    457       2.7586      1.00000
    458       2.7905      1.00000
    459       2.8017      1.00000
    460       2.8880      1.00000
    461       2.9326      1.00000
    462       3.0404      1.00000
    463       4.2542      0.00000
    464       4.7776      0.00000
    465       4.8557      0.00000
    466       5.0571      0.00000
    467       5.1197      0.00000
    468       5.2030      0.00000
```

The mean potential at the atoms differs from the perfect cell's so that −0.166 eV is added to each, and the perfect cell's highest filled level, 2.776 eV, is taken away. The shares are from VASP's projections on the atoms.

| Spin | Band | Level (eV) | Filling | Atoms spanned | Largest shares |
|---|---|---|---|---|---|
| up | 463 | 0.68 | 1.00 | 10.1 | Pb81 21%, Pb105 20%, Ag66 5% |
| up | 464 | 1.80 | 0.00 | 25.8 | Pb95 11%, Pb83 8%, O7 4% |
| up | 465 | 1.87 | 0.00 | 21 | Pb95 13%, Pb83 10%, O33 5% |
| down | 462 | 0.10 | 1.00 | 28.5 | Au76 8%, Au80 7%, Ag67 7% |
| down | 463 | 1.31 | 0.00 | 10.9 | Pb105 20%, Pb81 19%, Pb95 5% |
| down | 464 | 1.84 | 0.00 | 27.8 | Pb83 10%, Pb95 8%, O11 4% |
| down | 465 | 1.91 | 0.00 | 22.4 | Pb95 13%, Pb83 9%, O33 5% |

VASP's potentials at the atoms were these, in eV.

```
       1 -74.9764       2 -75.5586       3 -74.7189       4 -74.8678       5 -74.9183
       6 -75.0812       7 -75.2028       8 -75.0087       9 -75.0628      10 -74.9196
      11 -75.1859      12 -74.8034      13 -74.6541      14 -74.5922      15 -74.9920
      16 -74.8329      17 -74.7981      18 -74.7170      19 -74.6272      20 -74.7736
      21 -74.8195      22 -74.8668      23 -74.6968      24 -74.9963      25 -75.0781
      26 -75.2430      27 -74.8429      28 -75.0408      29 -74.8548      30 -75.0957
      31 -75.1199      32 -75.0013      33 -75.3753      34 -74.9242      35 -75.0863
      36 -74.7794      37 -74.7073      38 -74.6142      39 -74.9548      40 -74.8557
      41 -74.8214      42 -74.6959      43 -74.6465      44 -74.7061      45 -74.8340
      46 -74.8463      47 -74.7108      48 -74.9386      49 -13.0411      50 -12.8069
      51 -13.0906      52 -12.7363      53 -12.7109      54 -12.6335      55 -12.7326
      56 -12.6068      57 -13.3025      58 -12.8289      59 -12.9488      60 -12.7423
      61 -12.6855      62 -12.6319      63 -12.7942      64 -12.6176      65 -79.6600
      66 -79.8678      67 -79.4486      68 -79.5517      69 -79.6133      70 -79.8025
      71 -79.4841      72 -79.5761      73 -74.9574      74 -74.7194      75 -74.5590
      76 -74.4996      77 -74.9994      78 -74.6432      79 -74.5467      80 -74.5159
      81 -99.6661      82 -99.3084      83 -99.3582      84 -99.1438      85 -99.4007
      86 -99.0500      87 -99.0604      88 -99.1424      89 -98.9313      90 -99.2688
      91 -99.0590      92 -99.0768      93 -99.4177      94 -99.3403      95 -99.3319
      96 -99.1917      97 -99.3657      98 -99.0508      99 -99.0641     100 -99.1543
     101 -98.9322     102 -99.2014     103 -99.0286     104 -99.1264     105 -99.7921
```

The point-charge model gives +0.027 eV for the images. Beyond 4.39 Å the 84 far atoms' potentials differ from the model's by −0.148 V, with a scatter of 0.078 V. So E_corr = 0.027 − (+1)(−0.148) = +0.175 eV.

E_defect − E_perfect = −2450.5135 − (−2392.2462) = −58.267 eV.

With the second sampling of k the same atoms gave this.

```
   1 F= -.24503645E+04 E0= -.24503645E+04  d E =-.119917E-23  mag=     1.0006
```

There the difference is −2450.3645 − (−2392.0623) = −58.302 eV. The error bar is √(0.035² + 0.078² + 0.000²), which is rounded to 0.09 eV.

Against the pure elements, with E_F = 0, E_f = −58.267 + (0.175) − (−55.900) + (+1)(2.382) = 0.19 ± 0.09 eV. It becomes 0.19 − (−1.63) = 1.82 eV when Ag-rich and 0.19 − (−1.63) = 1.82 eV when Ag-poor.

##### Charge 0

VASP printed this energy after each step of the relaxation, in eV, and then these last iterations.

```
   1 F= -.24452509E+04 E0= -.24452509E+04  d E =-.534959E-13
   1 F= -.24456394E+04 E0= -.24456394E+04  d E =-.244564E+04
   2 F= -.24458504E+04 E0= -.24458504E+04  d E =-.244585E+04
   3 F= -.24459933E+04 E0= -.24459933E+04  d E =-.244599E+04
   4 F= -.24460739E+04 E0= -.24460739E+04  d E =-.244607E+04
   5 F= -.24461092E+04 E0= -.24461092E+04  d E =-.244611E+04
   6 F= -.24461256E+04 E0= -.24461256E+04  d E =-.244613E+04
   7 F= -.24461318E+04 E0= -.24461318E+04  d E =-.244613E+04
   8 F= -.24461356E+04 E0= -.24461356E+04  d E =-.244614E+04
   9 F= -.24461400E+04 E0= -.24461400E+04  d E =-.244614E+04
  10 F= -.24461594E+04 E0= -.24461594E+04  d E =-.244616E+04
  11 F= -.24460830E+04 E0= -.24460830E+04  d E =-.244608E+04
  12 F= -.24461878E+04 E0= -.24461878E+04  d E =-.244619E+04
  13 F= -.24462195E+04 E0= -.24462195E+04  d E =-.244622E+04
  14 F= -.24462540E+04 E0= -.24462540E+04  d E =-.244625E+04
  15 F= -.24463289E+04 E0= -.24463289E+04  d E =-.244633E+04
  16 F= -.24463502E+04 E0= -.24463502E+04  d E =-.244635E+04
  17 F= -.24463671E+04 E0= -.24463671E+04  d E =-.244637E+04
  18 F= -.24463768E+04 E0= -.24463768E+04  d E =-.244638E+04
  19 F= -.24463828E+04 E0= -.24463828E+04  d E =-.244638E+04
  20 F= -.24463865E+04 E0= -.24463865E+04  d E =-.244639E+04
  21 F= -.24463874E+04 E0= -.24463874E+04  d E =-.244639E+04
   1 F= -.24463886E+04 E0= -.24463886E+04  d E =-.929189E-13

       N       E                     dE             d eps       ncg     rms          rms(c)
...
DAV:   3    -0.244638360649E+04    0.40502E-01   -0.14737E-01  1288   0.126E+00    0.690E-01
DAV:   4    -0.244638937503E+04   -0.57685E-02   -0.11640E-01  1352   0.951E-01    0.443E-01
DAV:   5    -0.244638853425E+04    0.84078E-03   -0.24068E-02  1352   0.463E-01    0.296E-01
DAV:   6    -0.244638859420E+04   -0.59951E-04   -0.12371E-02   976   0.242E-01    0.140E-01
DAV:   7    -0.244638854761E+04    0.46595E-04   -0.22313E-03   976   0.148E-01    0.102E-01
DAV:   8    -0.244638856272E+04   -0.15117E-04   -0.88779E-04   744   0.756E-02
   1 F= -.24463886E+04 E0= -.24463886E+04  d E =-.929189E-13

  free  energy   TOTEN  =     -2446.38856272 eV
  energy  without entropy=    -2446.38856272  energy(sigma->0) =    -2446.38856272
```

It has 2 electrons more than the nominal charges would give. It started from PET-MAD's structure, slightly shaken. In 23 steps F fell by 1.14 eV, E0 ended at −2446.3886 eV, and the largest force ended at 0.036 eV/Å. Its electrons are even in number, and this run had no unpaired spins. The relaxation and the second sampling of k took 62 min of wall time on 16 CPU cores.

Its atoms are O 1 to 48, K 49 to 64, Ag 65 to 72, Au 73 to 80 and Pb 81 to 105. These are the relaxed atoms nearest to the defect, and any others that moved far.

| Atom | From the defect (Å) | Offset x, y, z (Å) | Moved (Å) |
|---|---|---|---|
| Pb105 (the defect's) | 0.00 | 0.00 0.00 0.00 |  |
| O2 | 2.31 | −2.24 −0.22 −0.53 | 0.20 |
| O30 | 2.34 | 0.95 −1.55 −1.48 | 0.33 |
| Pb81 | 2.96 | −0.07 1.59 −2.49 | 1.17 |
| Au77 | 3.06 | 2.77 1.18 0.54 | 0.11 |
| Pb82 | 3.30 | −0.59 1.60 2.82 | 0.32 |
| K57 | 3.31 | −0.61 −3.25 0.15 | 1.07 |
| O1 | 3.33 | 1.60 2.48 1.54 | 0.13 |
| K50 | 3.44 | 2.43 −2.37 0.54 | 0.13 |
| Au73 | 3.50 | −3.27 1.11 0.57 | 0.14 |
| O27 | 3.53 | 1.02 −1.87 2.82 | 0.11 |
| O11 | 3.58 | −0.99 −0.35 −3.42 | 0.14 |
| Pb95 | 3.84 | 2.91 −0.82 −2.37 | 0.10 |
| O33 | 3.85 | 2.05 1.06 −3.08 | 0.14 |
| K51 | 5.62 | 0.55 0.37 −5.58 | 0.44 |
| Pb85 | 5.86 | 0.45 4.68 −3.50 | 0.31 |

VASP's levels round the last filled one were these, in eV.

```
 k-point     1 :       0.2300   -0.2300    0.4580
  band No.  band energies     occupation
    458       2.7372      2.00000
    459       2.7623      2.00000
    460       2.7998      2.00000
    461       2.8922      2.00000
    462       2.9426      2.00000
    463       4.0393      2.00000
    464       4.8885      0.00000
    465       4.9881      0.00000
    466       5.0486      0.00000
    467       5.0889      0.00000
    468       5.1961      0.00000
    469       5.2148      0.00000
```

The mean potential at the atoms differs from the perfect cell's so that −0.162 eV is added to each, and the perfect cell's highest filled level, 2.776 eV, is taken away. The shares are from VASP's projections on the atoms.

| Band | Level (eV) | Filling | Atoms spanned | Largest shares |
|---|---|---|---|---|
| 463 | 1.10 | 1.00 | 8.5 | Pb81 23%, Pb105 23%, Pb85 5% |
| 464 | 1.95 | 0.00 | 36.5 | Pb95 9%, Pb83 4%, O26 4% |

E_defect − E_perfect = −2446.3886 − (−2392.2462) = −54.142 eV.

With the second sampling of k the same atoms gave this.

```
   1 F= -.24462483E+04 E0= -.24462483E+04  d E =-.990803E-14
```

There the difference is −2446.2483 − (−2392.0623) = −54.186 eV. The error bar is √(0.044² + 0.003²), which is rounded to 0.05 eV.

Against the pure elements, with E_F = 0, E_f = −54.142 − (−55.900) = 1.76 ± 0.05 eV. It becomes 1.76 − (−1.63) = 3.39 eV when Ag-rich and 1.76 − (−1.63) = 3.39 eV when Ag-poor.

##### Its transition levels

Its lowest states cross where E_F = (0.19 − (−1.30))/1 = 1.49 eV, from +2 to +1 and E_F = (1.76 − (0.19))/1 = 1.57 eV, from +1 to 0.

#### The Pb-on-K antisite, on site K2

##### Charge +1

VASP printed this energy after each step of the relaxation, in eV, and then these last iterations.

```
   1 F= -.24439685E+04 E0= -.24439685E+04  d E =-.268545E-13
   1 F= -.24443411E+04 E0= -.24443411E+04  d E =-.244434E+04
   2 F= -.24444824E+04 E0= -.24444824E+04  d E =-.244448E+04
   3 F= -.24445001E+04 E0= -.24445001E+04  d E =-.244450E+04
   4 F= -.24445134E+04 E0= -.24445134E+04  d E =-.244451E+04
   5 F= -.24445193E+04 E0= -.24445193E+04  d E =-.244452E+04
   6 F= -.24445214E+04 E0= -.24445214E+04  d E =-.244452E+04
   7 F= -.24445220E+04 E0= -.24445220E+04  d E =-.244452E+04
   8 F= -.24445232E+04 E0= -.24445232E+04  d E =-.244452E+04
   1 F= -.24445238E+04 E0= -.24445238E+04  d E =-.196442E-27

       N       E                     dE             d eps       ncg     rms          rms(c)
...
DAV:   5    -0.244452555709E+04   -0.18575E-02   -0.52434E-02  1136   0.474E-01    0.405E-01
DAV:   6    -0.244452376564E+04    0.17915E-02   -0.22301E-02  1080   0.382E-01    0.145E-01
DAV:   7    -0.244452409187E+04   -0.32623E-03   -0.10525E-02  1472   0.260E-01    0.152E-01
DAV:   8    -0.244452375615E+04    0.33572E-03   -0.14180E-03   920   0.112E-01    0.115E-01
DAV:   9    -0.244452389413E+04   -0.13799E-03   -0.66292E-03   928   0.154E-01    0.117E-01
DAV:  10    -0.244452375232E+04    0.14181E-03   -0.13318E-03   840   0.876E-02
   1 F= -.24445238E+04 E0= -.24445238E+04  d E =-.196442E-27

  free  energy   TOTEN  =     -2444.52375232 eV
  energy  without entropy=    -2444.52375232  energy(sigma->0) =    -2444.52375232
```

At this charge every ion could keep its nominal one. It started from the perfect crystal's positions, slightly shaken. In 10 steps F fell by 0.56 eV, E0 ended at −2444.5237 eV, and the largest force ended at 0.029 eV/Å. Its electrons are even in number, and this run had no unpaired spins. The relaxation and the second sampling of k took 30 min of wall time on 16 CPU cores.

Its atoms are O 1 to 48, K 49 to 63, Ag 64 to 71, Au 72 to 79 and Pb 80 to 104. These are the relaxed atoms nearest to the defect, and any others that moved far.

| Atom | From the defect (Å) | Offset x, y, z (Å) | Moved (Å) |
|---|---|---|---|
| Pb80 (the defect's) | 0.00 | 0.00 0.00 0.00 | 0.04 |
| O5 | 2.54 | 1.41 −0.89 1.92 | 0.11 |
| O30 | 2.56 | −1.42 1.03 −1.86 | 0.09 |
| O4 | 2.60 | 1.42 −0.36 −2.14 | 0.17 |
| O25 | 2.61 | −1.40 −1.99 0.94 | 0.14 |
| O26 | 2.65 | 1.35 2.11 −0.85 | 0.17 |
| O27 | 2.67 | −1.40 0.50 2.21 | 0.18 |
| K56 | 3.09 | −3.08 0.15 0.07 | 0.12 |
| K49 | 3.09 | 3.08 0.17 0.08 | 0.14 |
| Pb95 | 3.28 | 0.58 1.54 −2.84 | 0.03 |
| Pb104 | 3.29 | −0.59 −1.40 2.92 | 0.04 |
| Au72 | 3.37 | −0.26 −3.36 0.00 | 0.06 |
| Ag65 | 3.42 | 0.25 −1.93 −2.81 | 0.06 |
| Au76 | 3.50 | 0.22 3.49 0.08 | 0.07 |

VASP's levels round the last filled one were these, in eV.

```
 k-point     1 :       0.2300   -0.2300    0.4580
  band No.  band energies     occupation
    454       2.6959      2.00000
    455       2.7205      2.00000
    456       2.7946      2.00000
    457       2.8674      2.00000
    458       2.8919      2.00000
    459       3.0034      2.00000
    460       4.8238      0.00000
    461       5.0041      0.00000
    462       5.0617      0.00000
    463       5.0876      0.00000
    464       5.1449      0.00000
    465       5.1744      0.00000
```

The mean potential at the atoms differs from the perfect cell's so that −0.135 eV is added to each, and the perfect cell's highest filled level, 2.776 eV, is taken away. The shares are from VASP's projections on the atoms.

| Band | Level (eV) | Filling | Atoms spanned | Largest shares |
|---|---|---|---|---|
| 459 | 0.09 | 1.00 | 29.9 | Ag66 6%, Ag70 6%, Au79 6% |
| 460 | 1.91 | 0.00 | 38.6 | Pb95 7%, Pb104 6%, Pb82 3% |

VASP's potentials at the atoms were these, in eV.

```
       1 -75.1350       2 -75.1511       3 -74.8750       4 -75.0476       5 -75.1899
       6 -75.0516       7 -75.1327       8 -74.9630       9 -75.0376      10 -74.8969
      11 -75.0819      12 -74.7797      13 -74.6593      14 -74.6525      15 -74.9590
      16 -74.8852      17 -74.7981      18 -74.7715      19 -74.6842      20 -74.8970
      21 -74.8553      22 -74.9698      23 -74.7457      24 -75.0769      25 -75.2642
      26 -75.2507      27 -74.9905      28 -74.9057      29 -75.0522      30 -75.1695
      31 -75.1960      32 -74.9703      33 -74.9886      34 -74.8989      35 -75.1070
      36 -74.7741      37 -74.6593      38 -74.6520      39 -74.9554      40 -74.8874
      41 -74.7981      42 -74.7762      43 -74.6840      44 -74.9504      45 -74.8571
      46 -75.0062      47 -74.7490      48 -75.0977      49 -12.9731      50 -12.9758
      51 -12.8219      52 -12.7806      53 -12.6655      54 -12.8833      55 -12.8442
      56 -12.9611      57 -12.9329      58 -12.9865      59 -12.7979      60 -12.7739
      61 -12.6640      62 -12.8849      63 -12.8225      64 -79.7974      65 -79.7668
      66 -79.4583      67 -79.6738      68 -79.7865      69 -79.7263      70 -79.4580
      71 -79.6746      72 -74.9115      73 -74.6426      74 -74.5100      75 -74.5362
      76 -74.8718      77 -74.6476      78 -74.5131      79 -74.5370      80 -99.7920
      81 -99.4465      82 -99.4297      83 -99.2850      84 -99.1554      85 -99.4759
      86 -99.0260      87 -99.1071      88 -99.1172      89 -98.9728      90 -99.4230
      91 -99.1063      92 -99.2507      93 -99.4767      94 -99.4571      95 -99.3131
      96 -99.1587      97 -99.4212      98 -99.0256      99 -99.1094     100 -99.1141
     101 -98.9744     102 -99.4572     103 -99.1063     104 -99.2804
```

The point-charge model gives +0.027 eV for the images. Beyond 4.39 Å the 88 far atoms' potentials differ from the model's by −0.108 V, with a scatter of 0.063 V. So E_corr = 0.027 − (+1)(−0.108) = +0.135 eV.

E_defect − E_perfect = −2444.5237 − (−2392.2462) = −52.278 eV.

With the second sampling of k the same atoms gave this.

```
   1 F= -.24443330E+04 E0= -.24443330E+04  d E =-.459325E-17
```

There the difference is −2444.3330 − (−2392.0623) = −52.271 eV. The error bar is √(0.007² + 0.063² + 0.001²), which is rounded to 0.07 eV.

Against the pure elements, with E_F = 0, E_f = −52.278 + (0.135) + (−5.710) − (−55.900) + (+1)(2.382) = 0.43 ± 0.07 eV. It becomes 0.43 + (−2.15) − (−1.63) = −0.09 eV when Ag-rich and 0.43 + (−2.15) − (−1.63) = −0.09 eV when Ag-poor.

##### Charge 0

VASP printed this energy after each step of the relaxation, in eV, and then these last iterations.

```
   1 F= -.24392633E+04 E0= -.24392633E+04  d E =-.548258E-04  mag=     0.9845
   1 F= -.24396756E+04 E0= -.24396756E+04  d E =-.243968E+04  mag=     1.0020
   2 F= -.24397890E+04 E0= -.24397890E+04  d E =-.243979E+04  mag=     1.0012
   3 F= -.24399088E+04 E0= -.24399088E+04  d E =-.243991E+04  mag=     1.0002
   4 F= -.24400752E+04 E0= -.24400752E+04  d E =-.244008E+04  mag=     1.0010
   5 F= -.24401371E+04 E0= -.24401371E+04  d E =-.244014E+04  mag=     0.9985
   6 F= -.24401498E+04 E0= -.24401498E+04  d E =-.244015E+04  mag=     0.9992
   7 F= -.24401603E+04 E0= -.24401603E+04  d E =-.244016E+04  mag=     0.9997
   8 F= -.24401648E+04 E0= -.24401648E+04  d E =-.244016E+04  mag=     0.9999
   9 F= -.24401666E+04 E0= -.24401666E+04  d E =-.244017E+04  mag=     0.9999
  10 F= -.24401676E+04 E0= -.24401676E+04  d E =-.244017E+04  mag=     1.0001
  11 F= -.24401687E+04 E0= -.24401687E+04  d E =-.244017E+04  mag=     1.0000
  12 F= -.24401703E+04 E0= -.24401703E+04  d E =-.244017E+04  mag=     0.9998
  13 F= -.24401689E+04 E0= -.24401689E+04  d E =-.244017E+04  mag=     1.0005
  14 F= -.24401725E+04 E0= -.24401725E+04  d E =-.244017E+04  mag=     1.0004
  15 F= -.24401776E+04 E0= -.24401776E+04  d E =-.244018E+04  mag=     0.9997
  16 F= -.24401805E+04 E0= -.24401805E+04  d E =-.244018E+04  mag=     1.0003
  17 F= -.24401129E+04 E0= -.24401129E+04  d E =-.244011E+04  mag=     1.0007
  18 F= -.24401832E+04 E0= -.24401832E+04  d E =-.244018E+04  mag=     0.9999
   1 F= -.24401849E+04 E0= -.24401849E+04  d E =-.179679E-22  mag=     1.0000

       N       E                     dE             d eps       ncg     rms          rms(c)
...
DAV:   3    -0.244018569655E+04    0.13174E+00   -0.40847E-01  2392   0.159E+00    0.103E+00
DAV:   4    -0.244018797591E+04   -0.22794E-02   -0.26755E-01  2624   0.115E+00    0.677E-01
DAV:   5    -0.244018499879E+04    0.29771E-02   -0.58397E-02  2584   0.592E-01    0.371E-01
DAV:   6    -0.244018536286E+04   -0.36407E-03   -0.17850E-02  2184   0.279E-01    0.209E-01
DAV:   7    -0.244018505318E+04    0.30967E-03   -0.29538E-03  2120   0.155E-01    0.138E-01
DAV:   8    -0.244018491247E+04    0.14071E-03   -0.18185E-03  1968   0.153E-01
   1 F= -.24401849E+04 E0= -.24401849E+04  d E =-.179679E-22  mag=     1.0000

  free  energy   TOTEN  =     -2440.18491247 eV
  energy  without entropy=    -2440.18491247  energy(sigma->0) =    -2440.18491247
```

It has 1 electron more than the nominal charges would give. It started from PET-MAD's structure, with the bonds round one or two ions bent to hold the extra charge, slightly shaken. In 20 steps F fell by 0.92 eV, E0 ended at −2440.1849 eV, and the largest force ended at 0.033 eV/Å. The cell's moment is 1.00 μB. The relaxation and the second sampling of k took 50 min of wall time on 16 CPU cores.

Its atoms are O 1 to 48, K 49 to 63, Ag 64 to 71, Au 72 to 79 and Pb 80 to 104. These are the relaxed atoms nearest to the defect, and any others that moved far or hold much spin, with the moments that VASP found in their spheres.

| Atom | From the defect (Å) | Offset x, y, z (Å) | Moved (Å) | Moment (μB) |
|---|---|---|---|---|
| Pb80 (the defect's) | 0.00 | 0.00 0.00 0.00 | 0.40 | 0.00 |
| O25 | 2.31 | −1.11 −2.01 0.25 | 0.60 | 0.12 |
| O27 | 2.34 | −1.46 0.32 1.81 | 0.22 | 0.08 |
| O5 | 2.43 | 1.50 −1.10 1.56 | 0.13 | 0.07 |
| O30 | 2.72 | −1.33 0.79 −2.23 | 0.09 | 0.00 |
| O26 | 2.99 | 1.64 2.10 −1.37 | 0.19 | 0.00 |
| K56 | 3.12 | −3.06 −0.38 −0.46 | 0.31 | 0.00 |
| K49 | 3.14 | 3.10 −0.25 −0.43 | 0.16 | 0.00 |
| O4 | 3.15 | 1.61 −0.56 −2.65 | 0.05 | 0.00 |
| Ag64 | 3.15 | −0.30 1.85 2.53 | 0.10 | 0.00 |
| Pb104 | 3.22 | −0.59 −1.80 2.60 | 0.15 | 0.20 |
| Au76 | 3.43 | 0.44 3.38 −0.38 | 0.16 | 0.00 |
| Pb95 | 3.50 | 0.67 1.30 −3.18 | 0.05 | 0.00 |
| Au72 | 3.52 | −0.02 −3.48 −0.53 | 0.34 | 0.01 |
| O20 | 4.58 | 0.45 −0.99 4.45 | 0.07 | 0.11 |
| O22 | 4.92 | 0.60 −3.72 3.15 | 0.24 | 0.15 |
| O48 | 4.95 | −2.70 −2.17 3.54 | 0.21 | 0.13 |

VASP's levels round the last filled one were these, in eV.

```
 spin component 1
 k-point     1 :       0.2300   -0.2300    0.4580
  band No.  band energies     occupation
    455       2.7074      1.00000
    456       2.7520      1.00000
    457       2.8149      1.00000
    458       2.8549      1.00000
    459       2.9560      1.00000
    460       3.7381      1.00000
    461       4.9907      0.00000
    462       5.0303      0.00000
    463       5.1012      0.00000
    464       5.1558      0.00000
    465       5.1809      0.00000
    466       5.2198      0.00000
 spin component 2
 k-point     1 :       0.2300   -0.2300    0.4580
  band No.  band energies     occupation
    454       2.6948      1.00000
    455       2.7237      1.00000
    456       2.7649      1.00000
    457       2.8311      1.00000
    458       2.8684      1.00000
    459       2.9662      1.00000
    460       4.2917      0.00000
    461       4.9927      0.00000
    462       5.0455      0.00000
    463       5.1057      0.00000
    464       5.1567      0.00000
    465       5.1862      0.00000
```

The mean potential at the atoms differs from the perfect cell's so that −0.144 eV is added to each, and the perfect cell's highest filled level, 2.776 eV, is taken away. The shares are from VASP's projections on the atoms.

| Spin | Band | Level (eV) | Filling | Atoms spanned | Largest shares |
|---|---|---|---|---|---|
| up | 460 | 0.82 | 1.00 | 7.7 | Pb104 26%, O22 12%, O48 11% |
| up | 461 | 2.07 | 0.00 | 35.2 | Pb98 9%, Pb86 8%, Pb88 3% |
| down | 459 | 0.05 | 1.00 | 29 | Ag65 8%, Ag69 6%, Au76 6% |
| down | 460 | 1.37 | 0.00 | 7.9 | Pb104 26%, O22 12%, O48 12% |

E_defect − E_perfect = −2440.1849 − (−2392.2462) = −47.939 eV.

With the second sampling of k the same atoms gave this.

```
   1 F= -.24399919E+04 E0= -.24399919E+04  d E =-.161256E-14  mag=     1.0001
```

There the difference is −2439.9919 − (−2392.0623) = −47.930 eV. The error bar is √(0.009² + 0.001²), which is rounded to 0.01 eV.

Against the pure elements, with E_F = 0, E_f = −47.939 + (−5.710) − (−55.900) = 2.25 ± 0.01 eV. It becomes 2.25 + (−2.15) − (−1.63) = 1.73 eV when Ag-rich and 2.25 + (−2.15) − (−1.63) = 1.73 eV when Ag-poor.

##### Charge −1

VASP printed this energy after each step of the relaxation, in eV, and then these last iterations.

```
   1 F= -.24342168E+04 E0= -.24342099E+04  d E =-.137180E-01
   1 F= -.24346395E+04 E0= -.24346354E+04  d E =-.243464E+04
   2 F= -.24348529E+04 E0= -.24348497E+04  d E =-.243485E+04
   3 F= -.24350895E+04 E0= -.24350884E+04  d E =-.243509E+04
   4 F= -.24352012E+04 E0= -.24352012E+04  d E =-.243520E+04
   5 F= -.24356170E+04 E0= -.24356170E+04  d E =-.243562E+04
   6 F= -.24357064E+04 E0= -.24357064E+04  d E =-.243571E+04
   7 F= -.24361597E+04 E0= -.24361597E+04  d E =-.243616E+04
   8 F= -.24362155E+04 E0= -.24362155E+04  d E =-.243622E+04
   9 F= -.24362623E+04 E0= -.24362623E+04  d E =-.243626E+04
  10 F= -.24362758E+04 E0= -.24362758E+04  d E =-.243628E+04
  11 F= -.24362831E+04 E0= -.24362831E+04  d E =-.243628E+04
  12 F= -.24362890E+04 E0= -.24362890E+04  d E =-.243629E+04
  13 F= -.24362950E+04 E0= -.24362950E+04  d E =-.243630E+04
  14 F= -.24363020E+04 E0= -.24363020E+04  d E =-.243630E+04
  15 F= -.24363078E+04 E0= -.24363078E+04  d E =-.243631E+04
  16 F= -.24363145E+04 E0= -.24363145E+04  d E =-.243631E+04
  17 F= -.24363165E+04 E0= -.24363165E+04  d E =-.243632E+04
  18 F= -.24363193E+04 E0= -.24363193E+04  d E =-.243632E+04
  19 F= -.24363146E+04 E0= -.24363146E+04  d E =-.243631E+04
  20 F= -.24363314E+04 E0= -.24363314E+04  d E =-.243633E+04
  21 F= -.24363360E+04 E0= -.24363360E+04  d E =-.243634E+04
  22 F= -.24363421E+04 E0= -.24363421E+04  d E =-.243634E+04
  23 F= -.24363473E+04 E0= -.24363473E+04  d E =-.243635E+04
  24 F= -.24363362E+04 E0= -.24363362E+04  d E =-.243634E+04
  25 F= -.24363509E+04 E0= -.24363509E+04  d E =-.243635E+04
  26 F= -.24363455E+04 E0= -.24363455E+04  d E =-.243635E+04
  27 F= -.24363539E+04 E0= -.24363539E+04  d E =-.243635E+04
  28 F= -.24363549E+04 E0= -.24363549E+04  d E =-.243635E+04
   1 F= -.24363556E+04 E0= -.24363556E+04  d E =-.949255E-19

       N       E                     dE             d eps       ncg     rms          rms(c)
...
DAV:   5    -0.243635643948E+04   -0.11475E-02   -0.56960E-02  1088   0.546E-01    0.435E-01
DAV:   6    -0.243635602878E+04    0.41069E-03   -0.36687E-02  1056   0.358E-01    0.210E-01
DAV:   7    -0.243635591061E+04    0.11818E-03   -0.82617E-03  1088   0.232E-01    0.178E-01
DAV:   8    -0.243635560648E+04    0.30413E-03   -0.17517E-03   920   0.129E-01    0.988E-02
DAV:   9    -0.243635573589E+04   -0.12941E-03   -0.45016E-03   992   0.127E-01    0.104E-01
DAV:  10    -0.243635563993E+04    0.95959E-04   -0.91877E-04   760   0.713E-02
   1 F= -.24363556E+04 E0= -.24363556E+04  d E =-.949255E-19

  free  energy   TOTEN  =     -2436.35563993 eV
  energy  without entropy=    -2436.35563993  energy(sigma->0) =    -2436.35563993
```

It has 2 electrons more than the nominal charges would give. It started from the perfect crystal's positions, slightly shaken. In 30 steps F fell by 2.14 eV, E0 ended at −2436.3556 eV, and the largest force ended at 0.059 eV/Å. Its electrons are even in number, and this run had no unpaired spins. The relaxation and the second sampling of k took 147 min of wall time on 16 CPU cores.

Its atoms are O 1 to 48, K 49 to 63, Ag 64 to 71, Au 72 to 79 and Pb 80 to 104. These are the relaxed atoms nearest to the defect, and any others that moved far.

| Atom | From the defect (Å) | Offset x, y, z (Å) | Moved (Å) |
|---|---|---|---|
| Pb80 (the defect's) | 0.00 | 0.00 0.00 0.00 | 0.50 |
| O26 | 2.23 | 1.04 1.96 0.18 | 0.92 |
| O4 | 2.32 | 1.56 −0.24 −1.71 | 0.26 |
| O30 | 2.41 | −1.54 1.21 −1.41 | 0.15 |
| O5 | 2.77 | 1.27 −0.73 2.34 | 0.08 |
| O25 | 3.07 | −1.70 −2.06 1.52 | 0.25 |
| Ag65 | 3.08 | 0.37 −1.73 −2.52 | 0.19 |
| K49 | 3.16 | 3.08 0.49 0.57 | 0.30 |
| K56 | 3.18 | −3.11 0.40 0.56 | 0.16 |
| Pb95 | 3.25 | 0.56 2.14 −2.39 | 0.38 |
| O27 | 3.34 | −1.68 0.64 2.82 | 0.10 |
| Au72 | 3.45 | −0.52 −3.37 0.52 | 0.24 |
| Au76 | 3.56 | −0.07 3.48 0.77 | 0.49 |
| Pb104 | 3.59 | −0.72 −1.23 3.29 | 0.05 |
| Pb93 | 4.84 | −2.78 −3.52 −1.81 | 0.30 |
| O35 | 5.04 | 2.77 2.34 −3.51 | 0.35 |
| O33 | 5.16 | −0.88 4.01 −3.12 | 0.55 |
| K57 | 5.91 | 5.90 −0.09 0.30 | 0.36 |

VASP's levels round the last filled one were these, in eV.

```
 k-point     1 :       0.2300   -0.2300    0.4580
  band No.  band energies     occupation
    455       2.7593      2.00000
    456       2.8381      2.00000
    457       2.9170      2.00000
    458       3.0139      2.00000
    459       3.1046      2.00000
    460       3.5512      2.00000
    461       4.8602      0.00000
    462       4.9258      0.00000
    463       5.0085      0.00000
    464       5.0741      0.00000
    465       5.1049      0.00000
    466       5.2226      0.00000
```

The mean potential at the atoms differs from the perfect cell's so that −0.154 eV is added to each, and the perfect cell's highest filled level, 2.776 eV, is taken away. The shares are from VASP's projections on the atoms.

| Band | Level (eV) | Filling | Atoms spanned | Largest shares |
|---|---|---|---|---|
| 459 | 0.18 | 1.00 | 19.9 | O2 11%, Au72 10%, O25 8% |
| 460 | 0.62 | 1.00 | 9.4 | Pb95 19%, O33 15%, O26 14% |
| 461 | 1.93 | 0.00 | 32.9 | Pb101 8%, Pb89 8%, Pb99 4% |

VASP's potentials at the atoms were these, in eV.

```
       1 -74.8958       2 -74.6622       3 -74.7214       4 -74.3616       5 -74.9545
       6 -74.6060       7 -74.3853       8 -75.1091       9 -74.8440      10 -75.1688
      11 -74.6641      12 -75.0707      13 -74.9650      14 -75.0549      15 -75.1707
      16 -75.2585      17 -75.0607      18 -75.1437      19 -75.0583      20 -74.7286
      21 -75.2685      22 -74.7089      23 -75.1584      24 -74.8292      25 -74.9331
      26 -74.3931      27 -74.7710      28 -74.4277      29 -74.8599      30 -74.3671
      31 -74.7759      32 -75.1795      33 -74.0264      34 -75.1709      35 -74.0107
      36 -75.0802      37 -74.9717      38 -75.0415      39 -75.1952      40 -75.2593
      41 -75.0091      42 -75.1426      43 -75.0473      44 -74.6992      45 -75.2591
      46 -74.6654      47 -75.1591      48 -74.7665      49 -12.4463      50 -12.6838
      51 -12.8655      52 -13.1293      53 -13.0191      54 -13.0275      55 -12.8758
      56 -12.6058      57 -12.7347      58 -12.7397      59 -12.8000      60 -13.1663
      61 -13.0225      62 -12.9521      63 -12.9094      64 -79.5743      65 -79.6226
      66 -79.8653      67 -79.7991      68 -79.6020      69 -79.4582      70 -79.8480
      71 -79.8205      72 -74.5474      73 -74.5772      74 -74.8141      75 -74.9563
      76 -74.5147      77 -74.5790      78 -74.7946      79 -74.9489      80 -98.9476
      81 -98.9390      82 -99.2097      83 -98.9077      84 -99.4793      85 -98.8512
      86 -99.3083      87 -99.5384      88 -99.4546      89 -99.4096      90 -99.2770
      91 -99.5435      92 -99.0530      93 -99.0661      94 -99.1950      95 -98.4962
      96 -99.4270      97 -98.8961      98 -99.3390      99 -99.5448     100 -99.4509
     101 -99.4054     102 -99.2274     103 -99.5352     104 -99.0825
```

The point-charge model gives +0.027 eV for the images. Beyond 4.39 Å the 87 far atoms' potentials differ from the model's by −0.177 V, with a scatter of 0.151 V. So E_corr = 0.027 − (−1)(−0.177) = −0.150 eV.

E_defect − E_perfect = −2436.3556 − (−2392.2462) = −44.109 eV.

With the second sampling of k the same atoms gave this.

```
   1 F= -.24361756E+04 E0= -.24361756E+04  d E =-.185867E-19
```

There the difference is −2436.1756 − (−2392.0623) = −44.113 eV. The error bar is √(0.004² + 0.151² + 0.001²), which is rounded to 0.15 eV.

Against the pure elements, with E_F = 0, E_f = −44.109 + (−0.150) + (−5.710) − (−55.900) + (−1)(2.382) = 3.55 ± 0.15 eV. It becomes 3.55 + (−2.15) − (−1.63) = 3.03 eV when Ag-rich and 3.55 + (−2.15) − (−1.63) = 3.03 eV when Ag-poor.

##### Its transition levels

Its lowest states cross where E_F = (3.55 − (0.43))/2 = 1.56 eV, from +1 to −1.

#### The Pb-on-Ag antisite, on site Ag1

##### Charge +1

VASP printed this energy after each step of the relaxation, in eV, and then these last iterations.

```
   1 F= -.24292387E+04 E0= -.24292387E+04  d E =-.320608E-19
   1 F= -.24300603E+04 E0= -.24300603E+04  d E =-.243006E+04
   2 F= -.24303030E+04 E0= -.24303030E+04  d E =-.243030E+04
   3 F= -.24303935E+04 E0= -.24303935E+04  d E =-.243039E+04
   4 F= -.24305367E+04 E0= -.24305367E+04  d E =-.243054E+04
   5 F= -.24305964E+04 E0= -.24305964E+04  d E =-.243060E+04
   6 F= -.24307123E+04 E0= -.24307123E+04  d E =-.243071E+04
   7 F= -.24308403E+04 E0= -.24308403E+04  d E =-.243084E+04
   8 F= -.24308961E+04 E0= -.24308961E+04  d E =-.243090E+04
   9 F= -.24309498E+04 E0= -.24309498E+04  d E =-.243095E+04
  10 F= -.24309853E+04 E0= -.24309853E+04  d E =-.243099E+04
  11 F= -.24310050E+04 E0= -.24310050E+04  d E =-.243100E+04
  12 F= -.24310186E+04 E0= -.24310186E+04  d E =-.243102E+04
  13 F= -.24310242E+04 E0= -.24310242E+04  d E =-.243102E+04
  14 F= -.24310261E+04 E0= -.24310261E+04  d E =-.243103E+04
  15 F= -.24310280E+04 E0= -.24310280E+04  d E =-.243103E+04
  16 F= -.24310293E+04 E0= -.24310293E+04  d E =-.243103E+04
   1 F= -.24310299E+04 E0= -.24310299E+04  d E =-.419000E-15

       N       E                     dE             d eps       ncg     rms          rms(c)
...
DAV:   5    -0.243103260066E+04   -0.34939E-02   -0.72324E-02  1168   0.559E-01    0.479E-01
DAV:   6    -0.243103002696E+04    0.25737E-02   -0.27065E-02  1112   0.363E-01    0.167E-01
DAV:   7    -0.243103025472E+04   -0.22776E-03   -0.11050E-02  1488   0.252E-01    0.164E-01
DAV:   8    -0.243102987772E+04    0.37700E-03   -0.20196E-03  1088   0.127E-01    0.108E-01
DAV:   9    -0.243103008845E+04   -0.21073E-03   -0.63905E-03   952   0.156E-01    0.122E-01
DAV:  10    -0.243102992573E+04    0.16272E-03   -0.12832E-03   880   0.884E-02
   1 F= -.24310299E+04 E0= -.24310299E+04  d E =-.419000E-15

  free  energy   TOTEN  =     -2431.02992573 eV
  energy  without entropy=    -2431.02992573  energy(sigma->0) =    -2431.02992573
```

At this charge every ion could keep its nominal one. It started from the perfect crystal's positions, slightly shaken. In 18 steps F fell by 1.79 eV, E0 ended at −2431.0299 eV, and the largest force ended at 0.025 eV/Å. Its electrons are even in number, and this run had no unpaired spins. The relaxation and the second sampling of k took 50 min of wall time on 16 CPU cores.

Its atoms are O 1 to 48, K 49 to 64, Ag 65 to 71, Au 72 to 79 and Pb 80 to 104. These are the relaxed atoms nearest to the defect, and any others that moved far.

| Atom | From the defect (Å) | Offset x, y, z (Å) | Moved (Å) |
|---|---|---|---|
| Pb80 (the defect's) | 0.00 | 0.00 0.00 0.00 | 1.03 |
| O46 | 2.17 | 0.23 1.67 1.35 | 0.26 |
| O27 | 2.24 | −1.84 −1.24 0.25 | 0.23 |
| Au76 | 2.83 | −0.19 1.70 −2.26 | 0.13 |
| O5 | 2.99 | 0.99 −2.82 −0.19 | 0.03 |
| Pb90 | 3.22 | 2.12 −1.73 1.69 | 0.22 |
| K50 | 3.31 | −0.45 −2.20 −2.43 | 0.44 |
| O26 | 3.32 | 0.97 0.32 −3.16 | 0.05 |
| Pb94 | 3.44 | 2.67 2.16 −0.16 | 0.27 |
| Pb104 | 3.44 | −0.97 −3.20 0.80 | 0.15 |
| O1 | 3.48 | −1.32 2.98 −1.20 | 0.06 |
| O20 | 3.68 | −0.04 −2.58 2.63 | 0.11 |
| Pb92 | 3.71 | −0.43 3.62 0.72 | 0.04 |
| K49 | 3.76 | 2.54 −1.77 −2.15 | 0.04 |

These pairs are much closer than any of their kind in the perfect crystal: Pb–Au at 2.83 Å.

VASP's levels round the last filled one were these, in eV.

```
 k-point     1 :       0.2300   -0.2300    0.4580
  band No.  band energies     occupation
    452       2.6343      2.00000
    453       2.6618      2.00000
    454       2.7237      2.00000
    455       2.7968      2.00000
    456       2.8340      2.00000
    457       2.9633      2.00000
    458       4.4766      0.00000
    459       4.7983      0.00000
    460       4.8860      0.00000
    461       4.9823      0.00000
    462       5.0445      0.00000
    463       5.1113      0.00000
```

The mean potential at the atoms differs from the perfect cell's so that −0.063 eV is added to each, and the perfect cell's highest filled level, 2.776 eV, is taken away. The shares are from VASP's projections on the atoms.

| Band | Level (eV) | Filling | Atoms spanned | Largest shares |
|---|---|---|---|---|
| 457 | 0.12 | 1.00 | 28.7 | Au78 8%, Au74 7%, Ag70 6% |
| 458 | 1.64 | 0.00 | 15.8 | Pb80 17%, Pb90 11%, Au76 8% |
| 459 | 1.96 | 0.00 | 15.9 | Pb92 19%, Pb104 7%, O29 6% |

VASP's potentials at the atoms were these, in eV.

```
       1 -75.3297       2 -75.1680       3 -75.1470       4 -74.9023       5 -75.2126
       6 -74.9776       7 -75.0810       8 -74.9882       9 -74.9464      10 -74.9334
      11 -75.0711      12 -74.8042      13 -74.6957      14 -74.7514      15 -74.9614
      16 -74.9878      17 -74.8202      18 -74.8844      19 -74.8086      20 -75.0363
      21 -74.9561      22 -75.1212      23 -74.8380      24 -75.2859      25 -75.6539
      26 -75.2394      27 -75.0311      28 -74.9026      29 -75.2608      30 -74.9902
      31 -75.0454      32 -74.9925      33 -74.9964      34 -74.9315      35 -75.0198
      36 -74.8119      37 -74.6895      38 -74.7469      39 -74.9844      40 -74.9995
      41 -74.8127      42 -74.8755      43 -74.7993      44 -75.1100      45 -74.9642
      46 -74.9829      47 -74.8400      48 -75.3991      49 -13.1856      50 -13.1862
      51 -12.9725      52 -12.7368      53 -12.8036      54 -12.6855      55 -13.0258
      56 -12.7708      57 -13.2356      58 -12.9209      59 -12.9184      60 -12.7330
      61 -12.8022      62 -12.6900      63 -13.0939      64 -12.9459      65 -79.7597
      66 -79.5229      67 -79.9345      68 -80.0352      69 -79.8338      70 -79.5255
      71 -79.7548      72 -75.0556      73 -74.6315      74 -74.5511      75 -74.6510
      76 -75.5249      77 -74.6525      78 -74.5388      79 -74.6541      80 -99.8780
      81 -99.4352      82 -99.5759      83 -99.2246      84 -99.1885      85 -99.3198
      86 -99.0474      87 -99.2037      88 -99.1396      89 -99.0840      90 -99.6634
      91 -99.2252      92 -99.4526      93 -99.3844      94 -99.7438      95 -99.2463
      96 -99.1691      97 -99.3636      98 -99.0557      99 -99.1985     100 -99.1387
     101 -99.0787     102 -99.6390     103 -99.2088     104 -99.5238
```

The point-charge model gives +0.027 eV for the images. Beyond 4.39 Å the 84 far atoms' potentials differ from the model's by −0.047 V, with a scatter of 0.079 V. So E_corr = 0.027 − (+1)(−0.047) = +0.074 eV.

E_defect − E_perfect = −2431.0299 − (−2392.2462) = −38.784 eV.

With the second sampling of k the same atoms gave this.

```
   1 F= -.24309137E+04 E0= -.24309137E+04  d E =-.694946E-23
```

There the difference is −2430.9137 − (−2392.0623) = −38.851 eV. The error bar is √(0.068² + 0.079² + 0.001²), which is rounded to 0.11 eV.

Against the pure elements, with E_F = 0, E_f = −38.784 + (0.074) + (−21.035) − (−55.900) + (+1)(2.382) = −1.46 ± 0.11 eV. It becomes −1.46 + (0.02) − (−1.63) = 0.19 eV when Ag-rich and −1.46 + (−0.07) − (−1.63) = 0.09 eV when Ag-poor.

##### Charge 0

VASP printed this energy after each step of the relaxation, in eV, and then these last iterations.

```
   1 F= -.24259137E+04 E0= -.24259137E+04  d E =-.108692E-07  mag=     0.9973
   1 F= -.24261355E+04 E0= -.24261355E+04  d E =-.242614E+04  mag=     1.0006
   2 F= -.24265546E+04 E0= -.24265546E+04  d E =-.242655E+04  mag=     1.0001
   3 F= -.24265863E+04 E0= -.24265863E+04  d E =-.242659E+04  mag=     1.0001
   4 F= -.24266029E+04 E0= -.24266029E+04  d E =-.242660E+04  mag=     1.0000
   5 F= -.24266108E+04 E0= -.24266108E+04  d E =-.242661E+04  mag=     1.0000
   6 F= -.24266137E+04 E0= -.24266137E+04  d E =-.242661E+04  mag=     1.0000
   7 F= -.24266147E+04 E0= -.24266147E+04  d E =-.242661E+04  mag=     1.0000
   8 F= -.24266155E+04 E0= -.24266155E+04  d E =-.242662E+04  mag=     1.0000
   1 F= -.24266159E+04 E0= -.24266159E+04  d E =-.913465E-22  mag=     1.0000

       N       E                     dE             d eps       ncg     rms          rms(c)
...
DAV:   6    -0.242661784868E+04    0.11393E-02   -0.25557E-03  2224   0.211E-01    0.975E-02
DAV:   7    -0.242661695975E+04    0.88893E-03   -0.20241E-03  1912   0.200E-01    0.572E-02
DAV:   8    -0.242661618270E+04    0.77705E-03   -0.95353E-04  1576   0.266E-01    0.596E-02
DAV:   9    -0.242661572909E+04    0.45362E-03   -0.26866E-03  2096   0.324E-01    0.625E-02
DAV:  10    -0.242661598243E+04   -0.25334E-03   -0.36114E-03  2216   0.122E-01    0.909E-02
DAV:  11    -0.242661592427E+04    0.58161E-04   -0.33800E-04  1040   0.454E-02
   1 F= -.24266159E+04 E0= -.24266159E+04  d E =-.913465E-22  mag=     1.0000

  free  energy   TOTEN  =     -2426.61592427 eV
  energy  without entropy=    -2426.61592427  energy(sigma->0) =    -2426.61592427
```

It has 1 electron more than the nominal charges would give. It started from PET-MAD's structure, with the bonds round one or two ions bent to hold the extra charge, slightly shaken. In 10 steps F fell by 0.70 eV, E0 ended at −2426.6159 eV, and the largest force ended at 0.015 eV/Å. The cell's moment is 1.00 μB. The relaxation and the second sampling of k took 40 min of wall time on 16 CPU cores.

Its atoms are O 1 to 48, K 49 to 64, Ag 65 to 71, Au 72 to 79 and Pb 80 to 104. These are the relaxed atoms nearest to the defect, and any others that moved far or hold much spin, with the moments that VASP found in their spheres.

| Atom | From the defect (Å) | Offset x, y, z (Å) | Moved (Å) | Moment (μB) |
|---|---|---|---|---|
| Pb80 (the defect's) | 0.00 | 0.00 0.00 0.00 | 0.99 | 0.13 |
| O46 | 2.19 | 0.34 1.71 1.34 | 0.21 | 0.01 |
| O27 | 2.27 | −1.81 −1.32 0.38 | 0.23 | 0.00 |
| Au76 | 2.92 | −0.10 1.80 −2.30 | 0.21 | 0.04 |
| O5 | 3.05 | 1.01 −2.87 −0.23 | 0.08 | 0.02 |
| Pb90 | 3.22 | 2.11 −1.69 1.74 | 0.21 | 0.10 |
| K50 | 3.30 | −0.39 −2.20 −2.42 | 0.46 | 0.00 |
| O26 | 3.41 | 1.08 0.42 −3.21 | 0.11 | 0.01 |
| Pb94 | 3.44 | 2.67 2.15 −0.16 | 0.21 | 0.00 |
| Pb104 | 3.48 | −0.91 −3.26 0.80 | 0.10 | 0.02 |
| O1 | 3.54 | −1.27 3.07 −1.25 | 0.13 | 0.02 |
| K49 | 3.70 | 2.59 −1.66 −2.06 | 0.14 | 0.00 |
| Pb92 | 3.73 | −0.41 3.63 0.72 | 0.01 | 0.01 |
| O20 | 3.75 | 0.03 −2.64 2.67 | 0.11 | 0.00 |
| K57 | 4.12 | −3.31 −1.45 −1.96 | 0.37 | 0.00 |

VASP's levels round the last filled one were these, in eV.

```
 spin component 1
 k-point     1 :       0.2300   -0.2300    0.4580
  band No.  band energies     occupation
    453       2.6072      1.00000
    454       2.6325      1.00000
    455       2.6886      1.00000
    456       2.7380      1.00000
    457       2.8347      1.00000
    458       4.3379      1.00000
    459       4.8959      0.00000
    460       4.9466      0.00000
    461       4.9905      0.00000
    462       5.0684      0.00000
    463       5.0843      0.00000
    464       5.1116      0.00000
 spin component 2
 k-point     1 :       0.2300   -0.2300    0.4580
  band No.  band energies     occupation
    452       2.5793      1.00000
    453       2.6237      1.00000
    454       2.6414      1.00000
    455       2.6909      1.00000
    456       2.7446      1.00000
    457       2.8431      1.00000
    458       4.7573      0.00000
    459       4.9109      0.00000
    460       4.9786      0.00000
    461       5.0262      0.00000
    462       5.0798      0.00000
    463       5.0890      0.00000
```

The mean potential at the atoms differs from the perfect cell's so that −0.064 eV is added to each, and the perfect cell's highest filled level, 2.776 eV, is taken away. The shares are from VASP's projections on the atoms.

| Spin | Band | Level (eV) | Filling | Atoms spanned | Largest shares |
|---|---|---|---|---|---|
| up | 458 | 1.50 | 1.00 | 11.3 | Pb80 21%, Pb90 15%, Au76 10% |
| up | 459 | 2.06 | 0.00 | 51.6 | Pb98 5%, Pb86 4%, Pb95 4% |
| down | 457 | 0.00 | 1.00 | 36.2 | Ag66 6%, Ag70 6%, Au78 5% |
| down | 458 | 1.92 | 0.00 | 23.1 | Pb80 12%, Pb90 9%, Pb104 8% |

E_defect − E_perfect = −2426.6159 − (−2392.2462) = −34.370 eV.

With the second sampling of k the same atoms gave this.

```
   1 F= -.24265073E+04 E0= -.24265073E+04  d E =-.111104E-19  mag=     0.9995
```

There the difference is −2426.5073 − (−2392.0623) = −34.445 eV. The error bar is √(0.075² + 0.000²), which is rounded to 0.08 eV.

Against the pure elements, with E_F = 0, E_f = −34.370 + (−21.035) − (−55.900) = 0.50 ± 0.08 eV. It becomes 0.50 + (0.02) − (−1.63) = 2.15 eV when Ag-rich and 0.50 + (−0.07) − (−1.63) = 2.05 eV when Ag-poor.

##### Charge −1

VASP printed this energy after each step of the relaxation, in eV, and then these last iterations.

```
   1 F= -.24205199E+04 E0= -.24205184E+04  d E =-.295229E-02
   1 F= -.24216693E+04 E0= -.24216693E+04  d E =-.242167E+04
   2 F= -.24218367E+04 E0= -.24218367E+04  d E =-.242184E+04
   3 F= -.24218947E+04 E0= -.24218947E+04  d E =-.242189E+04
   4 F= -.24219278E+04 E0= -.24219278E+04  d E =-.242193E+04
   5 F= -.24219518E+04 E0= -.24219518E+04  d E =-.242195E+04
   6 F= -.24219679E+04 E0= -.24219679E+04  d E =-.242197E+04
   7 F= -.24219775E+04 E0= -.24219775E+04  d E =-.242198E+04
   8 F= -.24219819E+04 E0= -.24219819E+04  d E =-.242198E+04
   9 F= -.24219805E+04 E0= -.24219805E+04  d E =-.242198E+04
  10 F= -.24219855E+04 E0= -.24219855E+04  d E =-.242199E+04
  11 F= -.24219858E+04 E0= -.24219858E+04  d E =-.242199E+04
   1 F= -.24219861E+04 E0= -.24219861E+04  d E =-.154110E-18

       N       E                     dE             d eps       ncg     rms          rms(c)
...
DAV:   2    -0.242199648691E+04    0.23698E-01   -0.25232E-01  1096   0.160E+00    0.684E-01
DAV:   3    -0.242198821639E+04    0.82705E-02   -0.27685E-02  1248   0.597E-01    0.439E-01
DAV:   4    -0.242198637303E+04    0.18434E-02   -0.37810E-02  1264   0.606E-01    0.231E-01
DAV:   5    -0.242198623720E+04    0.13583E-03   -0.93214E-03  1192   0.225E-01    0.163E-01
DAV:   6    -0.242198609637E+04    0.14083E-03   -0.40993E-03   920   0.120E-01    0.612E-02
DAV:   7    -0.242198612077E+04   -0.24398E-04   -0.52195E-04   608   0.748E-02
   1 F= -.24219861E+04 E0= -.24219861E+04  d E =-.154110E-18

  free  energy   TOTEN  =     -2421.98612077 eV
  energy  without entropy=    -2421.98612077  energy(sigma->0) =    -2421.98612077
```

It has 2 electrons more than the nominal charges would give. It started from the perfect crystal's positions, slightly shaken. In 13 steps F fell by 1.47 eV, E0 ended at −2421.9861 eV, and the largest force ended at 0.032 eV/Å. Its electrons are even in number, and this run had no unpaired spins. The relaxation and the second sampling of k took 23 min of wall time on 16 CPU cores.

Its atoms are O 1 to 48, K 49 to 64, Ag 65 to 71, Au 72 to 79 and Pb 80 to 104. These are the relaxed atoms nearest to the defect, and any others that moved far.

| Atom | From the defect (Å) | Offset x, y, z (Å) | Moved (Å) |
|---|---|---|---|
| Pb80 (the defect's) | 0.00 | 0.00 0.00 0.00 | 0.06 |
| O46 | 2.39 | 1.32 1.79 0.86 | 0.37 |
| O27 | 2.39 | −1.38 −1.80 −0.75 | 0.38 |
| Au76 | 3.13 | 0.55 1.38 −2.75 | 0.13 |
| Ag71 | 3.20 | −0.67 −1.33 2.84 | 0.19 |
| O20 | 3.24 | 0.54 −2.63 1.82 | 0.21 |
| O1 | 3.25 | −0.60 2.68 −1.74 | 0.16 |
| Pb90 | 3.27 | 2.64 −1.76 0.79 | 0.15 |
| Pb82 | 3.33 | −2.74 1.76 −0.68 | 0.13 |
| Pb104 | 3.56 | −0.31 −3.55 0.00 | 0.11 |
| Pb92 | 3.57 | 0.26 3.55 0.14 | 0.12 |
| K50 | 3.61 | 0.27 −2.16 −2.89 | 0.18 |
| O5 | 3.63 | 1.69 −3.09 −0.87 | 0.11 |
| Pb94 | 3.64 | 3.12 1.78 −0.58 | 0.21 |
| K57 | 4.67 | −2.73 −2.36 −2.97 | 0.46 |
| K63 | 4.74 | 2.65 2.40 3.10 | 0.41 |

VASP's levels round the last filled one were these, in eV.

```
 k-point     1 :       0.2300   -0.2300    0.4580
  band No.  band energies     occupation
    453       2.6758      2.00000
    454       2.7435      2.00000
    455       2.7890      2.00000
    456       2.8589      2.00000
    457       3.0043      2.00000
    458       4.4797      2.00000
    459       4.7532      0.00000
    460       4.8709      0.00000
    461       4.9077      0.00000
    462       5.0066      0.00000
    463       5.0425      0.00000
    464       5.0941      0.00000
```

The mean potential at the atoms differs from the perfect cell's so that −0.060 eV is added to each, and the perfect cell's highest filled level, 2.776 eV, is taken away. The shares are from VASP's projections on the atoms.

| Band | Level (eV) | Filling | Atoms spanned | Largest shares |
|---|---|---|---|---|
| 457 | 0.17 | 1.00 | 18.6 | O46 10%, Ag68 9%, O27 9% |
| 458 | 1.64 | 1.00 | 9.8 | Pb80 28%, Pb90 10%, Pb82 9% |
| 459 | 1.92 | 0.00 | 21.7 | Pb86 12%, Pb98 11%, O13 4% |

VASP's potentials at the atoms were these, in eV.

```
       1 -74.8873       2 -75.1042       3 -74.5505       4 -74.9428       5 -74.5259
       6 -75.0616       7 -75.1897       8 -75.4035       9 -74.9553      10 -75.3596
      11 -75.0103      12 -75.2275      13 -75.1368      14 -74.9832      15 -75.3883
      16 -75.1509      17 -75.2232      18 -75.0035      19 -74.9366      20 -74.6383
      21 -75.1606      22 -74.5861      23 -75.0547      24 -74.5360      25 -74.6814
      26 -75.0981      27 -74.1949      28 -74.9304      29 -74.6119      30 -75.0278
      31 -75.1783      32 -75.4002      33 -74.8906      34 -75.3525      35 -74.9871
      36 -75.2299      37 -75.1303      38 -74.9668      39 -75.3828      40 -75.1148
      41 -75.2230      42 -74.9877      43 -74.9414      44 -74.3613      45 -75.1557
      46 -74.2211      47 -75.0460      48 -74.5961      49 -12.9372      50 -12.7000
      51 -13.2357      52 -13.0815      53 -13.1786      54 -13.1022      55 -12.9355
      56 -12.7249      57 -12.7685      58 -12.7423      59 -13.2528      60 -13.0844
      61 -13.1898      62 -13.0960      63 -12.7441      64 -12.7900      65 -79.8049
      66 -79.9172      67 -79.5557      68 -79.3915      69 -79.7935      70 -79.9062
      71 -79.8197      72 -74.5772      73 -74.9258      74 -74.9942      75 -74.8544
      76 -74.8664      77 -74.9109      78 -74.9948      79 -74.8633      80 -98.6994
      81 -99.3905      82 -98.8358      83 -99.2856      84 -99.6397      85 -99.4118
      86 -99.5184      87 -99.4179      88 -99.5995      89 -99.2813      90 -98.8349
      91 -99.3894      92 -98.8902      93 -99.4292      94 -98.9394      95 -99.2654
      96 -99.6366      97 -99.4431      98 -99.5134      99 -99.4334     100 -99.6018
     101 -99.2856     102 -98.9320     103 -99.4164     104 -98.8914
```

The point-charge model gives +0.027 eV for the images. Beyond 4.39 Å the 85 far atoms' potentials differ from the model's by −0.073 V, with a scatter of 0.059 V. So E_corr = 0.027 − (−1)(−0.073) = −0.046 eV.

E_defect − E_perfect = −2421.9861 − (−2392.2462) = −29.740 eV.

With the second sampling of k the same atoms gave this.

```
   1 F= -.24219404E+04 E0= -.24219404E+04  d E =-.384133E-27
```

There the difference is −2421.9405 − (−2392.0623) = −29.878 eV. The error bar is √(0.138² + 0.059² + 0.002²), which is rounded to 0.15 eV.

Against the pure elements, with E_F = 0, E_f = −29.740 + (−0.046) + (−21.035) − (−55.900) + (−1)(2.382) = 2.70 ± 0.15 eV. It becomes 2.70 + (0.02) − (−1.63) = 4.35 eV when Ag-rich and 2.70 + (−0.07) − (−1.63) = 4.25 eV when Ag-poor.

##### Its transition levels

Its lowest states cross where E_F = (0.50 − (−1.46))/1 = 1.96 eV, from +1 to 0 and E_F = (2.70 − (0.50))/1 = 2.20 eV, from 0 to −1.

#### The Pb-on-Au antisite, on site Au2

##### Charge +1

VASP printed this energy after each step of the relaxation, in eV, and then these last iterations.

```
   1 F= -.23991605E+04 E0= -.23991605E+04  d E =-.539434E-11  mag=    -0.0084
   1 F= -.24006609E+04 E0= -.24006609E+04  d E =-.240066E+04  mag=    -0.0001
   2 F= -.24008236E+04 E0= -.24008236E+04  d E =-.240082E+04  mag=    -0.0000
   3 F= -.24009132E+04 E0= -.24009132E+04  d E =-.240091E+04  mag=     0.0000
   4 F= -.24010087E+04 E0= -.24010087E+04  d E =-.240101E+04  mag=    -0.0000
   5 F= -.24010742E+04 E0= -.24010742E+04  d E =-.240107E+04  mag=    -0.0000
   6 F= -.24011819E+04 E0= -.24011819E+04  d E =-.240118E+04  mag=     0.0000
   7 F= -.24013830E+04 E0= -.24013830E+04  d E =-.240138E+04  mag=     0.0000
   8 F= -.24014709E+04 E0= -.24014709E+04  d E =-.240147E+04  mag=    -0.0000
   9 F= -.24015200E+04 E0= -.24015200E+04  d E =-.240152E+04  mag=     0.0000
  10 F= -.24015601E+04 E0= -.24015601E+04  d E =-.240156E+04  mag=    -0.0000
  11 F= -.24015702E+04 E0= -.24015702E+04  d E =-.240157E+04  mag=     0.0000
  12 F= -.24015797E+04 E0= -.24015797E+04  d E =-.240158E+04  mag=    -0.0000
  13 F= -.24015826E+04 E0= -.24015826E+04  d E =-.240158E+04  mag=    -0.0000
  14 F= -.24015849E+04 E0= -.24015849E+04  d E =-.240158E+04  mag=    -0.0000
   1 F= -.24015855E+04 E0= -.24015855E+04  d E =-.105262E-22  mag=    -0.0000

       N       E                     dE             d eps       ncg     rms          rms(c)
...
DAV:  10    -0.240158657962E+04    0.80187E-03   -0.31533E-03  1968   0.133E-01    0.131E-01
DAV:  11    -0.240158612664E+04    0.45297E-03   -0.22197E-03  1840   0.954E-02    0.505E-02
DAV:  12    -0.240158580598E+04    0.32066E-03   -0.16137E-03  2016   0.161E-01    0.824E-02
DAV:  13    -0.240158533600E+04    0.46998E-03   -0.55814E-04  1280   0.221E-01    0.617E-02
DAV:  14    -0.240158544766E+04   -0.11166E-03   -0.28360E-03  1872   0.105E-01    0.386E-02
DAV:  15    -0.240158548296E+04   -0.35303E-04   -0.50051E-04  1184   0.606E-02
   1 F= -.24015855E+04 E0= -.24015855E+04  d E =-.105262E-22  mag=    -0.0000

  free  energy   TOTEN  =     -2401.58548296 eV
  energy  without entropy=    -2401.58548296  energy(sigma->0) =    -2401.58548296
```

It has 2 holes more than the nominal charges would give. It started from the perfect crystal's positions, with the bonds round one or two ions bent to hold the extra charge, slightly shaken. In 16 steps F fell by 2.43 eV, E0 ended at −2401.5855 eV, and the largest force ended at 0.040 eV/Å. The cell's moment is 0.00 μB. The relaxation and the second sampling of k took 40 min of wall time on 16 CPU cores.

Its atoms are O 1 to 48, K 49 to 64, Ag 65 to 72, Au 73 to 79 and Pb 80 to 104. These are the relaxed atoms nearest to the defect, and any others that moved far or hold much spin, with the moments that VASP found in their spheres.

| Atom | From the defect (Å) | Offset x, y, z (Å) | Moved (Å) | Moment (μB) |
|---|---|---|---|---|
| Pb80 (the defect's) | 0.00 | 0.00 0.00 0.00 | 1.03 | 0.00 |
| O7 | 2.16 | −0.32 2.06 0.57 | 0.23 | 0.00 |
| O8 | 2.25 | 1.81 −0.49 −1.25 | 0.09 | 0.00 |
| Ag66 | 2.88 | 0.07 −0.84 2.76 | 0.24 | 0.00 |
| O12 | 2.99 | −1.06 −1.64 −2.26 | 0.03 | 0.00 |
| O9 | 3.24 | −1.12 −2.34 1.95 | 0.05 | 0.00 |
| K52 | 3.27 | 0.35 −3.21 −0.53 | 0.53 | 0.00 |
| Pb96 | 3.31 | −2.17 0.45 −2.46 | 0.19 | 0.00 |
| O4 | 3.44 | 1.23 0.81 3.11 | 0.07 | 0.00 |
| Pb86 | 3.52 | 0.93 −1.16 −3.19 | 0.01 | 0.00 |
| Pb97 | 3.52 | −2.79 1.10 1.85 | 0.17 | 0.00 |
| Pb95 | 3.72 | 0.35 2.72 2.52 | 0.03 | 0.00 |
| O15 | 3.77 | −0.02 0.76 −3.69 | 0.04 | 0.00 |
| K59 | 3.80 | −2.62 −2.73 −0.35 | 0.03 | 0.00 |

VASP's levels round the last filled one were these, in eV. The second spin's were the same.

```
 spin component 1
 k-point     1 :       0.2300   -0.2300    0.4580
  band No.  band energies     occupation
    452       2.6215      1.00000
    453       2.6452      1.00000
    454       2.6980      1.00000
    455       2.7552      1.00000
    456       2.8142      1.00000
    457       2.9323      1.00000
    458       4.4628      0.00000
    459       4.7868      0.00000
    460       4.9165      0.00000
    461       4.9711      0.00000
    462       5.0617      0.00000
    463       5.1036      0.00000
```

The mean potential at the atoms differs from the perfect cell's so that −0.063 eV is added to each, and the perfect cell's highest filled level, 2.776 eV, is taken away. The shares are from VASP's projections on the atoms.

| Band | Level (eV) | Filling | Atoms spanned | Largest shares |
|---|---|---|---|---|
| 457 | 0.09 | 1.00 | 26.8 | Au79 9%, Au75 8%, Ag72 7% |
| 458 | 1.62 | 0.00 | 12.3 | Pb80 22%, Pb96 11%, Ag66 9% |
| 459 | 1.95 | 0.00 | 26.1 | Pb83 12%, Pb95 6%, Pb97 5% |

VASP's potentials at the atoms were these, in eV.

```
       1 -74.9882       2 -75.2529       3 -74.7191       4 -75.1224       5 -74.8535
       6 -75.2241       7 -74.8985       8 -74.9815       9 -75.1302      10 -75.2562
      11 -75.2162      12 -75.1177      13 -74.9092      14 -74.7150      15 -75.2583
      16 -74.9223      17 -75.1238      18 -74.8000      19 -74.7184      20 -74.6629
      21 -74.9320      22 -74.7891      23 -74.8155      24 -74.8823      25 -75.0042
      26 -75.2768      27 -74.7059      28 -75.2635      29 -74.8474      30 -75.2076
      31 -75.3955      32 -75.3452      33 -75.0792      34 -75.2036      35 -75.0975
      36 -75.0608      37 -74.9275      38 -74.7258      39 -75.2496      40 -74.9211
      41 -75.2573      42 -74.8034      43 -74.7097      44 -74.6766      45 -74.9286
      46 -74.7743      47 -74.8114      48 -74.8681      49 -13.0164      50 -12.8490
      51 -13.2473      52 -13.2606      53 -12.9663      54 -12.8266      55 -12.8018
      56 -12.7189      57 -13.0139      58 -12.8378      59 -13.2755      60 -12.8460
      61 -12.9070      62 -12.7819      63 -12.7820      64 -12.7181      65 -79.6327
      66 -80.4192      67 -79.6479      68 -79.6050      69 -79.6567      70 -79.8647
      71 -79.6423      72 -79.5803      73 -74.9119      74 -74.9896      75 -74.5981
      76 -74.8208      77 -75.0252      78 -74.7881      79 -74.6025      80 -99.9254
      81 -99.5639      82 -99.2434      83 -99.4429      84 -99.4779      85 -99.5585
      86 -99.3672      87 -99.1616      88 -99.4638      89 -99.0251      90 -99.1927
      91 -99.1582      92 -99.0487      93 -99.5303      94 -99.2248      95 -99.3680
      96 -99.6136      97 -99.6228      98 -99.3512      99 -99.1602     100 -99.4005
     101 -99.0276     102 -99.1919     103 -99.1620     104 -99.0438
```

The point-charge model gives +0.027 eV for the images. Beyond 4.39 Å the 84 far atoms' potentials differ from the model's by −0.026 V, with a scatter of 0.071 V. So E_corr = 0.027 − (+1)(−0.026) = +0.053 eV.

E_defect − E_perfect = −2401.5855 − (−2392.2462) = −9.339 eV.

With the second sampling of k the same atoms gave this.

```
   1 F= -.24014182E+04 E0= -.24014182E+04  d E =-.319107E-20  mag=    -0.0003
```

There the difference is −2401.4182 − (−2392.0623) = −9.356 eV. The error bar is √(0.017² + 0.071² + 0.001²), which is rounded to 0.07 eV.

Against the pure elements, with E_F = 0, E_f = −9.339 + (0.053) − (−55.900) + (−50.383) + (+1)(2.382) = −1.39 ± 0.07 eV. It becomes −1.39 − (−1.63) + (−0.07) = 0.17 eV when Ag-rich and −1.39 − (−1.63) + (0.03) = 0.27 eV when Ag-poor.

##### Charge +1, another start, started with one Pb oxidised by two

VASP printed this energy after each step of the relaxation, in eV, and then these last iterations.

```
   1 F= -.23917893E+04 E0= -.23917893E+04  d E =-.391228E-11
   1 F= -.23955656E+04 E0= -.23955656E+04  d E =-.239557E+04
   2 F= -.23971806E+04 E0= -.23971806E+04  d E =-.239718E+04
   3 F= -.23976141E+04 E0= -.23976141E+04  d E =-.239761E+04
   4 F= -.23978467E+04 E0= -.23978467E+04  d E =-.239785E+04
   5 F= -.23979357E+04 E0= -.23979357E+04  d E =-.239794E+04
   6 F= -.23980439E+04 E0= -.23980439E+04  d E =-.239804E+04
   7 F= -.23981492E+04 E0= -.23981492E+04  d E =-.239815E+04
   8 F= -.23982549E+04 E0= -.23982549E+04  d E =-.239825E+04
   9 F= -.23983945E+04 E0= -.23983945E+04  d E =-.239839E+04
  10 F= -.23984783E+04 E0= -.23984783E+04  d E =-.239848E+04
  11 F= -.23985488E+04 E0= -.23985488E+04  d E =-.239855E+04
  12 F= -.23986021E+04 E0= -.23986021E+04  d E =-.239860E+04
  13 F= -.23986438E+04 E0= -.23986438E+04  d E =-.239864E+04
  14 F= -.23986673E+04 E0= -.23986673E+04  d E =-.239867E+04
  15 F= -.23986874E+04 E0= -.23986874E+04  d E =-.239869E+04
  16 F= -.23987039E+04 E0= -.23987039E+04  d E =-.239870E+04
  17 F= -.23987140E+04 E0= -.23987140E+04  d E =-.239871E+04
  18 F= -.23987233E+04 E0= -.23987233E+04  d E =-.239872E+04
  19 F= -.23987287E+04 E0= -.23987287E+04  d E =-.239873E+04
  20 F= -.23987324E+04 E0= -.23987324E+04  d E =-.239873E+04
  21 F= -.23987355E+04 E0= -.23987355E+04  d E =-.239874E+04
  22 F= -.23987383E+04 E0= -.23987383E+04  d E =-.239874E+04
  23 F= -.23987415E+04 E0= -.23987415E+04  d E =-.239874E+04
  24 F= -.23987478E+04 E0= -.23987478E+04  d E =-.239875E+04
  25 F= -.23987508E+04 E0= -.23987508E+04  d E =-.239875E+04
  26 F= -.23987621E+04 E0= -.23987621E+04  d E =-.239876E+04
  27 F= -.23987654E+04 E0= -.23987654E+04  d E =-.239877E+04
  28 F= -.23987718E+04 E0= -.23987718E+04  d E =-.239877E+04
  29 F= -.23987734E+04 E0= -.23987734E+04  d E =-.239877E+04
  30 F= -.23987747E+04 E0= -.23987747E+04  d E =-.239877E+04
  31 F= -.23987768E+04 E0= -.23987768E+04  d E =-.239878E+04
   1 F= -.23987780E+04 E0= -.23987780E+04  d E =-.203801E-19

       N       E                     dE             d eps       ncg     rms          rms(c)
...
DAV:   5    -0.239878009715E+04   -0.69766E-02   -0.12574E-01  1128   0.785E-01    0.582E-01
DAV:   6    -0.239877835704E+04    0.17401E-02   -0.52471E-02  1176   0.504E-01    0.261E-01
DAV:   7    -0.239877823620E+04    0.12083E-03   -0.12594E-02  1208   0.316E-01    0.214E-01
DAV:   8    -0.239877802756E+04    0.20864E-03   -0.19962E-03  1016   0.152E-01    0.140E-01
DAV:   9    -0.239877797015E+04    0.57418E-04   -0.64802E-03   912   0.166E-01    0.108E-01
DAV:  10    -0.239877799048E+04   -0.20332E-04   -0.15939E-03   880   0.897E-02
   1 F= -.23987780E+04 E0= -.23987780E+04  d E =-.203801E-19

  free  energy   TOTEN  =     -2398.77799048 eV
  energy  without entropy=    -2398.77799048  energy(sigma->0) =    -2398.77799048
```

It has 2 holes more than the nominal charges would give. It started from the atoms of charge 0, with that cation's neighbours drawn in. In 33 steps F fell by 6.99 eV, E0 ended at −2398.7780 eV, and the largest force ended at 0.052 eV/Å. Its electrons are even in number, and this run had no unpaired spins. The relaxation and the second sampling of k took 40 min of wall time on 16 CPU cores.

Its atoms are O 1 to 48, K 49 to 64, Ag 65 to 72, Au 73 to 79 and Pb 80 to 104. These are the relaxed atoms nearest to the defect, and any others that moved far.

| Atom | From the defect (Å) | Offset x, y, z (Å) | Moved (Å) |
|---|---|---|---|
| Pb80 (the defect's) | 0.00 | 0.00 0.00 0.00 | 0.87 |
| O8 | 2.08 | 2.04 −0.36 0.19 | 1.28 |
| O7 | 2.12 | −0.70 1.82 0.84 | 0.18 |
| O9 | 2.17 | −1.02 −1.24 1.46 | 1.43 |
| O12 | 2.20 | −1.22 −1.26 −1.33 | 0.85 |
| O15 | 2.32 | 0.10 0.83 −2.16 | 1.31 |
| K52 | 3.17 | 0.30 −3.15 −0.14 | 0.35 |
| Pb96 | 3.24 | −2.44 0.48 −2.07 | 0.35 |
| Pb86 | 3.39 | 0.73 −1.40 −3.00 | 0.21 |
| Pb97 | 3.55 | −2.84 0.82 1.97 | 0.20 |
| Ag66 | 3.58 | −0.01 −1.36 3.31 | 0.72 |
| O4 | 3.59 | 1.19 0.55 3.34 | 0.18 |
| Au78 | 3.65 | 1.36 2.30 −2.49 | 0.51 |
| Pb95 | 3.66 | 0.25 2.38 2.76 | 0.25 |
| Pb85 | 3.78 | 3.14 0.67 2.00 | 0.33 |
| O10 | 4.54 | 1.96 −3.39 −2.29 | 0.31 |
| O34 | 5.31 | 2.58 3.87 −2.56 | 0.32 |
| O13 | 5.31 | −0.30 −1.64 −5.04 | 0.39 |
| Pb88 | 5.56 | −2.23 −2.83 −4.24 | 0.46 |

These pairs are much closer than any of their kind in the perfect crystal: Ag–Au at 2.71 Å.

VASP's levels round the last filled one were these, in eV.

```
 k-point     1 :       0.2300   -0.2300    0.4580
  band No.  band energies     occupation
    452       2.5739      2.00000
    453       2.6123      2.00000
    454       2.6811      2.00000
    455       2.7094      2.00000
    456       2.8533      2.00000
    457       3.3289      2.00000
    458       4.1767      0.00000
    459       4.5623      0.00000
    460       4.7918      0.00000
    461       4.9397      0.00000
    462       5.0010      0.00000
    463       5.0185      0.00000
```

The mean potential at the atoms differs from the perfect cell's so that −0.055 eV is added to each, and the perfect cell's highest filled level, 2.776 eV, is taken away. The shares are from VASP's projections on the atoms.

| Band | Level (eV) | Filling | Atoms spanned | Largest shares |
|---|---|---|---|---|
| 457 | 0.50 | 1.00 | 9.2 | O10 18%, Pb86 16%, O13 13% |
| 458 | 1.35 | 0.00 | 10.8 | Pb83 21%, O6 11%, O11 10% |
| 459 | 1.73 | 0.00 | 23.2 | Pb80 12%, O9 7%, Pb88 7% |
| 460 | 1.96 | 0.00 | 22.7 | Pb98 15%, Pb88 6%, O41 5% |

VASP's potentials at the atoms were these, in eV.

```
       1 -75.0584       2 -75.4528       3 -74.7882       4 -74.8698       5 -74.9047
       6 -75.0906       7 -75.2606       8 -74.8778       9 -74.5799      10 -74.6267
      11 -75.1594      12 -74.5354      13 -74.6080      14 -74.8055      15 -75.2765
      16 -75.0304      17 -74.5934      18 -74.9148      19 -74.8061      20 -74.7454
      21 -75.0356      22 -74.8577      23 -74.8985      24 -74.9472      25 -75.0978
      26 -75.4726      27 -74.7970      28 -75.0027      29 -74.9309      30 -75.1834
      31 -75.3898      32 -75.4008      33 -75.0959      34 -75.3217      35 -75.1247
      36 -75.0208      37 -74.9164      38 -74.8881      39 -75.3219      40 -75.0322
      41 -75.1688      42 -74.8952      43 -74.8386      44 -74.7229      45 -75.0347
      46 -74.8623      47 -74.9425      48 -74.9354      49 -13.1358      50 -12.9470
      51 -12.9918      52 -13.0005      53 -13.0341      54 -13.1917      55 -12.8368
      56 -12.7561      57 -12.9605      58 -12.8028      59 -12.8649      60 -13.1084
      61 -12.8327      62 -12.9093      63 -12.8806      64 -12.7516      65 -79.7096
      66 -79.6827      67 -79.7028      68 -79.6680      69 -79.7771      70 -79.8818
      71 -80.0007      72 -79.6974      73 -75.1474      74 -74.9395      75 -74.6852
      76 -74.9120      77 -75.0378      78 -74.8779      79 -74.7230      80 -99.4232
      81 -99.4820      82 -99.3288      83 -99.6449      84 -99.3778      85 -99.2920
      86 -98.9097      87 -99.2221      88 -99.7300      89 -99.1327      90 -99.2594
      91 -99.2881      92 -99.1343      93 -99.5949      94 -99.3360      95 -99.4494
      96 -99.2549      97 -99.5080      98 -99.4002      99 -99.3086     100 -99.2217
     101 -99.1322     102 -99.2840     103 -99.2864     104 -99.1345
```

The point-charge model gives +0.027 eV for the images. Beyond 4.39 Å the 85 far atoms' potentials differ from the model's by +0.024 V, with a scatter of 0.165 V. So E_corr = 0.027 − (+1)(0.024) = +0.003 eV.

E_defect − E_perfect = −2398.7780 − (−2392.2462) = −6.532 eV.

With the second sampling of k the same atoms gave this.

```
   1 F= -.23986838E+04 E0= -.23986838E+04  d E =-.333319E-28
```

There the difference is −2398.6838 − (−2392.0623) = −6.621 eV. The error bar is √(0.090² + 0.165² + 0.001²), which is rounded to 0.19 eV.

Against the pure elements, with E_F = 0, E_f = −6.532 + (0.003) − (−55.900) + (−50.383) + (+1)(2.382) = 1.37 ± 0.19 eV. It becomes 1.37 − (−1.63) + (−0.07) = 2.93 eV when Ag-rich and 1.37 − (−1.63) + (0.03) = 3.02 eV when Ag-poor. The first start shown for this charge has a formation energy lower by 2.758 eV, and that one counts.

##### Charge 0

VASP printed this energy after each step of the relaxation, in eV, and then these last iterations.

```
   1 F= -.23966842E+04 E0= -.23966842E+04  d E =-.204628E-07  mag=     0.9997
   1 F= -.23968899E+04 E0= -.23968899E+04  d E =-.239689E+04  mag=     0.9991
   2 F= -.23971810E+04 E0= -.23971810E+04  d E =-.239718E+04  mag=     0.9969
   3 F= -.23971993E+04 E0= -.23971993E+04  d E =-.239720E+04  mag=     0.9979
   4 F= -.23972087E+04 E0= -.23972087E+04  d E =-.239721E+04  mag=     1.0006
   5 F= -.23972140E+04 E0= -.23972140E+04  d E =-.239721E+04  mag=     1.0000
   6 F= -.23972164E+04 E0= -.23972164E+04  d E =-.239722E+04  mag=     1.0000
   7 F= -.23972195E+04 E0= -.23972195E+04  d E =-.239722E+04  mag=     1.0003
   8 F= -.23972200E+04 E0= -.23972200E+04  d E =-.239722E+04  mag=     0.9989
   9 F= -.23972199E+04 E0= -.23972199E+04  d E =-.239722E+04  mag=     1.0002
   1 F= -.23972210E+04 E0= -.23972210E+04  d E =-.317853E-27  mag=     1.0000

       N       E                     dE             d eps       ncg     rms          rms(c)
...
DAV:   9    -0.239722061284E+04    0.64520E-02   -0.29131E-02  3136   0.114E+00    0.144E-01
DAV:  10    -0.239722202837E+04   -0.14155E-02   -0.27876E-02  2608   0.458E-01    0.237E-01
DAV:  11    -0.239722161734E+04    0.41102E-03   -0.43599E-03  2336   0.168E-01    0.190E-01
DAV:  12    -0.239722113116E+04    0.48618E-03   -0.11073E-03  1664   0.154E-01    0.126E-01
DAV:  13    -0.239722107473E+04    0.56431E-04   -0.45520E-03  2424   0.270E-01    0.986E-02
DAV:  14    -0.239722095415E+04    0.12058E-03   -0.12848E-03  1688   0.980E-02
   1 F= -.23972210E+04 E0= -.23972210E+04  d E =-.317853E-27  mag=     1.0000

  free  energy   TOTEN  =     -2397.22095415 eV
  energy  without entropy=    -2397.22095415  energy(sigma->0) =    -2397.22095415
```

It has 1 hole more than the nominal charges would give. It started from PET-MAD's structure, with the bonds round one or two ions bent to hold the extra charge, slightly shaken. In 11 steps F fell by 0.54 eV, E0 ended at −2397.2209 eV, and the largest force ended at 0.045 eV/Å. The cell's moment is 1.00 μB. The relaxation and the second sampling of k took 53 min of wall time on 16 CPU cores.

Its atoms are O 1 to 48, K 49 to 64, Ag 65 to 72, Au 73 to 79 and Pb 80 to 104. These are the relaxed atoms nearest to the defect, and any others that moved far or hold much spin, with the moments that VASP found in their spheres.

| Atom | From the defect (Å) | Offset x, y, z (Å) | Moved (Å) | Moment (μB) |
|---|---|---|---|---|
| Pb80 (the defect's) | 0.00 | 0.00 0.00 0.00 | 0.99 | 0.16 |
| O7 | 2.21 | −0.51 2.07 0.62 | 0.11 | 0.01 |
| O8 | 2.29 | 1.76 −0.44 −1.40 | 0.15 | 0.00 |
| Ag66 | 2.92 | −0.03 −0.81 2.80 | 0.31 | 0.04 |
| O12 | 3.12 | −1.12 −1.73 −2.34 | 0.10 | 0.02 |
| Pb96 | 3.28 | −2.17 0.45 −2.42 | 0.09 | 0.07 |
| O9 | 3.29 | −1.24 −2.32 1.97 | 0.02 | 0.01 |
| K52 | 3.30 | 0.26 −3.23 −0.59 | 0.56 | 0.00 |
| O4 | 3.50 | 1.15 0.86 3.19 | 0.15 | 0.04 |
| Pb97 | 3.54 | −2.84 1.14 1.78 | 0.12 | 0.00 |
| Pb86 | 3.57 | 0.86 −1.18 −3.25 | 0.04 | 0.02 |
| Pb95 | 3.73 | 0.25 2.73 2.52 | 0.03 | 0.01 |
| Pb85 | 3.81 | 3.19 1.09 1.78 | 0.08 | 0.01 |
| K59 | 3.83 | −2.70 −2.68 −0.36 | 0.08 | 0.00 |

VASP's levels round the last filled one were these, in eV.

```
 spin component 1
 k-point     1 :       0.2300   -0.2300    0.4580
  band No.  band energies     occupation
    453       2.6156      1.00000
    454       2.6295      1.00000
    455       2.7092      1.00000
    456       2.7370      1.00000
    457       2.8305      1.00000
    458       4.2608      1.00000
    459       4.8395      0.00000
    460       4.9686      0.00000
    461       5.0244      0.00000
    462       5.0639      0.00000
    463       5.0857      0.00000
    464       5.1222      0.00000
 spin component 2
 k-point     1 :       0.2300   -0.2300    0.4580
  band No.  band energies     occupation
    452       2.5784      1.00000
    453       2.6271      1.00000
    454       2.6393      1.00000
    455       2.7157      1.00000
    456       2.7448      1.00000
    457       2.8386      1.00000
    458       4.7529      0.00000
    459       4.8722      0.00000
    460       4.9836      0.00000
    461       5.0522      0.00000
    462       5.0788      0.00000
    463       5.0968      0.00000
```

The mean potential at the atoms differs from the perfect cell's so that −0.065 eV is added to each, and the perfect cell's highest filled level, 2.776 eV, is taken away. The shares are from VASP's projections on the atoms.

| Spin | Band | Level (eV) | Filling | Atoms spanned | Largest shares |
|---|---|---|---|---|---|
| up | 458 | 1.42 | 1.00 | 9.9 | Pb80 26%, Pb96 12%, Ag66 9% |
| up | 459 | 2.00 | 0.00 | 34 | Pb83 10%, Pb93 4%, Pb85 4% |
| down | 457 | 0.00 | 1.00 | 33.8 | Au75 7%, Ag67 6%, Au79 6% |
| down | 458 | 1.91 | 0.00 | 22.3 | Pb80 14%, Pb86 8%, Pb96 7% |

E_defect − E_perfect = −2397.2209 − (−2392.2462) = −4.975 eV.

With the second sampling of k the same atoms gave this.

```
   1 F= -.23970887E+04 E0= -.23970887E+04  d E =-.492343E-21  mag=     0.9993
```

There the difference is −2397.0887 − (−2392.0623) = −5.026 eV. The error bar is √(0.052² + 0.001²), which is rounded to 0.05 eV.

Against the pure elements, with E_F = 0, E_f = −4.975 − (−55.900) + (−50.383) = 0.54 ± 0.05 eV. It becomes 0.54 − (−1.63) + (−0.07) = 2.10 eV when Ag-rich and 0.54 − (−1.63) + (0.03) = 2.20 eV when Ag-poor.

##### Charge −1

VASP printed this energy after each step of the relaxation, in eV, and then these last iterations.

```
   1 F= -.23906107E+04 E0= -.23906083E+04  d E =-.482510E-02
   1 F= -.23921834E+04 E0= -.23921834E+04  d E =-.239218E+04
   2 F= -.23924551E+04 E0= -.23924551E+04  d E =-.239246E+04
   3 F= -.23925581E+04 E0= -.23925581E+04  d E =-.239256E+04
   4 F= -.23925802E+04 E0= -.23925802E+04  d E =-.239258E+04
   5 F= -.23925937E+04 E0= -.23925937E+04  d E =-.239259E+04
   6 F= -.23926006E+04 E0= -.23926006E+04  d E =-.239260E+04
   7 F= -.23926053E+04 E0= -.23926053E+04  d E =-.239261E+04
   8 F= -.23926076E+04 E0= -.23926076E+04  d E =-.239261E+04
   9 F= -.23926074E+04 E0= -.23926074E+04  d E =-.239261E+04
  10 F= -.23926068E+04 E0= -.23926068E+04  d E =-.239261E+04
  11 F= -.23926087E+04 E0= -.23926087E+04  d E =-.239261E+04
  12 F= -.23926007E+04 E0= -.23926007E+04  d E =-.239260E+04
  13 F= -.23926108E+04 E0= -.23926108E+04  d E =-.239261E+04
  14 F= -.23926012E+04 E0= -.23926012E+04  d E =-.239260E+04
   1 F= -.23926010E+04 E0= -.23926010E+04  d E =-.163699E-19

       N       E                     dE             d eps       ncg     rms          rms(c)
DAV:   1    -0.239260187219E+04   -0.23926E+04   -0.94602E-03  1240   0.360E-01    0.161E-01
DAV:   2    -0.239260110306E+04    0.76913E-03   -0.64382E-03  1192   0.202E-01    0.742E-02
DAV:   3    -0.239260103956E+04    0.63492E-04   -0.16015E-03   984   0.925E-02    0.421E-02
DAV:   4    -0.239260103033E+04    0.92379E-05   -0.53497E-04   648   0.556E-02
   1 F= -.23926010E+04 E0= -.23926010E+04  d E =-.163699E-19

  free  energy   TOTEN  =     -2392.60103033 eV
  energy  without entropy=    -2392.60103033  energy(sigma->0) =    -2392.60103033
```

At this charge every ion could keep its nominal one. It started from the perfect crystal's positions, slightly shaken. In 16 steps F fell by 1.99 eV, E0 ended at −2392.6010 eV, and the largest force ended at 0.067 eV/Å. Its electrons are even in number, and this run had no unpaired spins. The relaxation and the second sampling of k took 26 min of wall time on 16 CPU cores.

Its atoms are O 1 to 48, K 49 to 64, Ag 65 to 72, Au 73 to 79 and Pb 80 to 104. These are the relaxed atoms nearest to the defect, and any others that moved far.

| Atom | From the defect (Å) | Offset x, y, z (Å) | Moved (Å) |
|---|---|---|---|
| Pb80 (the defect's) | 0.00 | 0.00 0.00 0.00 | 0.05 |
| O7 | 2.34 | −1.36 1.54 1.14 | 0.36 |
| O8 | 2.39 | 1.38 −1.55 −1.17 | 0.35 |
| Au78 | 3.17 | 0.60 1.43 −2.76 | 0.17 |
| Ag66 | 3.20 | −0.62 −1.41 2.80 | 0.14 |
| Pb85 | 3.31 | 2.59 0.41 2.02 | 0.11 |
| Pb96 | 3.33 | −2.64 −0.40 −2.00 | 0.09 |
| O15 | 3.41 | −0.53 −0.11 −3.36 | 0.15 |
| O4 | 3.42 | 0.52 0.18 3.37 | 0.19 |
| K60 | 3.61 | 0.28 3.60 0.08 | 0.18 |
| Pb86 | 3.65 | 0.34 −2.12 −2.95 | 0.22 |
| Pb95 | 3.65 | −0.33 2.15 2.93 | 0.22 |
| K52 | 3.66 | −0.27 −3.65 −0.13 | 0.21 |
| O12 | 3.68 | −1.68 −2.55 −2.04 | 0.18 |

VASP's levels round the last filled one were these, in eV.

```
 k-point     1 :       0.2300   -0.2300    0.4580
  band No.  band energies     occupation
    453       2.6525      2.00000
    454       2.7185      2.00000
    455       2.7544      2.00000
    456       2.7821      2.00000
    457       2.8861      2.00000
    458       4.3317      2.00000
    459       4.8032      0.00000
    460       4.8780      0.00000
    461       4.9628      0.00000
    462       4.9991      0.00000
    463       5.0433      0.00000
    464       5.0669      0.00000
```

The mean potential at the atoms differs from the perfect cell's so that −0.060 eV is added to each, and the perfect cell's highest filled level, 2.776 eV, is taken away. The shares are from VASP's projections on the atoms.

| Band | Level (eV) | Filling | Atoms spanned | Largest shares |
|---|---|---|---|---|
| 458 | 1.50 | 1.00 | 8 | Pb80 30%, Pb85 12%, Pb96 11% |
| 459 | 1.97 | 0.00 | 37.3 | Pb101 10%, Pb89 6%, Pb80 4% |

VASP's potentials at the atoms were these, in eV.

```
       1 -75.2020       2 -74.9009       3 -75.0015       4 -74.8357       5 -75.1333
       6 -74.6582       7 -74.3141       8 -74.4168       9 -74.8017      10 -74.9590
      11 -74.8256      12 -74.7800      13 -74.8920      14 -75.0631      15 -75.1280
      16 -75.2945      17 -74.7676      18 -75.1764      19 -75.0919      20 -74.9833
      21 -75.2663      22 -75.0100      23 -75.1401      24 -75.0947      25 -75.2005
      26 -75.0516      27 -74.9821      28 -74.6364      29 -75.1258      30 -74.7499
      31 -74.8881      32 -74.9752      33 -74.6678      34 -75.0614      35 -74.7347
      36 -74.8771      37 -74.7521      38 -75.0757      39 -74.9268      40 -75.3127
      41 -74.7327      42 -75.1772      43 -75.1191      44 -74.9939      45 -75.2888
      46 -74.9706      47 -75.1514      48 -75.0913      49 -13.1183      50 -12.9188
      51 -12.7284      52 -12.7954      53 -13.1544      54 -13.0167      55 -13.2068
      56 -13.1417      57 -12.9802      58 -12.8496      59 -12.8476      60 -12.7618
      61 -13.0125      62 -12.9381      63 -13.2017      64 -13.1412      65 -79.9136
      66 -79.9516      67 -79.7646      68 -79.9810      69 -79.9449      70 -79.4371
      71 -79.8357      72 -79.9842      73 -74.7821      74 -74.5488      75 -74.9794
      76 -74.7754      77 -74.6181      78 -75.0149      79 -75.0053      80 -98.7638
      81 -99.1904      82 -99.5183      83 -99.0443      84 -99.1509      85 -99.0451
      86 -99.1206      87 -99.5387      88 -99.1109      89 -99.4310      90 -99.4799
      91 -99.5385      92 -99.3403      93 -99.0580      94 -99.5056      95 -99.0364
      96 -99.1176      97 -99.1122      98 -99.1178      99 -99.5569     100 -99.2246
     101 -99.4284     102 -99.4929     103 -99.5599     104 -99.3417
```

The point-charge model gives +0.027 eV for the images. Beyond 4.39 Å the 84 far atoms' potentials differ from the model's by −0.089 V, with a scatter of 0.073 V. So E_corr = 0.027 − (−1)(−0.089) = −0.062 eV.

E_defect − E_perfect = −2392.6010 − (−2392.2462) = −0.355 eV.

With the second sampling of k the same atoms gave this.

```
   1 F= -.23924543E+04 E0= -.23924543E+04  d E =-.277172E-23
```

There the difference is −2392.4543 − (−2392.0623) = −0.392 eV. The error bar is √(0.037² + 0.073² + 0.016²), which is rounded to 0.09 eV.

Against the pure elements, with E_F = 0, E_f = −0.355 + (−0.062) − (−55.900) + (−50.383) + (−1)(2.382) = 2.72 ± 0.09 eV. It becomes 2.72 − (−1.63) + (−0.07) = 4.28 eV when Ag-rich and 2.72 − (−1.63) + (0.03) = 4.37 eV when Ag-poor.

##### Its transition levels

Its lowest states cross where E_F = (0.54 − (−1.39))/1 = 1.93 eV, from +1 to 0 and E_F = (2.72 − (0.54))/1 = 2.18 eV, from 0 to −1.

#### The Au vacancy, on site Au3

##### Charge +1

VASP printed this energy after each step of the relaxation, in eV, and then these last iterations.

```
   1 F= -.23408545E+04 E0= -.23408495E+04  d E =-.100235E-01  mag=     1.9989
   1 F= -.23422713E+04 E0= -.23422675E+04  d E =-.234227E+04  mag=     1.9999
   2 F= -.23423031E+04 E0= -.23423024E+04  d E =-.234230E+04  mag=     1.9998
   3 F= -.23428099E+04 E0= -.23428087E+04  d E =-.234281E+04  mag=     1.9999
   4 F= -.23428598E+04 E0= -.23428590E+04  d E =-.234286E+04  mag=     1.9999
   5 F= -.23429000E+04 E0= -.23428994E+04  d E =-.234290E+04  mag=     1.9999
   6 F= -.23429097E+04 E0= -.23429092E+04  d E =-.234291E+04  mag=     1.9999
   7 F= -.23429187E+04 E0= -.23429183E+04  d E =-.234292E+04  mag=     1.9998
   8 F= -.23427921E+04 E0= -.23427919E+04  d E =-.234279E+04  mag=     1.9997
   9 F= -.23429662E+04 E0= -.23429659E+04  d E =-.234297E+04  mag=     1.9998
  10 F= -.23426199E+04 E0= -.23426193E+04  d E =-.234262E+04  mag=     1.9999
  11 F= -.23429923E+04 E0= -.23429919E+04  d E =-.234299E+04  mag=     1.9999
  12 F= -.23430074E+04 E0= -.23430070E+04  d E =-.234301E+04  mag=     1.9999
  13 F= -.23429383E+04 E0= -.23429381E+04  d E =-.234294E+04  mag=     1.9998
  14 F= -.23430060E+04 E0= -.23430058E+04  d E =-.234301E+04  mag=     1.9998
  15 F= -.23430183E+04 E0= -.23430181E+04  d E =-.234302E+04  mag=     1.9998
  16 F= -.23430022E+04 E0= -.23430019E+04  d E =-.234300E+04  mag=     1.9999
  17 F= -.23429961E+04 E0= -.23429959E+04  d E =-.234300E+04  mag=     1.9999
  18 F= -.23430236E+04 E0= -.23430235E+04  d E =-.234302E+04  mag=     1.9999
  19 F= -.23424645E+04 E0= -.23424645E+04  d E =-.234246E+04  mag=     1.9988
  20 F= -.23430298E+04 E0= -.23430297E+04  d E =-.234303E+04  mag=     1.9997
  21 F= -.23430434E+04 E0= -.23430432E+04  d E =-.234304E+04  mag=     1.9997
  22 F= -.23430275E+04 E0= -.23430273E+04  d E =-.234303E+04  mag=     1.9995
  23 F= -.23427493E+04 E0= -.23427487E+04  d E =-.234275E+04  mag=     1.9988
  24 F= -.23429989E+04 E0= -.23429985E+04  d E =-.234300E+04  mag=     1.9991
  25 F= -.23430345E+04 E0= -.23430343E+04  d E =-.234303E+04  mag=     1.9994
  26 F= -.23430430E+04 E0= -.23430427E+04  d E =-.234304E+04  mag=     1.9989
  27 F= -.23430424E+04 E0= -.23430421E+04  d E =-.234304E+04  mag=     1.9967
  28 F= -.23430401E+04 E0= -.23430398E+04  d E =-.234304E+04  mag=     1.9911
   1 F= -.23430419E+04 E0= -.23430415E+04  d E =-.701127E-03  mag=     1.9907

       N       E                     dE             d eps       ncg     rms          rms(c)
DAV:   1    -0.234304186265E+04   -0.23430E+04   -0.10355E-03  1024   0.159E-01    0.108E-01
DAV:   2    -0.234304187820E+04   -0.15552E-04   -0.28268E-04  1008   0.351E-02    0.109E-01
DAV:   3    -0.234304187994E+04   -0.17390E-05   -0.10755E-04   976   0.276E-02
   1 F= -.23430419E+04 E0= -.23430415E+04  d E =-.701127E-03  mag=     1.9907

  free  energy   TOTEN  =     -2343.04187994 eV
  energy  without entropy=    -2343.04117881  energy(sigma->0) =    -2343.04152938
```

It started from the perfect crystal's positions, with the bonds round one or two ions bent to hold the extra charge, slightly shaken. In 30 steps F fell by 2.19 eV, E0 ended at −2343.0415 eV, and the largest force ended at 0.229 eV/Å. The cell's moment is 1.99 μB. The relaxation and the second sampling of k took 113 min of wall time on 16 CPU cores.

Its atoms are O 1 to 48, K 49 to 64, Ag 65 to 72, Au 73 to 79 and Pb 80 to 103. These are the relaxed atoms nearest to the defect, and any others that moved far or hold much spin, with the moments that VASP found in their spheres.

| Atom | From the defect (Å) | Offset x, y, z (Å) | Moved (Å) | Moment (μB) |
|---|---|---|---|---|
| O10 | 2.01 | 1.34 1.47 0.29 | 0.28 | 0.20 |
| O39 | 2.11 | −1.37 −1.58 −0.31 | 0.27 | 0.04 |
| K62 | 2.54 | 0.27 −1.11 −2.27 | 0.99 | 0.00 |
| K52 | 2.70 | −0.25 1.22 2.40 | 0.82 | 0.00 |
| Pb85 | 3.40 | 0.29 3.38 −0.02 | 0.08 | −0.01 |
| Pb97 | 3.44 | −0.34 −3.42 0.05 | 0.10 | −0.01 |
| Pb87 | 3.47 | −2.74 1.92 −0.90 | 0.12 | 0.00 |
| O41 | 3.47 | 1.64 −2.94 −0.86 | 0.10 | 0.00 |
| O12 | 3.48 | −1.73 2.89 0.88 | 0.09 | 0.00 |
| Pb95 | 3.48 | 2.74 −1.94 0.93 | 0.09 | 0.01 |
| O13 | 3.55 | −0.67 2.92 −1.90 | 0.07 | 0.01 |
| Au77 | 3.58 | −0.62 −1.80 3.03 | 0.27 | 0.03 |
| Ag67 | 3.64 | 0.66 1.85 −3.06 | 0.38 | 0.02 |
| O32 | 3.64 | 0.61 −2.98 2.00 | 0.13 | 0.03 |
| O37 | 4.69 | −1.23 −4.13 −1.84 | 0.07 | 0.20 |

VASP's levels round the last filled one were these, in eV.

```
 spin component 1
 k-point     1 :       0.2300   -0.2300    0.4580
  band No.  band energies     occupation
    446       2.3550      1.00000
    447       2.3994      1.00000
    448       2.4364      1.00000
    449       2.4802      1.00000
    450       2.5606      1.00000
    451       2.5945      0.99386
    452       4.7113      0.00000
    453       4.8049      0.00000
    454       4.8548      0.00000
    455       4.9062      0.00000
    456       4.9200      0.00000
    457       4.9627      0.00000
 spin component 2
 k-point     1 :       0.2300   -0.2300    0.4580
  band No.  band energies     occupation
    444       2.3834      1.00000
    445       2.3953      1.00000
    446       2.4249      1.00000
    447       2.4900      1.00000
    448       2.5101      1.00000
    449       2.5906      0.99731
    450       2.6635      0.00884
    451       2.8693      0.00000
    452       4.7249      0.00000
    453       4.8319      0.00000
    454       4.8850      0.00000
    455       4.9280      0.00000
```

The mean potential at the atoms differs from the perfect cell's so that +0.139 eV is added to each, and the perfect cell's highest filled level, 2.776 eV, is taken away. The shares are from VASP's projections on the atoms.

| Spin | Band | Level (eV) | Filling | Atoms spanned | Largest shares |
|---|---|---|---|---|---|
| up | 451 | −0.04 | 0.99 | 32.2 | Au79 8%, Au75 7%, Ag68 5% |
| up | 452 | 2.07 | 0.00 | 50.6 | Pb91 5%, Pb103 5%, Pb93 3% |
| down | 449 | −0.05 | 1.00 | 41.3 | Au79 5%, Au74 5%, Au75 5% |
| down | 450 | 0.03 | 0.01 | 39.5 | Ag66 6%, Au76 5%, Au73 5% |
| down | 451 | 0.23 | 0.00 | 10.7 | O37 18%, O10 17%, Pb99 15% |

The orbital that holds the hole, or part of it, spans 39.5 atoms and lies near the valence band's edge, so the hole has gone to the band. From this start the defect doesn't localise that carrier, so this isn't counted as a charge state of its own. The carrier is taken as free, which leaves out any weaker binding.

##### Charge 0

VASP printed this energy after each step of the relaxation, in eV, and then these last iterations.

```
   1 F= -.23394721E+04 E0= -.23394691E+04  d E =-.594322E-02  mag=     0.9966
   1 F= -.23400900E+04 E0= -.23400898E+04  d E =-.234009E+04  mag=     0.9923
   2 F= -.23403389E+04 E0= -.23403388E+04  d E =-.234034E+04  mag=     1.0035
   3 F= -.23403464E+04 E0= -.23403463E+04  d E =-.234035E+04  mag=     1.0014
   4 F= -.23403753E+04 E0= -.23403752E+04  d E =-.234038E+04  mag=     1.0009
   5 F= -.23403809E+04 E0= -.23403809E+04  d E =-.234038E+04  mag=     1.0009
   6 F= -.23403892E+04 E0= -.23403892E+04  d E =-.234039E+04  mag=     1.0002
   7 F= -.23403745E+04 E0= -.23403745E+04  d E =-.234037E+04  mag=     0.9966
   8 F= -.23403996E+04 E0= -.23403996E+04  d E =-.234040E+04  mag=     0.9990
   9 F= -.23404021E+04 E0= -.23404021E+04  d E =-.234040E+04  mag=     0.9999
  10 F= -.23404060E+04 E0= -.23404060E+04  d E =-.234041E+04  mag=     0.9999
  11 F= -.23404089E+04 E0= -.23404089E+04  d E =-.234041E+04  mag=     0.9999
  12 F= -.23404142E+04 E0= -.23404142E+04  d E =-.234041E+04  mag=     0.9997
  13 F= -.23404153E+04 E0= -.23404153E+04  d E =-.234042E+04  mag=     0.9996
  14 F= -.23404191E+04 E0= -.23404191E+04  d E =-.234042E+04  mag=     1.0003
  15 F= -.23404224E+04 E0= -.23404224E+04  d E =-.234042E+04  mag=     0.9998
  16 F= -.23404224E+04 E0= -.23404224E+04  d E =-.234042E+04  mag=     0.9997
  17 F= -.23404199E+04 E0= -.23404199E+04  d E =-.234042E+04  mag=     0.9997
  18 F= -.23404580E+04 E0= -.23404580E+04  d E =-.234046E+04  mag=     0.9993
  19 F= -.23404792E+04 E0= -.23404790E+04  d E =-.234048E+04  mag=     0.9993
  20 F= -.23405036E+04 E0= -.23405024E+04  d E =-.234050E+04  mag=     0.9980
  21 F= -.23405091E+04 E0= -.23405069E+04  d E =-.234051E+04  mag=     0.9979
  22 F= -.23405312E+04 E0= -.23405294E+04  d E =-.234053E+04  mag=     0.9999
  23 F= -.23405428E+04 E0= -.23405411E+04  d E =-.234054E+04  mag=     1.0006
  24 F= -.23405590E+04 E0= -.23405579E+04  d E =-.234056E+04  mag=     1.0012
  25 F= -.23405621E+04 E0= -.23405621E+04  d E =-.234056E+04  mag=     0.9997
  26 F= -.23405718E+04 E0= -.23405718E+04  d E =-.234057E+04  mag=     0.9994
  27 F= -.23405754E+04 E0= -.23405754E+04  d E =-.234058E+04  mag=     1.0004
   1 F= -.23405773E+04 E0= -.23405773E+04  d E =-.745358E-07  mag=     1.0000

       N       E                     dE             d eps       ncg     rms          rms(c)
...
DAV:   6    -0.234057888464E+04    0.19795E-02   -0.18297E-02  2360   0.378E-01    0.359E-01
DAV:   7    -0.234057809545E+04    0.78919E-03   -0.14191E-02  2312   0.313E-01    0.198E-01
DAV:   8    -0.234057761831E+04    0.47713E-03   -0.26529E-03  2328   0.215E-01    0.136E-01
DAV:   9    -0.234057723853E+04    0.37979E-03   -0.38062E-03  2272   0.248E-01    0.896E-02
DAV:  10    -0.234057732106E+04   -0.82532E-04   -0.27149E-03  2328   0.148E-01    0.802E-02
DAV:  11    -0.234057727251E+04    0.48546E-04   -0.52436E-04  1224   0.657E-02
   1 F= -.23405773E+04 E0= -.23405773E+04  d E =-.745358E-07  mag=     1.0000

  free  energy   TOTEN  =     -2340.57727251 eV
  energy  without entropy=    -2340.57727244  energy(sigma->0) =    -2340.57727247
```

It has 3 holes more than the nominal charges would give. It started from PET-MAD's structure, with the bonds round one or two ions bent to hold the extra charge, slightly shaken. In 29 steps F fell by 1.11 eV, E0 ended at −2340.5773 eV, and the largest force ended at 0.042 eV/Å. The cell's moment is 1.00 μB. The relaxation and the second sampling of k took 120 min of wall time on 16 CPU cores.

Its atoms are O 1 to 48, K 49 to 64, Ag 65 to 72, Au 73 to 79 and Pb 80 to 103. These are the relaxed atoms nearest to the defect, and any others that moved far or hold much spin, with the moments that VASP found in their spheres.

| Atom | From the defect (Å) | Offset x, y, z (Å) | Moved (Å) | Moment (μB) |
|---|---|---|---|---|
| K62 | 1.63 | 0.53 −0.43 −1.48 | 2.04 | 0.00 |
| O10 | 1.98 | 1.31 1.46 0.28 | 0.27 | 0.19 |
| O39 | 2.13 | −1.39 −1.58 −0.34 | 0.28 | 0.02 |
| K52 | 2.86 | −0.27 1.37 2.50 | 0.63 | 0.00 |
| Pb85 | 3.39 | 0.28 3.38 −0.05 | 0.09 | 0.00 |
| Pb97 | 3.43 | −0.35 −3.42 0.00 | 0.10 | 0.00 |
| O41 | 3.45 | 1.62 −2.92 −0.89 | 0.13 | 0.00 |
| O12 | 3.46 | −1.76 2.86 0.83 | 0.13 | 0.00 |
| Au77 | 3.51 | −0.60 −1.77 2.97 | 0.20 | 0.01 |
| Pb95 | 3.52 | 2.76 −1.97 0.96 | 0.13 | 0.00 |
| O13 | 3.52 | −0.69 2.87 −1.92 | 0.07 | 0.01 |
| Pb87 | 3.53 | −2.80 1.93 −0.96 | 0.19 | 0.00 |
| O32 | 3.61 | 0.61 −2.98 1.94 | 0.10 | 0.01 |
| Ag67 | 3.81 | 0.66 1.96 −3.20 | 0.56 | 0.01 |
| O37 | 4.74 | −1.30 −4.17 −1.84 | 0.13 | 0.18 |

VASP's levels round the last filled one were these, in eV.

```
 spin component 1
 k-point     1 :       0.2300   -0.2300    0.4580
  band No.  band energies     occupation
    446       2.4316      1.00000
    447       2.4588      1.00000
    448       2.4738      1.00000
    449       2.5158      1.00000
    450       2.5867      1.00000
    451       2.6639      1.00000
    452       4.7171      0.00000
    453       4.7745      0.00000
    454       4.8488      0.00000
    455       4.9076      0.00000
    456       4.9237      0.00000
    457       4.9712      0.00000
 spin component 2
 k-point     1 :       0.2300   -0.2300    0.4580
  band No.  band energies     occupation
    445       2.4291      1.00000
    446       2.4406      1.00000
    447       2.4921      1.00000
    448       2.5174      1.00000
    449       2.5606      1.00000
    450       2.6709      1.00000
    451       2.8092      0.00000
    452       4.7397      0.00000
    453       4.7906      0.00000
    454       4.8738      0.00000
    455       4.9207      0.00000
    456       4.9344      0.00000
```

The mean potential at the atoms differs from the perfect cell's so that +0.113 eV is added to each, and the perfect cell's highest filled level, 2.776 eV, is taken away. The shares are from VASP's projections on the atoms.

| Spin | Band | Level (eV) | Filling | Atoms spanned | Largest shares |
|---|---|---|---|---|---|
| up | 451 | 0.00 | 1.00 | 35.2 | Au76 6%, Au73 6%, Ag69 5% |
| up | 452 | 2.05 | 0.00 | 39.8 | Pb85 9%, Pb97 7%, O13 3% |
| down | 450 | 0.01 | 1.00 | 35.7 | Au76 6%, Au73 6%, Ag69 5% |
| down | 451 | 0.15 | 0.00 | 12 | O10 16%, O37 16%, Pb99 14% |

E_defect − E_perfect = −2340.5773 − (−2392.2462) = 51.669 eV.

With the second sampling of k the same atoms gave this.

```
   1 F= -.23404482E+04 E0= -.23404482E+04  d E =-.244857E-06  mag=     1.0002
```

There the difference is −2340.4482 − (−2392.0623) = 51.614 eV. The error bar is √(0.055² + 0.001²), which is rounded to 0.06 eV.

Against the pure elements, with E_F = 0, E_f = 51.669 + (−50.383) = 1.29 ± 0.06 eV. It becomes 1.29 + (−0.07) = 1.22 eV when Ag-rich and 1.29 + (0.03) = 1.31 eV when Ag-poor.

##### Charge −1, started with one Pb oxidised by two

VASP printed this energy after each step of the relaxation, in eV, and then these last iterations.

```
   1 F= -.23368521E+04 E0= -.23368521E+04  d E =-.197509E-12
   1 F= -.23375103E+04 E0= -.23375103E+04  d E =-.233751E+04
   2 F= -.23375906E+04 E0= -.23375906E+04  d E =-.233759E+04
   3 F= -.23376413E+04 E0= -.23376413E+04  d E =-.233764E+04
   4 F= -.23376539E+04 E0= -.23376539E+04  d E =-.233765E+04
   5 F= -.23376600E+04 E0= -.23376600E+04  d E =-.233766E+04
   6 F= -.23376659E+04 E0= -.23376659E+04  d E =-.233767E+04
   7 F= -.23376750E+04 E0= -.23376750E+04  d E =-.233767E+04
   8 F= -.23376931E+04 E0= -.23376931E+04  d E =-.233769E+04
   9 F= -.23376966E+04 E0= -.23376966E+04  d E =-.233770E+04
  10 F= -.23377203E+04 E0= -.23377203E+04  d E =-.233772E+04
  11 F= -.23377321E+04 E0= -.23377321E+04  d E =-.233773E+04
  12 F= -.23377685E+04 E0= -.23377685E+04  d E =-.233777E+04
  13 F= -.23377838E+04 E0= -.23377838E+04  d E =-.233778E+04
  14 F= -.23377931E+04 E0= -.23377931E+04  d E =-.233779E+04
  15 F= -.23378008E+04 E0= -.23378008E+04  d E =-.233780E+04
  16 F= -.23378061E+04 E0= -.23378061E+04  d E =-.233781E+04
  17 F= -.23378115E+04 E0= -.23378115E+04  d E =-.233781E+04
  18 F= -.23378160E+04 E0= -.23378160E+04  d E =-.233782E+04
  19 F= -.23378191E+04 E0= -.23378191E+04  d E =-.233782E+04
  20 F= -.23378211E+04 E0= -.23378211E+04  d E =-.233782E+04
  21 F= -.23378218E+04 E0= -.23378218E+04  d E =-.233782E+04
   1 F= -.23378235E+04 E0= -.23378235E+04  d E =-.109912E-13

       N       E                     dE             d eps       ncg     rms          rms(c)
...
DAV:   5    -0.233782586109E+04   -0.86906E-03   -0.65159E-02  1040   0.565E-01    0.490E-01
DAV:   6    -0.233782350703E+04    0.23541E-02   -0.37404E-02  1008   0.428E-01    0.211E-01
DAV:   7    -0.233782393885E+04   -0.43181E-03   -0.12055E-02  1296   0.261E-01    0.175E-01
DAV:   8    -0.233782340124E+04    0.53761E-03   -0.22534E-03   960   0.164E-01    0.851E-02
DAV:   9    -0.233782365003E+04   -0.24879E-03   -0.44363E-03   984   0.121E-01    0.107E-01
DAV:  10    -0.233782354052E+04    0.10950E-03   -0.89596E-04   760   0.747E-02
   1 F= -.23378235E+04 E0= -.23378235E+04  d E =-.109912E-13

  free  energy   TOTEN  =     -2337.82354052 eV
  energy  without entropy=    -2337.82354052  energy(sigma->0) =    -2337.82354052
```

It has 2 holes more than the nominal charges would give. It started from the atoms of charge −2, with that cation's neighbours drawn in. In 23 steps F fell by 0.97 eV, E0 ended at −2337.8235 eV, and the largest force ended at 0.025 eV/Å. Its electrons are even in number, and this run had no unpaired spins. The relaxation and the second sampling of k took 82 min of wall time on 16 CPU cores.

Its atoms are O 1 to 48, K 49 to 64, Ag 65 to 72, Au 73 to 79 and Pb 80 to 103. These are the relaxed atoms nearest to the defect, and any others that moved far.

| Atom | From the defect (Å) | Offset x, y, z (Å) | Moved (Å) |
|---|---|---|---|
| K62 | 1.61 | 0.53 −0.42 −1.45 | 2.06 |
| O10 | 1.93 | 1.24 1.45 0.29 | 0.25 |
| O39 | 2.09 | −1.38 −1.54 −0.26 | 0.32 |
| K52 | 2.82 | −0.30 1.33 2.46 | 0.68 |
| Pb85 | 3.36 | 0.30 3.34 −0.04 | 0.11 |
| Pb97 | 3.43 | −0.35 −3.42 −0.02 | 0.10 |
| O41 | 3.44 | 1.66 −2.89 −0.86 | 0.13 |
| O12 | 3.47 | −1.77 2.86 0.85 | 0.13 |
| Pb87 | 3.53 | −2.79 1.94 −0.94 | 0.18 |
| Au77 | 3.53 | −0.61 −1.79 2.99 | 0.23 |
| Pb95 | 3.54 | 2.78 −1.97 0.96 | 0.14 |
| O13 | 3.58 | −0.70 2.92 −1.94 | 0.11 |
| O32 | 3.62 | 0.60 −2.99 1.95 | 0.12 |
| Ag67 | 3.81 | 0.63 1.96 −3.20 | 0.56 |
| O8 | 4.40 | 0.96 3.80 2.00 | 0.35 |

VASP's levels round the last filled one were these, in eV.

```
 k-point     1 :       0.2300   -0.2300    0.4580
  band No.  band energies     occupation
    446       2.4335      2.00000
    447       2.4910      2.00000
    448       2.5194      2.00000
    449       2.6323      2.00000
    450       2.6590      2.00000
    451       2.7668      2.00000
    452       4.6200      0.00000
    453       4.7844      0.00000
    454       4.8179      0.00000
    455       4.8297      0.00000
    456       4.9167      0.00000
    457       4.9446      0.00000
```

The mean potential at the atoms differs from the perfect cell's so that +0.095 eV is added to each, and the perfect cell's highest filled level, 2.776 eV, is taken away. The shares are from VASP's projections on the atoms.

| Band | Level (eV) | Filling | Atoms spanned | Largest shares |
|---|---|---|---|---|
| 451 | 0.09 | 1.00 | 19.7 | O8 9%, O37 9%, O10 8% |
| 452 | 1.94 | 0.00 | 35.4 | Pb91 7%, Pb103 6%, Pb101 5% |

VASP's potentials at the atoms were these, in eV.

```
       1 -75.4185       2 -75.3322       3 -75.1892       4 -75.0493       5 -75.3583
       6 -75.1792       7 -75.2451       8 -74.8371       9 -75.1253      10 -74.1301
      11 -75.2436      12 -75.0354      13 -74.7746      14 -75.0499      15 -75.1653
      16 -75.3168      17 -74.8392      18 -75.1655      19 -75.0791      20 -75.1532
      21 -75.1906      22 -75.2239      23 -75.1543      24 -75.3475      25 -75.4259
      26 -75.3313      27 -75.1917      28 -75.0501      29 -75.3489      30 -75.2089
      31 -75.3032      32 -75.0917      33 -75.1215      34 -75.0989      35 -75.2350
      36 -74.8226      37 -74.6461      38 -75.0754      39 -74.2788      40 -75.3208
      41 -75.0406      42 -75.1902      43 -75.0370      44 -75.1627      45 -75.2547
      46 -75.2171      47 -75.0771      48 -75.3480      49 -13.3775      50 -13.1765
      51 -13.0938      52 -13.0566      53 -12.9515      54 -12.8953      55 -13.3240
      56 -13.1517      57 -13.3579      58 -13.1687      59 -13.2042      60 -12.9544
      61 -12.7534      62 -12.9778      63 -13.3147      64 -13.1694      65 -80.1138
      66 -79.8435      67 -79.8836      68 -80.0736      69 -80.1185      70 -79.8966
      71 -79.7691      72 -80.0603      73 -75.0902      74 -74.8217      75 -75.0681
      76 -75.0747      77 -74.8913      78 -74.7502      79 -74.9321      80 -99.6549
      81 -99.7607      82 -99.4496      83 -99.1345      84 -99.5939      85 -99.1075
      86 -99.5473      87 -99.4415      88 -99.3623      89 -99.7396      90 -99.5378
      91 -99.5672      92 -99.6366      93 -99.7508      94 -99.4594      95 -99.4855
      96 -99.5954      97 -99.1166      98 -99.5158      99 -99.1297     100 -99.4313
     101 -99.7393     102 -99.5680     103 -99.5683
```

The point-charge model gives +0.027 eV for the images. Beyond 4.39 Å the 83 far atoms' potentials differ from the model's by +0.084 V, with a scatter of 0.076 V. So E_corr = 0.027 − (−1)(0.084) = +0.111 eV.

E_defect − E_perfect = −2337.8235 − (−2392.2462) = 54.423 eV.

With the second sampling of k the same atoms gave this.

```
   1 F= -.23376994E+04 E0= -.23376994E+04  d E =-.124772E-28
```

There the difference is −2337.6994 − (−2392.0623) = 54.363 eV. The error bar is √(0.060² + 0.076² + 0.001²), which is rounded to 0.10 eV.

Against the pure elements, with E_F = 0, E_f = 54.423 + (0.111) + (−50.383) + (−1)(2.382) = 1.77 ± 0.10 eV. It becomes 1.77 + (−0.07) = 1.70 eV when Ag-rich and 1.77 + (0.03) = 1.79 eV when Ag-poor.

Another start, from the atoms of charge −2, ended at nearly the same energy, in 83 min of wall time on 16 CPU cores.

```
1 F= -.23378237E+04 E0= -.23378237E+04  d E =-.161210E-12
```

Another start ended at nearly the same energy, in 147 min of wall time on 16 CPU cores.

```
1 F= -.23378232E+04 E0= -.23378232E+04  d E =-.939408E-30  mag=    -0.0000
```

##### Charge −2, from the atoms of charge −1

VASP printed this energy after each step of the relaxation, in eV, and then these last iterations.

```
   1 F= -.23331421E+04 E0= -.23331408E+04  d E =-.260117E-02  mag=     0.8934
   1 F= -.23331868E+04 E0= -.23331865E+04  d E =-.233319E+04  mag=     0.9883
   2 F= -.23331946E+04 E0= -.23331944E+04  d E =-.233319E+04  mag=     0.9881
   3 F= -.23332035E+04 E0= -.23332033E+04  d E =-.233320E+04  mag=     0.9911
   4 F= -.23332298E+04 E0= -.23332298E+04  d E =-.233323E+04  mag=     1.0000
   5 F= -.23331394E+04 E0= -.23331394E+04  d E =-.233314E+04  mag=     1.0007
   6 F= -.23333093E+04 E0= -.23333093E+04  d E =-.233331E+04  mag=     0.9998
   7 F= -.23333591E+04 E0= -.23333591E+04  d E =-.233336E+04  mag=     0.9998
   8 F= -.23334637E+04 E0= -.23334637E+04  d E =-.233346E+04  mag=     0.9999
   9 F= -.23334999E+04 E0= -.23334999E+04  d E =-.233350E+04  mag=     0.9999
  10 F= -.23335086E+04 E0= -.23335086E+04  d E =-.233351E+04  mag=     1.0000
  11 F= -.23335143E+04 E0= -.23335143E+04  d E =-.233351E+04  mag=     1.0001
  12 F= -.23335158E+04 E0= -.23335158E+04  d E =-.233352E+04  mag=     1.0001
   1 F= -.23335173E+04 E0= -.23335173E+04  d E =-.499037E-21  mag=     1.0000

       N       E                     dE             d eps       ncg     rms          rms(c)
...
DAV:   2    -0.233355447126E+04    0.83054E-01   -0.66072E-01  2240   0.176E+00    0.130E+00
DAV:   3    -0.233351690762E+04    0.37564E-01   -0.12904E-01  2408   0.983E-01    0.575E-01
DAV:   4    -0.233351799718E+04   -0.10896E-02   -0.72400E-02  2616   0.647E-01    0.367E-01
DAV:   5    -0.233351747415E+04    0.52302E-03   -0.20066E-02  2432   0.357E-01    0.201E-01
DAV:   6    -0.233351746477E+04    0.93833E-05   -0.41507E-03  1960   0.153E-01    0.117E-01
DAV:   7    -0.233351728036E+04    0.18441E-03   -0.94687E-04  1488   0.101E-01
   1 F= -.23335173E+04 E0= -.23335173E+04  d E =-.499037E-21  mag=     1.0000

  free  energy   TOTEN  =     -2333.51728036 eV
  energy  without entropy=    -2333.51728036  energy(sigma->0) =    -2333.51728036
```

It has 1 hole more than the nominal charges would give. It started from an earlier relaxed structure of charge −1, whose atoms had ended in other places. In 14 steps F fell by 0.38 eV, E0 ended at −2333.5173 eV, and the largest force ended at 0.033 eV/Å. The cell's moment is 1.00 μB. The relaxation and the second sampling of k took 59 min of wall time on 16 CPU cores.

Its atoms are O 1 to 48, K 49 to 64, Ag 65 to 72, Au 73 to 79 and Pb 80 to 103. These are the relaxed atoms nearest to the defect, and any others that moved far or hold much spin, with the moments that VASP found in their spheres.

| Atom | From the defect (Å) | Offset x, y, z (Å) | Moved (Å) | Moment (μB) |
|---|---|---|---|---|
| K62 | 1.62 | 0.51 −0.43 −1.47 | 2.04 | 0.00 |
| O10 | 1.91 | 1.22 1.44 0.29 | 0.24 | 0.00 |
| O39 | 2.10 | −1.39 −1.55 −0.28 | 0.32 | 0.00 |
| K52 | 2.87 | −0.30 1.37 2.50 | 0.63 | 0.00 |
| Pb85 | 3.35 | 0.29 3.34 −0.03 | 0.11 | 0.00 |
| Pb97 | 3.43 | −0.36 −3.41 −0.02 | 0.11 | 0.00 |
| O41 | 3.44 | 1.66 −2.89 −0.87 | 0.14 | 0.00 |
| O12 | 3.48 | −1.78 2.87 0.85 | 0.12 | 0.00 |
| Au77 | 3.51 | −0.61 −1.77 2.97 | 0.21 | 0.00 |
| Pb95 | 3.53 | 2.77 −1.96 0.96 | 0.13 | 0.00 |
| Pb87 | 3.53 | −2.80 1.94 −0.94 | 0.18 | 0.00 |
| O13 | 3.57 | −0.71 2.91 −1.93 | 0.10 | 0.00 |
| O32 | 3.60 | 0.61 −2.98 1.93 | 0.10 | 0.00 |
| Ag67 | 3.81 | 0.63 1.97 −3.20 | 0.56 | 0.00 |
| O8 | 4.41 | 0.97 3.81 1.99 | 0.34 | 0.00 |
| O1 | 10.41 | −2.99 −3.26 9.42 | 0.20 | 0.11 |
| O44 | 10.45 | 3.06 3.29 −9.43 | 0.18 | 0.11 |
| O24 | 10.66 | −0.09 2.08 −10.46 | 0.13 | 0.11 |
| O46 | 11.27 | 3.12 0.59 −10.82 | 0.22 | 0.12 |
| O3 | 11.34 | −3.05 −0.61 10.91 | 0.17 | 0.12 |
| Pb91 | 11.88 | 2.01 2.61 −11.42 | 0.01 | 0.20 |

VASP's levels round the last filled one were these, in eV.

```
 spin component 1
 k-point     1 :       0.2300   -0.2300    0.4580
  band No.  band energies     occupation
    447       2.4727      1.00000
    448       2.5250      1.00000
    449       2.6036      1.00000
    450       2.6078      1.00000
    451       2.7231      1.00000
    452       3.8293      1.00000
    453       4.7054      0.00000
    454       4.7759      0.00000
    455       4.8473      0.00000
    456       4.9102      0.00000
    457       4.9472      0.00000
    458       4.9607      0.00000
 spin component 2
 k-point     1 :       0.2300   -0.2300    0.4580
  band No.  band energies     occupation
    446       2.4688      1.00000
    447       2.4863      1.00000
    448       2.5509      1.00000
    449       2.6219      1.00000
    450       2.6690      1.00000
    451       2.7586      1.00000
    452       4.3463      0.00000
    453       4.7100      0.00000
    454       4.7831      0.00000
    455       4.8494      0.00000
    456       4.9128      0.00000
    457       4.9504      0.00000
```

The mean potential at the atoms differs from the perfect cell's so that +0.080 eV is added to each, and the perfect cell's highest filled level, 2.776 eV, is taken away. The shares are from VASP's projections on the atoms.

| Spin | Band | Level (eV) | Filling | Atoms spanned | Largest shares |
|---|---|---|---|---|---|
| up | 452 | 1.13 | 1.00 | 7.4 | Pb91 27%, O46 11%, O3 10% |
| up | 453 | 2.01 | 0.00 | 47.4 | Pb94 5%, Pb82 4%, Pb84 4% |
| down | 451 | 0.06 | 1.00 | 27.1 | O1 8%, Au76 7%, Ag69 5% |
| down | 452 | 1.65 | 0.00 | 8.1 | Pb91 27%, O3 10%, O46 10% |

VASP's potentials at the atoms were these, in eV.

```
       1 -74.8393       2 -75.3449       3 -74.6144       4 -75.1208       5 -74.9786
       6 -75.2675       7 -75.3441       8 -75.0724       9 -75.1432      10 -74.3595
      11 -75.2611      12 -75.2698      13 -75.0008      14 -75.1258      15 -75.3771
      16 -75.3587      17 -75.0702      18 -75.2194      19 -75.1047      20 -74.7834
      21 -75.2727      22 -74.8712      23 -75.2433      24 -74.7453      25 -75.0686
      26 -75.3200      27 -74.8065      28 -75.1300      29 -74.7453      30 -75.2793
      31 -75.3997      32 -75.3251      33 -75.1389      34 -75.3265      35 -75.2802
      36 -75.0651      37 -74.8776      38 -75.1676      39 -74.5021      40 -75.3619
      41 -75.2653      42 -75.2198      43 -75.0830      44 -74.6195      45 -75.3360
      46 -74.6400      47 -75.1684      48 -74.9738      49 -13.0926      50 -13.0635
      51 -13.2819      52 -13.2470      53 -13.1441      54 -13.0908      55 -13.0913
      56 -13.0448      57 -13.1320      58 -13.0550      59 -13.4090      60 -13.1452
      61 -12.9398      62 -13.2253      63 -13.0330      64 -13.0699      65 -79.8256
      66 -79.9146      67 -80.0450      68 -79.9446      69 -79.8363      70 -79.9572
      71 -79.9594      72 -79.9268      73 -74.9530      74 -74.9956      75 -75.1467
      76 -74.9285      77 -75.0586      78 -75.0006      79 -75.0142      80 -99.7101
      81 -99.3641      82 -99.5198      83 -99.3972      84 -99.6875      85 -99.3594
      86 -99.6466      87 -99.7010      88 -99.4414      89 -99.3127      90 -99.6219
      91 -98.8754      92 -99.7100      93 -99.3232      94 -99.5273      95 -99.7402
      96 -99.6800      97 -99.3786      98 -99.6150      99 -99.3926     100 -99.5092
     101 -99.3276     102 -99.6463     103 -99.2155
```

The point-charge model gives +0.109 eV for the images. Beyond 4.39 Å the 83 far atoms' potentials differ from the model's by −0.059 V, with a scatter of 0.381 V. So E_corr = 0.109 − (−2)(−0.059) = −0.009 eV.

E_defect − E_perfect = −2333.5173 − (−2392.2462) = 58.729 eV.

With the second sampling of k the same atoms gave this.

```
   1 F= -.23333761E+04 E0= -.23333761E+04  d E =-.167146E-23  mag=     1.0002
```

There the difference is −2333.3761 − (−2392.0623) = 58.686 eV. The error bar is √(0.043² + 0.762² + 0.003²), which is rounded to 0.77 eV.

Against the pure elements, with E_F = 0, E_f = 58.729 + (−0.009) + (−50.383) + (−2)(2.382) = 3.57 ± 0.77 eV. It becomes 3.57 + (−0.07) = 3.50 eV when Ag-rich and 3.57 + (0.03) = 3.60 eV when Ag-poor.

##### Charge −2, another start

VASP printed this energy after each step of the relaxation, in eV, and then these last iterations.

```
   1 F= -.23316615E+04 E0= -.23316613E+04  d E =-.412169E-03  mag=    -0.9771
   1 F= -.23326490E+04 E0= -.23326488E+04  d E =-.233265E+04  mag=    -0.9896
   2 F= -.23327932E+04 E0= -.23327929E+04  d E =-.233279E+04  mag=    -0.9839
   3 F= -.23328602E+04 E0= -.23328599E+04  d E =-.233286E+04  mag=    -0.9870
   4 F= -.23329217E+04 E0= -.23329215E+04  d E =-.233292E+04  mag=    -0.9914
   5 F= -.23329907E+04 E0= -.23329906E+04  d E =-.233299E+04  mag=    -0.9900
   6 F= -.23330391E+04 E0= -.23330391E+04  d E =-.233304E+04  mag=    -0.9952
   7 F= -.23331395E+04 E0= -.23331395E+04  d E =-.233314E+04  mag=    -1.0008
   8 F= -.23330664E+04 E0= -.23330664E+04  d E =-.233307E+04  mag=    -1.0030
   9 F= -.23332611E+04 E0= -.23332611E+04  d E =-.233326E+04  mag=    -0.9924
  10 F= -.23333015E+04 E0= -.23333015E+04  d E =-.233330E+04  mag=    -1.0005
  11 F= -.23333414E+04 E0= -.23333414E+04  d E =-.233334E+04  mag=    -1.0042
  12 F= -.23333542E+04 E0= -.23333542E+04  d E =-.233335E+04  mag=    -0.9991
  13 F= -.23333584E+04 E0= -.23333584E+04  d E =-.233336E+04  mag=    -0.9995
  14 F= -.23333603E+04 E0= -.23333603E+04  d E =-.233336E+04  mag=    -1.0004
  15 F= -.23333618E+04 E0= -.23333618E+04  d E =-.233336E+04  mag=    -1.0000
  16 F= -.23333634E+04 E0= -.23333634E+04  d E =-.233336E+04  mag=    -1.0000
   1 F= -.23333645E+04 E0= -.23333645E+04  d E =-.988092E-20  mag=    -1.0001

       N       E                     dE             d eps       ncg     rms          rms(c)
...
DAV:  10    -0.233337015736E+04    0.40148E-02   -0.36982E-02  2560   0.505E-01    0.331E-01
DAV:  11    -0.233336710306E+04    0.30543E-02   -0.17272E-02  2432   0.369E-01    0.195E-01
DAV:  12    -0.233336425841E+04    0.28446E-02   -0.97299E-03  2776   0.593E-01    0.162E-01
DAV:  13    -0.233336395753E+04    0.30088E-03   -0.16463E-02  2856   0.455E-01    0.129E-01
DAV:  14    -0.233336457465E+04   -0.61712E-03   -0.83113E-03  2232   0.185E-01    0.186E-01
DAV:  15    -0.233336454404E+04    0.30613E-04   -0.46900E-04  1192   0.409E-02
   1 F= -.23333645E+04 E0= -.23333645E+04  d E =-.988092E-20  mag=    -1.0001

  free  energy   TOTEN  =     -2333.36454404 eV
  energy  without entropy=    -2333.36454404  energy(sigma->0) =    -2333.36454404
```

It has 1 hole more than the nominal charges would give. It started from the perfect crystal's positions, with the bonds round one or two ions bent to hold the extra charge, slightly shaken. In 18 steps F fell by 1.70 eV, E0 ended at −2333.3645 eV, and the largest force ended at 0.035 eV/Å. The cell's moment is −1.00 μB. The relaxation and the second sampling of k took 103 min of wall time on 16 CPU cores.

Its atoms are O 1 to 48, K 49 to 64, Ag 65 to 72, Au 73 to 79 and Pb 80 to 103. These are the relaxed atoms nearest to the defect, and any others that moved far or hold much spin, with the moments that VASP found in their spheres.

| Atom | From the defect (Å) | Offset x, y, z (Å) | Moved (Å) | Moment (μB) |
|---|---|---|---|---|
| O10 | 2.00 | 1.31 1.49 0.29 | 0.27 | 0.00 |
| O39 | 2.03 | −1.33 −1.51 −0.27 | 0.28 | 0.00 |
| K62 | 2.57 | 0.26 −1.15 −2.28 | 0.94 | 0.00 |
| K52 | 2.70 | −0.26 1.23 2.39 | 0.82 | 0.00 |
| Pb85 | 3.38 | 0.31 3.36 0.00 | 0.10 | 0.00 |
| Pb97 | 3.42 | −0.33 −3.41 0.00 | 0.08 | 0.00 |
| O12 | 3.46 | −1.74 2.87 0.86 | 0.12 | 0.00 |
| O41 | 3.48 | 1.71 −2.90 −0.85 | 0.09 | 0.00 |
| Pb87 | 3.48 | −2.74 1.93 −0.94 | 0.13 | 0.00 |
| Pb95 | 3.51 | 2.77 −1.94 0.95 | 0.11 | 0.00 |
| Au77 | 3.56 | −0.60 −1.82 3.00 | 0.27 | 0.00 |
| O13 | 3.57 | −0.67 2.94 −1.92 | 0.09 | 0.00 |
| Ag67 | 3.61 | 0.65 1.84 −3.03 | 0.35 | 0.00 |
| O32 | 3.64 | 0.63 −3.00 1.97 | 0.14 | 0.00 |
| O8 | 4.43 | 0.96 3.83 2.01 | 0.34 | 0.00 |
| O25 | 10.39 | 2.94 −3.25 9.42 | 0.22 | −0.12 |
| O20 | 10.40 | 2.49 −3.62 −9.43 | 0.17 | −0.11 |
| O22 | 11.20 | −2.82 0.61 −10.82 | 0.23 | −0.12 |
| O27 | 11.32 | 2.90 −0.60 10.92 | 0.18 | −0.12 |
| O48 | 11.55 | −0.63 −4.85 −10.46 | 0.12 | −0.10 |
| O5 | 11.63 | 0.68 4.88 10.54 | 0.13 | −0.10 |
| Pb103 | 12.29 | 1.46 −4.32 −11.42 | 0.02 | −0.20 |

VASP's levels round the last filled one were these, in eV.

```
 spin component 1
 k-point     1 :       0.2300   -0.2300    0.4580
  band No.  band energies     occupation
    446       2.4469      1.00000
    447       2.5090      1.00000
    448       2.5446      1.00000
    449       2.6147      1.00000
    450       2.6447      1.00000
    451       2.7327      1.00000
    452       4.2949      0.00000
    453       4.7248      0.00000
    454       4.7625      0.00000
    455       4.8422      0.00000
    456       4.8902      0.00000
    457       4.9370      0.00000
 spin component 2
 k-point     1 :       0.2300   -0.2300    0.4580
  band No.  band energies     occupation
    447       2.4891      1.00000
    448       2.5207      1.00000
    449       2.5791      1.00000
    450       2.6167      1.00000
    451       2.7019      1.00000
    452       3.7718      1.00000
    453       4.7189      0.00000
    454       4.7565      0.00000
    455       4.8377      0.00000
    456       4.8874      0.00000
    457       4.9308      0.00000
    458       4.9740      0.00000
```

The mean potential at the atoms differs from the perfect cell's so that +0.088 eV is added to each, and the perfect cell's highest filled level, 2.776 eV, is taken away. The shares are from VASP's projections on the atoms.

| Spin | Band | Level (eV) | Filling | Atoms spanned | Largest shares |
|---|---|---|---|---|---|
| up | 451 | 0.05 | 1.00 | 27.4 | O25 9%, Au73 9%, Au76 5% |
| up | 452 | 1.61 | 0.00 | 8 | Pb103 27%, O22 10%, O27 10% |
| down | 452 | 1.08 | 1.00 | 7.5 | Pb103 27%, O22 11%, O25 11% |
| down | 453 | 2.03 | 0.00 | 30 | Pb100 9%, Pb88 9%, Pb102 4% |

VASP's potentials at the atoms were these, in eV.

```
       1 -75.1163       2 -75.2739       3 -74.8807       4 -75.0745       5 -74.8068
       6 -75.1929       7 -75.2970       8 -74.9964       9 -75.1034      10 -74.3718
      11 -75.2375      12 -75.1445      13 -74.9882      14 -75.2372      15 -75.3085
      16 -75.4365      17 -74.9834      18 -75.2845      19 -75.2281      20 -74.6601
      21 -75.3862      22 -74.6958      23 -75.3229      24 -75.0417      25 -74.8876
      26 -75.3036      27 -74.6781      28 -75.0536      29 -75.0406      30 -75.2409
      31 -75.3565      32 -75.2549      33 -75.1004      34 -75.2585      35 -75.2070
      36 -74.9916      37 -74.6853      38 -75.2075      39 -74.3840      40 -75.4296
      41 -75.1368      42 -75.3271      43 -75.2038      44 -74.8449      45 -75.3936
      46 -74.9015      47 -75.2773      48 -74.8007      49 -13.1672      50 -13.0764
      51 -13.1994      52 -13.2349      53 -13.2573      54 -13.1577      55 -13.1080
      56 -13.1358      57 -13.0740      58 -13.0721      59 -13.2750      60 -13.0685
      61 -13.1532      62 -13.3505      63 -13.1502      64 -13.1570      65 -79.8825
      66 -79.8500      67 -80.0973      68 -79.9952      69 -79.8828      70 -79.9096
      71 -79.9153      72 -80.0053      73 -74.9354      74 -74.9110      75 -75.1690
      76 -74.9327      77 -75.0283      78 -74.9392      79 -75.0600      80 -99.6917
      81 -99.3735      82 -99.4592      83 -99.3375      84 -99.6268      85 -99.3134
      86 -99.7172      87 -99.6078      88 -99.5608      89 -99.3830      90 -99.7246
      91 -99.2534      92 -99.6502      93 -99.3968      94 -99.4877      95 -99.6296
      96 -99.6276      97 -99.2969      98 -99.6977      99 -99.3286     100 -99.5846
     101 -99.3606     102 -99.7599     103 -98.9295
```

The point-charge model gives +0.109 eV for the images. Beyond 4.39 Å the 85 far atoms' potentials differ from the model's by −0.032 V, with a scatter of 0.351 V. So E_corr = 0.109 − (−2)(−0.032) = +0.044 eV.

E_defect − E_perfect = −2333.3645 − (−2392.2462) = 58.882 eV.

With the second sampling of k the same atoms gave this.

```
   1 F= -.23332237E+04 E0= -.23332237E+04  d E =-.295536E-12  mag=    -0.9989
```

There the difference is −2333.2237 − (−2392.0623) = 58.839 eV. The error bar is √(0.043² + 0.702² + 0.003²), which is rounded to 0.71 eV.

Against the pure elements, with E_F = 0, E_f = 58.882 + (0.044) + (−50.383) + (−2)(2.382) = 3.78 ± 0.71 eV. It becomes 3.78 + (−0.07) = 3.71 eV when Ag-rich and 3.78 + (0.03) = 3.80 eV when Ag-poor. The first start shown for this charge has a formation energy lower by 0.206 eV, and that one counts.

##### Charge −2, another start, from the atoms of charge −3

VASP printed this energy after each step of the relaxation, in eV, and then these last iterations.

```
   1 F= -.23327023E+04 E0= -.23327023E+04  d E =-.523717E-04  mag=     0.9992
   1 F= -.23330444E+04 E0= -.23330444E+04  d E =-.233304E+04  mag=     1.0000
   2 F= -.23331017E+04 E0= -.23331017E+04  d E =-.233310E+04  mag=     1.0000
   3 F= -.23331390E+04 E0= -.23331390E+04  d E =-.233314E+04  mag=     1.0000
   4 F= -.23331551E+04 E0= -.23331551E+04  d E =-.233316E+04  mag=     1.0000
   5 F= -.23331679E+04 E0= -.23331679E+04  d E =-.233317E+04  mag=     1.0000
   6 F= -.23331762E+04 E0= -.23331762E+04  d E =-.233318E+04  mag=     1.0000
   7 F= -.23331811E+04 E0= -.23331811E+04  d E =-.233318E+04  mag=     1.0000
   8 F= -.23331850E+04 E0= -.23331850E+04  d E =-.233318E+04  mag=     1.0000
   9 F= -.23331884E+04 E0= -.23331884E+04  d E =-.233319E+04  mag=     1.0000
  10 F= -.23331883E+04 E0= -.23331883E+04  d E =-.233319E+04  mag=     1.0000
  11 F= -.23331928E+04 E0= -.23331928E+04  d E =-.233319E+04  mag=     1.0000
  12 F= -.23331975E+04 E0= -.23331975E+04  d E =-.233320E+04  mag=     1.0000
  13 F= -.23332045E+04 E0= -.23332045E+04  d E =-.233320E+04  mag=     1.0000
  14 F= -.23332117E+04 E0= -.23332117E+04  d E =-.233321E+04  mag=     1.0000
  15 F= -.23331616E+04 E0= -.23331616E+04  d E =-.233316E+04  mag=     1.0000
  16 F= -.23332251E+04 E0= -.23332251E+04  d E =-.233323E+04  mag=     1.0000
  17 F= -.23332555E+04 E0= -.23332555E+04  d E =-.233326E+04  mag=     1.0000
  18 F= -.23332972E+04 E0= -.23332972E+04  d E =-.233330E+04  mag=     1.0000
  19 F= -.23333182E+04 E0= -.23333182E+04  d E =-.233332E+04  mag=     1.0000
  20 F= -.23333275E+04 E0= -.23333275E+04  d E =-.233333E+04  mag=     1.0000
  21 F= -.23333371E+04 E0= -.23333371E+04  d E =-.233334E+04  mag=     1.0000
  22 F= -.23333385E+04 E0= -.23333385E+04  d E =-.233334E+04  mag=     1.0000
  23 F= -.23333406E+04 E0= -.23333406E+04  d E =-.233334E+04  mag=     1.0000
   1 F= -.23333414E+04 E0= -.23333414E+04  d E =-.983933E-20  mag=     1.0000

       N       E                     dE             d eps       ncg     rms          rms(c)
...
DAV:   8    -0.233334383194E+04    0.26689E-02   -0.85418E-03  2336   0.416E-01    0.978E-02
DAV:   9    -0.233334321409E+04    0.61784E-03   -0.80935E-03  2680   0.262E-01    0.173E-01
DAV:  10    -0.233334228877E+04    0.92532E-03   -0.23208E-03  1952   0.137E-01    0.103E-01
DAV:  11    -0.233334184573E+04    0.44304E-03   -0.20965E-03  1864   0.113E-01    0.541E-02
DAV:  12    -0.233334147007E+04    0.37566E-03   -0.88381E-04  1440   0.194E-01    0.723E-02
DAV:  13    -0.233334136811E+04    0.10196E-03   -0.16669E-03  1832   0.146E-01
   1 F= -.23333414E+04 E0= -.23333414E+04  d E =-.983933E-20  mag=     1.0000

  free  energy   TOTEN  =     -2333.34136811 eV
  energy  without entropy=    -2333.34136811  energy(sigma->0) =    -2333.34136811
```

It has 1 hole more than the nominal charges would give. It started from an earlier relaxed structure of charge −3, whose atoms had ended in other places. In 25 steps F fell by 0.64 eV, E0 ended at −2333.3414 eV, and the largest force ended at 0.037 eV/Å. The cell's moment is 1.00 μB. The relaxation and the second sampling of k took 53 min of wall time on 16 CPU cores.

Its atoms are O 1 to 48, K 49 to 64, Ag 65 to 72, Au 73 to 79 and Pb 80 to 103. These are the relaxed atoms nearest to the defect, and any others that moved far or hold much spin, with the moments that VASP found in their spheres.

| Atom | From the defect (Å) | Offset x, y, z (Å) | Moved (Å) | Moment (μB) |
|---|---|---|---|---|
| K52 | 1.61 | −0.51 0.48 1.45 | 2.03 | 0.00 |
| O39 | 1.90 | −1.19 −1.47 −0.21 | 0.30 | 0.00 |
| O10 | 2.11 | 1.41 1.54 0.27 | 0.35 | 0.00 |
| K62 | 2.86 | 0.29 −1.41 −2.47 | 0.61 | 0.00 |
| Pb97 | 3.41 | −0.28 −3.40 0.07 | 0.08 | 0.00 |
| Pb85 | 3.42 | 0.37 3.40 0.02 | 0.11 | 0.00 |
| O12 | 3.44 | −1.65 2.88 0.90 | 0.13 | 0.00 |
| Pb87 | 3.47 | −2.72 1.94 −0.94 | 0.12 | 0.00 |
| Ag67 | 3.50 | 0.62 1.76 −2.96 | 0.24 | 0.00 |
| O41 | 3.50 | 1.77 −2.91 −0.80 | 0.11 | 0.00 |
| O13 | 3.54 | −0.65 2.94 −1.87 | 0.06 | 0.00 |
| Pb95 | 3.58 | 2.85 −1.95 0.96 | 0.19 | 0.00 |
| Au77 | 3.73 | −0.58 −1.92 3.14 | 0.43 | 0.00 |
| O32 | 3.75 | 0.66 −3.06 2.07 | 0.25 | 0.00 |
| O38 | 5.47 | −4.00 0.31 −3.72 | 0.20 | 0.10 |
| O18 | 6.75 | 4.74 −0.88 −4.73 | 0.10 | 0.10 |
| O16 | 6.90 | −4.01 −2.36 −5.09 | 0.20 | 0.13 |
| Pb100 | 7.63 | −5.06 −0.35 −5.70 | 0.04 | 0.20 |
| O45 | 8.22 | −0.67 −5.24 −6.29 | 0.17 | 0.13 |
| O19 | 9.68 | 5.73 −0.99 −7.74 | 0.24 | 0.11 |

VASP's levels round the last filled one were these, in eV.

```
 spin component 1
 k-point     1 :       0.2300   -0.2300    0.4580
  band No.  band energies     occupation
    447       2.5417      1.00000
    448       2.5434      1.00000
    449       2.6679      1.00000
    450       2.7442      1.00000
    451       2.8067      1.00000
    452       3.8486      1.00000
    453       4.5746      0.00000
    454       4.7333      0.00000
    455       4.7766      0.00000
    456       4.8088      0.00000
    457       4.8512      0.00000
    458       4.9597      0.00000
 spin component 2
 k-point     1 :       0.2300   -0.2300    0.4580
  band No.  band energies     occupation
    446       2.5080      1.00000
    447       2.5497      1.00000
    448       2.5700      1.00000
    449       2.6816      1.00000
    450       2.8088      1.00000
    451       2.8505      1.00000
    452       4.3764      0.00000
    453       4.5801      0.00000
    454       4.7357      0.00000
    455       4.7792      0.00000
    456       4.8148      0.00000
    457       4.8537      0.00000
```

The mean potential at the atoms differs from the perfect cell's so that +0.081 eV is added to each, and the perfect cell's highest filled level, 2.776 eV, is taken away. The shares are from VASP's projections on the atoms.

| Spin | Band | Level (eV) | Filling | Atoms spanned | Largest shares |
|---|---|---|---|---|---|
| up | 451 | 0.11 | 1.00 | 20.3 | Au79 12%, O45 9%, O40 7% |
| up | 452 | 1.15 | 1.00 | 7.5 | Pb100 27%, O16 11%, O45 11% |
| up | 453 | 1.88 | 0.00 | 40.8 | Pb91 5%, Pb103 5%, Pb93 4% |
| down | 450 | 0.11 | 1.00 | 15.3 | O16 13%, Au75 12%, O21 9% |
| down | 451 | 0.15 | 1.00 | 17.3 | Au79 13%, O45 12%, O40 8% |
| down | 452 | 1.68 | 0.00 | 8.2 | Pb100 26%, O16 11%, O45 11% |
| down | 453 | 1.88 | 0.00 | 42.3 | Pb91 6%, Pb103 5%, Pb93 4% |

VASP's potentials at the atoms were these, in eV.

```
       1 -75.4866       2 -75.3889       3 -75.2344       4 -75.1848       5 -75.3656
       6 -75.2557       7 -75.3756       8 -75.0571       9 -75.2554      10 -74.3115
      11 -75.3458      12 -75.0808      13 -74.8711      14 -74.8184      15 -75.2794
      16 -74.8338      17 -74.9201      18 -74.6914      19 -74.6262      20 -75.1885
      21 -74.9801      22 -75.2996      23 -74.6781      24 -75.3839      25 -75.4930
      26 -75.4291      27 -75.2176      28 -75.1067      29 -75.4171      30 -75.3165
      31 -75.4467      32 -75.1565      33 -75.2366      34 -75.1804      35 -75.3262
      36 -74.9019      37 -74.5494      38 -74.5583      39 -74.2592      40 -74.9883
      41 -75.1194      42 -74.9108      43 -74.8561      44 -75.1906      45 -74.7667
      46 -75.2783      47 -74.9043      48 -75.4116      49 -13.4650      50 -13.2618
      51 -13.0044      52 -13.1045      53 -12.9858      54 -12.9433      55 -13.1242
      56 -13.1149      57 -13.4735      58 -13.2392      59 -13.1313      60 -12.9466
      61 -12.8544      62 -13.0760      63 -13.0528      64 -13.1068      65 -80.1807
      66 -79.9764      67 -79.7891      68 -80.0076      69 -80.1689      70 -80.0325
      71 -79.7147      72 -80.0125      73 -75.1880      74 -74.9552      75 -74.7884
      76 -75.1895      77 -75.0939      78 -74.8370      79 -74.7224      80 -99.7695
      81 -99.8239      82 -99.5384      83 -99.2842      84 -99.7099      85 -99.2422
      86 -99.2523      87 -99.5358      88 -99.1718      89 -99.7951      90 -99.2872
      91 -99.6285      92 -99.7264      93 -99.8326      94 -99.5995      95 -99.5972
      96 -99.7091      97 -99.1934      98 -99.2495      99 -99.2019     100 -98.8502
     101 -99.8115     102 -99.2989     103 -99.6300
```

The point-charge model gives +0.109 eV for the images. Beyond 4.39 Å the 83 far atoms' potentials differ from the model's by −0.023 V, with a scatter of 0.266 V. So E_corr = 0.109 − (−2)(−0.023) = +0.063 eV.

E_defect − E_perfect = −2333.3414 − (−2392.2462) = 58.905 eV.

With the second sampling of k the same atoms gave this.

```
   1 F= -.23332031E+04 E0= -.23332031E+04  d E =-.220814E-20  mag=     1.0000
```

There the difference is −2333.2031 − (−2392.0623) = 58.859 eV. The error bar is √(0.046² + 0.532² + 0.001²), which is rounded to 0.54 eV.

Against the pure elements, with E_F = 0, E_f = 58.905 + (0.063) + (−50.383) + (−2)(2.382) = 3.82 ± 0.54 eV. It becomes 3.82 + (−0.07) = 3.75 eV when Ag-rich and 3.82 + (0.03) = 3.85 eV when Ag-poor. The first start shown for this charge has a formation energy lower by 0.247 eV, and that one counts.

##### Charge −3, from the atoms of charge −2

VASP printed this energy after each step of the relaxation, in eV, and then these last iterations.

```
   1 F= -.23288720E+04 E0= -.23288714E+04  d E =-.134644E-02
   1 F= -.23293251E+04 E0= -.23293251E+04  d E =-.232933E+04
   2 F= -.23293264E+04 E0= -.23293264E+04  d E =-.232933E+04
   3 F= -.23294209E+04 E0= -.23294209E+04  d E =-.232942E+04
   4 F= -.23294232E+04 E0= -.23294232E+04  d E =-.232942E+04
   5 F= -.23294287E+04 E0= -.23294287E+04  d E =-.232943E+04
   6 F= -.23294308E+04 E0= -.23294308E+04  d E =-.232943E+04
   7 F= -.23294339E+04 E0= -.23294339E+04  d E =-.232943E+04
   8 F= -.23294385E+04 E0= -.23294385E+04  d E =-.232944E+04
   9 F= -.23294101E+04 E0= -.23294101E+04  d E =-.232941E+04
  10 F= -.23294488E+04 E0= -.23294488E+04  d E =-.232945E+04
  11 F= -.23294573E+04 E0= -.23294573E+04  d E =-.232946E+04
  12 F= -.23294645E+04 E0= -.23294645E+04  d E =-.232946E+04
  13 F= -.23294682E+04 E0= -.23294682E+04  d E =-.232947E+04
  14 F= -.23294734E+04 E0= -.23294734E+04  d E =-.232947E+04
  15 F= -.23294771E+04 E0= -.23294771E+04  d E =-.232948E+04
  16 F= -.23294796E+04 E0= -.23294796E+04  d E =-.232948E+04
  17 F= -.23294842E+04 E0= -.23294842E+04  d E =-.232948E+04
  18 F= -.23294931E+04 E0= -.23294931E+04  d E =-.232949E+04
  19 F= -.23294930E+04 E0= -.23294930E+04  d E =-.232949E+04
  20 F= -.23295157E+04 E0= -.23295157E+04  d E =-.232952E+04
  21 F= -.23295502E+04 E0= -.23295502E+04  d E =-.232955E+04
  22 F= -.23295633E+04 E0= -.23295633E+04  d E =-.232956E+04
  23 F= -.23295860E+04 E0= -.23295860E+04  d E =-.232959E+04
  24 F= -.23295995E+04 E0= -.23295995E+04  d E =-.232960E+04
  25 F= -.23296103E+04 E0= -.23296103E+04  d E =-.232961E+04
  26 F= -.23296157E+04 E0= -.23296157E+04  d E =-.232962E+04
  27 F= -.23296170E+04 E0= -.23296170E+04  d E =-.232962E+04
  28 F= -.23296212E+04 E0= -.23296212E+04  d E =-.232962E+04
  29 F= -.23296234E+04 E0= -.23296234E+04  d E =-.232962E+04
  30 F= -.23296255E+04 E0= -.23296255E+04  d E =-.232963E+04
  31 F= -.23296251E+04 E0= -.23296251E+04  d E =-.232963E+04
  32 F= -.23296281E+04 E0= -.23296281E+04  d E =-.232963E+04
  33 F= -.23296199E+04 E0= -.23296199E+04  d E =-.232962E+04
  34 F= -.23296321E+04 E0= -.23296321E+04  d E =-.232963E+04
  35 F= -.23296331E+04 E0= -.23296331E+04  d E =-.232963E+04
   1 F= -.23296347E+04 E0= -.23296347E+04  d E =-.281734E-12
   1 F= -.23296047E+04 E0= -.23296047E+04  d E =-.347666E-22
   1 F= -.23296373E+04 E0= -.23296373E+04  d E =-.168832E-17

       N       E                     dE             d eps       ncg     rms          rms(c)
...
DAV:   8    -0.232964224187E+04    0.10145E-01   -0.98879E-02  1296   0.727E-01    0.774E-01
DAV:   9    -0.232964355794E+04   -0.13161E-02   -0.17026E-01  1272   0.741E-01    0.674E-01
DAV:  10    -0.232963890808E+04    0.46499E-02   -0.52618E-02  1264   0.477E-01    0.397E-01
DAV:  11    -0.232963714083E+04    0.17672E-02   -0.22411E-02  1136   0.285E-01    0.147E-01
DAV:  12    -0.232963740166E+04   -0.26083E-03   -0.73838E-03  1120   0.145E-01    0.964E-02
DAV:  13    -0.232963728805E+04    0.11362E-03   -0.84640E-04   720   0.762E-02
   1 F= -.23296373E+04 E0= -.23296373E+04  d E =-.168832E-17

  free  energy   TOTEN  =     -2329.63728805 eV
  energy  without entropy=    -2329.63728805  energy(sigma->0) =    -2329.63728805
```

At this charge every ion could keep its nominal one. It started from an earlier relaxed structure of charge −2, whose atoms had ended in other places. In 39 steps F fell by 0.77 eV, E0 ended at −2329.6373 eV, and the largest force ended at 0.056 eV/Å. Its electrons are even in number, and this run had no unpaired spins. The relaxation and the second sampling of k took 48 min of wall time on 16 CPU cores.

Its atoms are O 1 to 48, K 49 to 64, Ag 65 to 72, Au 73 to 79 and Pb 80 to 103. These are the relaxed atoms nearest to the defect, and any others that moved far.

| Atom | From the defect (Å) | Offset x, y, z (Å) | Moved (Å) |
|---|---|---|---|
| K62 | 1.56 | 0.54 −0.40 −1.41 | 2.11 |
| O10 | 1.94 | 1.22 1.47 0.36 | 0.17 |
| O39 | 2.13 | −1.41 −1.55 −0.34 | 0.29 |
| K52 | 3.02 | −0.30 1.49 2.60 | 0.46 |
| Pb85 | 3.37 | 0.28 3.35 −0.02 | 0.09 |
| Pb97 | 3.43 | −0.37 −3.41 −0.03 | 0.12 |
| O41 | 3.44 | 1.65 −2.89 −0.87 | 0.14 |
| Au77 | 3.47 | −0.61 −1.70 2.97 | 0.15 |
| O12 | 3.50 | −1.79 2.88 0.87 | 0.12 |
| Pb95 | 3.52 | 2.76 −1.96 0.99 | 0.15 |
| Pb87 | 3.53 | −2.81 1.94 −0.92 | 0.19 |
| O13 | 3.54 | −0.70 2.89 −1.92 | 0.07 |
| O32 | 3.56 | 0.58 −2.94 1.92 | 0.08 |
| Ag67 | 3.80 | 0.63 1.95 −3.20 | 0.54 |
| Au73 | 8.79 | −1.39 2.39 8.35 | 0.36 |
| O25 | 9.63 | 2.33 −3.50 8.67 | 1.21 |
| O22 | 11.02 | −2.57 0.39 −10.71 | 0.57 |

VASP's levels round the last filled one were these, in eV.

```
 k-point     1 :       0.2300   -0.2300    0.4580
  band No.  band energies     occupation
    447       2.5204      2.00000
    448       2.6226      2.00000
    449       2.6670      2.00000
    450       2.8144      2.00000
    451       2.9159      2.00000
    452       3.3509      2.00000
    453       4.6137      0.00000
    454       4.7153      0.00000
    455       4.7932      0.00000
    456       4.8308      0.00000
    457       4.8599      0.00000
    458       4.9423      0.00000
```

The mean potential at the atoms differs from the perfect cell's so that +0.070 eV is added to each, and the perfect cell's highest filled level, 2.776 eV, is taken away. The shares are from VASP's projections on the atoms.

| Band | Level (eV) | Filling | Atoms spanned | Largest shares |
|---|---|---|---|---|
| 450 | 0.11 | 1.00 | 17.2 | O22 15%, O25 9%, O1 8% |
| 451 | 0.21 | 1.00 | 17.5 | O25 16%, Au73 9%, O22 6% |
| 452 | 0.64 | 1.00 | 8.6 | Pb103 20%, O22 17%, O27 14% |
| 453 | 1.91 | 0.00 | 41.4 | Pb85 6%, Pb97 6%, Pb98 4% |

VASP's potentials at the atoms were these, in eV.

```
       1 -74.8906       2 -75.1593       3 -74.6849       4 -75.0495       5 -74.3125
       6 -75.0429       7 -75.2456       8 -75.1808       9 -74.9720      10 -74.5068
      11 -75.1585      12 -75.4222      13 -75.1608      14 -75.2764      15 -75.5034
      16 -75.4848      17 -75.1993      18 -75.3437      19 -75.2584      20 -74.4267
      21 -75.4147      22 -74.0721      23 -75.3979      24 -74.8197      25 -74.5160
      26 -75.2953      27 -74.2643      28 -75.0336      29 -74.7933      30 -75.2220
      31 -75.2439      32 -75.4371      33 -75.0256      34 -75.4774      35 -74.8509
      36 -75.2214      37 -75.0189      38 -75.3333      39 -74.6438      40 -75.4932
      41 -75.3942      42 -75.3706      43 -75.1967      44 -74.6197      45 -75.4925
      46 -74.7187      47 -75.3337      48 -74.2624      49 -12.9924      50 -13.1488
      51 -13.3679      52 -13.2244      53 -13.2902      54 -13.2589      55 -12.9906
      56 -13.0634      57 -12.7812      58 -13.0537      59 -13.3968      60 -13.1182
      61 -13.0838      62 -13.4196      63 -13.0502      64 -13.0412      65 -79.7289
      66 -79.8699      67 -80.2317      68 -79.9420      69 -79.7115      70 -79.9112
      71 -80.1351      72 -79.9569      73 -74.8216      74 -75.0163      75 -75.3171
      76 -74.8582      77 -75.0793      78 -75.1507      79 -75.1414      80 -99.6417
      81 -99.0851      82 -99.4204      83 -99.5702      84 -99.4355      85 -99.5171
      86 -99.8209      87 -99.8719      88 -99.5920      89 -99.1623      90 -99.7910
      91 -99.0656      92 -99.5402      93 -99.1554      94 -99.4257      95 -99.9002
      96 -99.5964      97 -99.5426      98 -99.8026      99 -99.5668     100 -99.6799
     101 -99.0393     102 -99.8147     103 -98.6284
```

The point-charge model gives +0.244 eV for the images. Beyond 4.39 Å the 84 far atoms' potentials differ from the model's by −0.166 V, with a scatter of 0.646 V. So E_corr = 0.244 − (−3)(−0.166) = −0.253 eV.

E_defect − E_perfect = −2329.6373 − (−2392.2462) = 62.609 eV.

With the second sampling of k the same atoms gave this.

```
   1 F= -.23295080E+04 E0= -.23295080E+04  d E =-.979519E-15
```

There the difference is −2329.5080 − (−2392.0623) = 62.554 eV. The error bar is √(0.055² + 1.938² + 0.002²), which is rounded to 1.94 eV.

Against the pure elements, with E_F = 0, E_f = 62.609 + (−0.253) + (−50.383) + (−3)(2.382) = 4.83 ± 1.94 eV. It becomes 4.83 + (−0.07) = 4.76 eV when Ag-rich and 4.83 + (0.03) = 4.85 eV when Ag-poor.

##### Charge −3, another start

VASP printed this energy after each step of the relaxation, in eV, and then these last iterations.

```
   1 F= -.23275837E+04 E0= -.23275831E+04  d E =-.115798E-02
   1 F= -.23279392E+04 E0= -.23279384E+04  d E =-.232794E+04
   2 F= -.23282282E+04 E0= -.23282273E+04  d E =-.232823E+04
   3 F= -.23282843E+04 E0= -.23282838E+04  d E =-.232828E+04
   4 F= -.23283717E+04 E0= -.23283714E+04  d E =-.232837E+04
   5 F= -.23285046E+04 E0= -.23285031E+04  d E =-.232850E+04
   6 F= -.23285786E+04 E0= -.23285731E+04  d E =-.232858E+04
   7 F= -.23287500E+04 E0= -.23287448E+04  d E =-.232875E+04
   8 F= -.23288788E+04 E0= -.23288743E+04  d E =-.232888E+04
   9 F= -.23290374E+04 E0= -.23290374E+04  d E =-.232904E+04
  10 F= -.23290607E+04 E0= -.23290607E+04  d E =-.232906E+04
  11 F= -.23291509E+04 E0= -.23291509E+04  d E =-.232915E+04
  12 F= -.23291631E+04 E0= -.23291631E+04  d E =-.232916E+04
  13 F= -.23291856E+04 E0= -.23291856E+04  d E =-.232919E+04
  14 F= -.23291922E+04 E0= -.23291922E+04  d E =-.232919E+04
  15 F= -.23292049E+04 E0= -.23292049E+04  d E =-.232920E+04
  16 F= -.23292430E+04 E0= -.23292430E+04  d E =-.232924E+04
  17 F= -.23292772E+04 E0= -.23292772E+04  d E =-.232928E+04
  18 F= -.23293224E+04 E0= -.23293224E+04  d E =-.232932E+04
  19 F= -.23293865E+04 E0= -.23293865E+04  d E =-.232939E+04
  20 F= -.23294403E+04 E0= -.23294403E+04  d E =-.232944E+04
  21 F= -.23294260E+04 E0= -.23294260E+04  d E =-.232943E+04
  22 F= -.23295352E+04 E0= -.23295352E+04  d E =-.232954E+04
  23 F= -.23295532E+04 E0= -.23295532E+04  d E =-.232955E+04
  24 F= -.23295749E+04 E0= -.23295749E+04  d E =-.232957E+04
  25 F= -.23295954E+04 E0= -.23295954E+04  d E =-.232960E+04
  26 F= -.23296119E+04 E0= -.23296119E+04  d E =-.232961E+04
  27 F= -.23296206E+04 E0= -.23296206E+04  d E =-.232962E+04
  28 F= -.23296307E+04 E0= -.23296307E+04  d E =-.232963E+04
  29 F= -.23296388E+04 E0= -.23296388E+04  d E =-.232964E+04
  30 F= -.23296443E+04 E0= -.23296443E+04  d E =-.232964E+04
  31 F= -.23296478E+04 E0= -.23296478E+04  d E =-.232965E+04
  32 F= -.23296516E+04 E0= -.23296516E+04  d E =-.232965E+04
  33 F= -.23296495E+04 E0= -.23296495E+04  d E =-.232965E+04
  34 F= -.23296568E+04 E0= -.23296568E+04  d E =-.232966E+04
  35 F= -.23296538E+04 E0= -.23296538E+04  d E =-.232965E+04
  36 F= -.23296578E+04 E0= -.23296578E+04  d E =-.232966E+04
  37 F= -.23296314E+04 E0= -.23296314E+04  d E =-.232963E+04
  38 F= -.23296593E+04 E0= -.23296593E+04  d E =-.232966E+04
   1 F= -.23296594E+04 E0= -.23296594E+04  d E =-.131353E-19

       N       E                     dE             d eps       ncg     rms          rms(c)
...
DAV:   3    -0.232966273335E+04    0.27296E-01   -0.48182E-02  1192   0.855E-01    0.544E-01
DAV:   4    -0.232965940767E+04    0.33257E-02   -0.88881E-02  1224   0.906E-01    0.314E-01
DAV:   5    -0.232966002760E+04   -0.61993E-03   -0.25740E-02  1024   0.366E-01    0.295E-01
DAV:   6    -0.232965949809E+04    0.52951E-03   -0.15235E-02   936   0.240E-01    0.121E-01
DAV:   7    -0.232965951075E+04   -0.12657E-04   -0.30654E-03  1080   0.142E-01    0.101E-01
DAV:   8    -0.232965942378E+04    0.86966E-04   -0.38927E-04   544   0.818E-02
   1 F= -.23296594E+04 E0= -.23296594E+04  d E =-.131353E-19

  free  energy   TOTEN  =     -2329.65942378 eV
  energy  without entropy=    -2329.65942378  energy(sigma->0) =    -2329.65942378
```

At this charge every ion could keep its nominal one. It started from the perfect crystal's positions, slightly shaken. In 40 steps F fell by 2.08 eV, E0 ended at −2329.6594 eV, and the largest force ended at 0.022 eV/Å. Its electrons are even in number, and this run had no unpaired spins. The relaxation and the second sampling of k took 63 min of wall time on 16 CPU cores.

Its atoms are O 1 to 48, K 49 to 64, Ag 65 to 72, Au 73 to 79 and Pb 80 to 103. These are the relaxed atoms nearest to the defect, and any others that moved far.

| Atom | From the defect (Å) | Offset x, y, z (Å) | Moved (Å) |
|---|---|---|---|
| K52 | 1.57 | −0.52 0.45 1.41 | 2.08 |
| O39 | 1.93 | −1.18 −1.50 −0.24 | 0.27 |
| O10 | 2.12 | 1.42 1.55 0.30 | 0.33 |
| K62 | 3.01 | 0.31 −1.55 −2.56 | 0.44 |
| Pb85 | 3.41 | 0.37 3.39 0.02 | 0.13 |
| O12 | 3.42 | −1.65 2.86 0.89 | 0.15 |
| Pb97 | 3.44 | −0.27 −3.43 0.06 | 0.05 |
| Ag67 | 3.44 | 0.62 1.71 −2.92 | 0.18 |
| Pb87 | 3.48 | −2.70 1.95 −0.98 | 0.14 |
| O41 | 3.51 | 1.78 −2.92 −0.81 | 0.11 |
| O13 | 3.52 | −0.64 2.92 −1.85 | 0.05 |
| Pb95 | 3.60 | 2.86 −1.97 0.96 | 0.21 |
| Au77 | 3.73 | −0.57 −1.92 3.14 | 0.43 |
| O32 | 3.75 | 0.66 −3.07 2.06 | 0.25 |
| O16 | 6.77 | −3.82 −2.47 −5.01 | 0.43 |
| O23 | 7.24 | −2.83 0.26 −6.66 | 0.31 |
| K55 | 8.68 | −1.42 1.47 −8.43 | 0.31 |
| O19 | 9.96 | 4.98 −1.59 −8.48 | 1.42 |
| O5 | 11.35 | 0.48 4.59 10.37 | 0.33 |
| Pb89 | 11.51 | −1.04 4.56 −10.52 | 0.33 |

VASP's levels round the last filled one were these, in eV.

```
 k-point     1 :       0.2300   -0.2300    0.4580
  band No.  band energies     occupation
    447       2.5372      2.00000
    448       2.5801      2.00000
    449       2.6945      2.00000
    450       2.8801      2.00000
    451       2.9584      2.00000
    452       3.3239      2.00000
    453       4.5475      0.00000
    454       4.7033      0.00000
    455       4.7262      0.00000
    456       4.8213      0.00000
    457       4.9028      0.00000
    458       4.9631      0.00000
```

The mean potential at the atoms differs from the perfect cell's so that +0.067 eV is added to each, and the perfect cell's highest filled level, 2.776 eV, is taken away. The shares are from VASP's projections on the atoms.

| Band | Level (eV) | Filling | Atoms spanned | Largest shares |
|---|---|---|---|---|
| 450 | 0.17 | 1.00 | 18.1 | O16 10%, Au79 10%, O45 9% |
| 451 | 0.25 | 1.00 | 13.6 | O16 17%, Au75 14%, O21 8% |
| 452 | 0.61 | 1.00 | 9.9 | O45 17%, Pb100 16%, O16 15% |
| 453 | 1.84 | 0.00 | 27.1 | Pb94 10%, Pb82 7%, Pb80 5% |

VASP's potentials at the atoms were these, in eV.

```
       1 -75.2608       2 -75.4817       3 -75.0154       4 -75.3215       5 -74.8040
       6 -75.3828       7 -75.5131       8 -75.2455       9 -75.3802      10 -74.4671
      11 -75.4622      12 -75.2735      13 -75.0459      14 -74.6373      15 -75.4670
      16 -74.3844      17 -75.1196      18 -74.3379      19 -74.5074      20 -75.0594
      21 -74.8594      22 -75.1267      23 -74.2798      24 -75.0719      25 -75.3371
      26 -75.4999      27 -74.9957      28 -75.2446      29 -75.2199      30 -75.4539
      31 -75.5840      32 -75.3448      33 -75.3538      34 -75.3411      35 -75.4311
      36 -75.0691      37 -74.7121      38 -74.4796      39 -74.4519      40 -74.9214
      41 -75.3369      42 -74.7845      43 -74.7295      44 -74.9538      45 -74.4110
      46 -75.0738      47 -74.7531      48 -75.2809      49 -13.4618      50 -13.1630
      51 -13.1849      52 -13.3217      53 -13.0955      54 -12.9299      55 -12.9159
      56 -13.0809      57 -13.5082      58 -13.2161      59 -13.3391      60 -13.1554
      61 -12.9106      62 -13.0504      63 -12.9218      64 -13.1626      65 -79.9984
      66 -80.1353      67 -79.7903      68 -79.7328      69 -80.0400      70 -80.1636
      71 -79.7777      72 -79.9879      73 -75.1062      74 -75.1510      75 -74.6926
      76 -75.1762      77 -75.2908      78 -75.0109      79 -74.6549      80 -99.9320
      81 -99.4569      82 -99.6868      83 -99.4993      84 -99.8431      85 -99.4417
      86 -99.0904      87 -99.7548      88 -99.0675      89 -99.3123      90 -99.1791
      91 -99.4355      92 -99.8748      93 -99.6712      94 -99.7440      95 -99.8257
      96 -99.8599      97 -99.3969      98 -99.0169      99 -99.3919     100 -98.6981
     101 -99.6395     102 -99.1145     103 -99.4494
```

The point-charge model gives +0.244 eV for the images. Beyond 4.39 Å the 83 far atoms' potentials differ from the model's by −0.153 V, with a scatter of 0.523 V. So E_corr = 0.244 − (−3)(−0.153) = −0.213 eV.

E_defect − E_perfect = −2329.6594 − (−2392.2462) = 62.587 eV.

With the second sampling of k the same atoms gave this.

```
   1 F= -.23295509E+04 E0= -.23295509E+04  d E =-.152389E-16
```

There the difference is −2329.5509 − (−2392.0623) = 62.511 eV. The error bar is √(0.075² + 1.570² + 0.003²), which is rounded to 1.57 eV.

Against the pure elements, with E_F = 0, E_f = 62.587 + (−0.213) + (−50.383) + (−3)(2.382) = 4.84 ± 1.57 eV. It becomes 4.84 + (−0.07) = 4.77 eV when Ag-rich and 4.84 + (0.03) = 4.87 eV when Ag-poor. The first start shown for this charge has a formation energy lower by 0.017 eV, and that one counts.

##### Its transition levels

Its lowest states cross where E_F = (1.77 − (1.29))/1 = 0.48 eV, from 0 to −1 and E_F = (4.83 − (1.77))/2 = 1.53 eV, from −1 to −3.

#### The Au interstitial, from void 4

##### Charge +3

VASP printed this energy after each step of the relaxation, in eV, and then these last iterations.

```
   1 F= -.24498153E+04 E0= -.24498103E+04  d E =-.100661E-01
   1 F= -.24499222E+04 E0= -.24499184E+04  d E =-.244992E+04
   2 F= -.24500030E+04 E0= -.24499994E+04  d E =-.245000E+04
   3 F= -.24500213E+04 E0= -.24500175E+04  d E =-.245002E+04
   4 F= -.24500296E+04 E0= -.24500259E+04  d E =-.245003E+04
   5 F= -.24500371E+04 E0= -.24500335E+04  d E =-.245004E+04
   6 F= -.24500424E+04 E0= -.24500389E+04  d E =-.245004E+04
   7 F= -.24500453E+04 E0= -.24500417E+04  d E =-.245005E+04
   8 F= -.24500477E+04 E0= -.24500440E+04  d E =-.245005E+04
   9 F= -.24500442E+04 E0= -.24500401E+04  d E =-.245004E+04
  10 F= -.24500494E+04 E0= -.24500453E+04  d E =-.245005E+04
  11 F= -.24500493E+04 E0= -.24500456E+04  d E =-.245005E+04
  12 F= -.24500457E+04 E0= -.24500421E+04  d E =-.245005E+04
  13 F= -.24500488E+04 E0= -.24500451E+04  d E =-.245005E+04
  14 F= -.24499408E+04 E0= -.24499361E+04  d E =-.244994E+04
   1 F= -.24500488E+04 E0= -.24500453E+04  d E =-.693150E-02

       N       E                     dE             d eps       ncg     rms          rms(c)
...
DAV:  14    -0.245005178670E+04    0.44140E-02   -0.11671E-01  1328   0.101E+00    0.727E-01
DAV:  15    -0.245006013831E+04   -0.83516E-02   -0.11961E-01  1448   0.658E-01    0.135E+00
DAV:  16    -0.245004888145E+04    0.11257E-01   -0.15572E-01  1392   0.776E-01    0.489E-01
DAV:  17    -0.245004892979E+04   -0.48337E-04   -0.43877E-02  1464   0.481E-01    0.320E-01
DAV:  18    -0.245004878310E+04    0.14669E-03   -0.86662E-03  1208   0.230E-01    0.121E-01
DAV:  19    -0.245004879303E+04   -0.99246E-05   -0.16178E-03   848   0.129E-01
   1 F= -.24500488E+04 E0= -.24500453E+04  d E =-.693150E-02

  free  energy   TOTEN  =     -2450.04879303 eV
  energy  without entropy=    -2450.04186153  energy(sigma->0) =    -2450.04532728
```

It started from PET-MAD's structure, slightly shaken. In 16 steps F fell by 0.23 eV, E0 ended at −2450.0453 eV, and the largest force ended at 0.035 eV/Å. Its electrons are even in number, and this run had no unpaired spins. The relaxation and the second sampling of k took 66 min of wall time on 16 CPU cores.

Its atoms are O 1 to 48, K 49 to 64, Ag 65 to 72, Au 73 to 81 and Pb 82 to 105. These are the relaxed atoms nearest to the defect, and any others that moved far.

| Atom | From the defect (Å) | Offset x, y, z (Å) | Moved (Å) |
|---|---|---|---|
| Au81 (the defect's) | 0.00 | 0.00 0.00 0.00 |  |
| O4 | 2.25 | −0.32 1.68 −1.46 | 0.13 |
| Pb82 | 2.68 | 1.33 −1.85 −1.41 | 0.21 |
| Au73 | 2.72 | −2.19 −1.41 0.79 | 0.11 |
| Ag66 | 2.82 | −1.61 0.19 −2.30 | 0.18 |
| O5 | 2.94 | −0.37 1.16 2.68 | 0.09 |
| O2 | 2.96 | −1.06 −2.76 −0.17 | 0.18 |
| Pb83 | 3.00 | 0.61 −0.94 2.79 | 0.11 |
| K50 | 3.15 | −1.90 2.36 0.86 | 0.33 |
| K49 | 3.19 | 1.19 2.78 1.03 | 0.71 |
| O1 | 3.20 | 2.66 −0.04 1.79 | 0.08 |
| O25 | 3.72 | −3.29 −0.02 1.73 | 0.05 |
| Pb86 | 3.91 | 1.73 1.95 −2.91 | 0.08 |
| Au77 | 4.08 | 3.81 −1.29 0.73 | 0.09 |

These pairs are much closer than any of their kind in the perfect crystal: Pb–Au at 2.68 Å and Au–Au at 2.72 Å.

VASP's levels round the last filled one were these, in eV.

```
 k-point     1 :       0.2300   -0.2300    0.4580
  band No.  band energies     occupation
    455       2.5737      2.00000
    456       2.6023      2.00000
    457       2.6596      2.00000
    458       2.6934      2.00000
    459       2.7249      2.00000
    460       2.8406      1.87559
    461       2.8841      0.12441
    462       4.0833      0.00000
    463       4.9257      0.00000
    464       5.0143      0.00000
    465       5.0751      0.00000
    466       5.1268      0.00000
```

The mean potential at the atoms differs from the perfect cell's so that −0.061 eV is added to each, and the perfect cell's highest filled level, 2.776 eV, is taken away. The shares are from VASP's projections on the atoms.

| Band | Level (eV) | Filling | Atoms spanned | Largest shares |
|---|---|---|---|---|
| 460 | 0.00 | 0.94 | 49.2 | Au77 4%, Au74 4%, Au78 4% |
| 461 | 0.05 | 0.06 | 45.2 | Au76 5%, Au80 5%, Ag67 4% |
| 462 | 1.25 | 0.00 | 10.6 | Au81 26%, Au73 9%, Pb82 7% |

The defect, or an ion beside it, has taken one or more electrons from the host, each of which leaves a hole. The orbital that holds the hole, or part of it, spans 45.2 atoms and lies near the valence band's edge, so the hole has gone to the band. From this start the defect doesn't localise that carrier, so this isn't counted as a charge state of its own. The carrier is taken as free, which leaves out any weaker binding.

##### Charge +2

VASP printed this energy after each step of the relaxation, in eV, and then these last iterations.

```
   1 F= -.24466044E+04 E0= -.24466044E+04  d E =-.160136E-03  mag=     0.9354
   1 F= -.24468750E+04 E0= -.24468749E+04  d E =-.244687E+04  mag=     0.9843
   2 F= -.24470895E+04 E0= -.24470893E+04  d E =-.244709E+04  mag=     0.9962
   3 F= -.24471097E+04 E0= -.24471096E+04  d E =-.244711E+04  mag=     0.9816
   4 F= -.24471528E+04 E0= -.24471527E+04  d E =-.244715E+04  mag=     1.0009
   5 F= -.24471609E+04 E0= -.24471608E+04  d E =-.244716E+04  mag=     1.0008
   6 F= -.24471667E+04 E0= -.24471666E+04  d E =-.244717E+04  mag=     0.9965
   7 F= -.24471682E+04 E0= -.24471681E+04  d E =-.244717E+04  mag=     0.9910
   8 F= -.24471735E+04 E0= -.24471734E+04  d E =-.244717E+04  mag=     0.9904
   9 F= -.24471758E+04 E0= -.24471757E+04  d E =-.244718E+04  mag=     1.0006
  10 F= -.24471770E+04 E0= -.24471769E+04  d E =-.244718E+04  mag=     0.9970
   1 F= -.24471776E+04 E0= -.24471775E+04  d E =-.244387E-03  mag=     0.9927

       N       E                     dE             d eps       ncg     rms          rms(c)
...
DAV:   6    -0.244717898297E+04    0.21156E-03   -0.72616E-02  2600   0.781E-01    0.813E-01
DAV:   7    -0.244717706877E+04    0.19142E-02   -0.31459E-02  2336   0.384E-01    0.494E-01
DAV:   8    -0.244717811939E+04   -0.10506E-02   -0.16770E-02  2408   0.335E-01    0.301E-01
DAV:   9    -0.244717739165E+04    0.72774E-03   -0.50520E-03  2880   0.203E-01    0.173E-01
DAV:  10    -0.244717766415E+04   -0.27251E-03   -0.56615E-03  1920   0.167E-01    0.121E-01
DAV:  11    -0.244717764582E+04    0.18339E-04   -0.11764E-03  1688   0.984E-02
   1 F= -.24471776E+04 E0= -.24471775E+04  d E =-.244387E-03  mag=     0.9927

  free  energy   TOTEN  =     -2447.17764582 eV
  energy  without entropy=    -2447.17740143  energy(sigma->0) =    -2447.17752362
```

It started from PET-MAD's structure, with the bonds round one or two ions bent to hold the extra charge, slightly shaken. In 12 steps F fell by 0.57 eV, E0 ended at −2447.1775 eV, and the largest force ended at 0.035 eV/Å. The cell's moment is 1.00 μB. The relaxation and the second sampling of k took 65 min of wall time on 16 CPU cores.

Its atoms are O 1 to 48, K 49 to 64, Ag 65 to 72, Au 73 to 81 and Pb 82 to 105. These are the relaxed atoms nearest to the defect, and any others that moved far or hold much spin, with the moments that VASP found in their spheres.

| Atom | From the defect (Å) | Offset x, y, z (Å) | Moved (Å) | Moment (μB) |
|---|---|---|---|---|
| Au81 (the defect's) | 0.00 | 0.00 0.00 0.00 |  | 0.00 |
| O4 | 2.21 | −0.32 1.66 −1.42 | 0.11 | 0.00 |
| Pb82 | 2.68 | 1.33 −1.89 −1.35 | 0.20 | 0.00 |
| Au73 | 2.72 | −2.16 −1.42 0.83 | 0.09 | 0.00 |
| Ag66 | 2.81 | −1.62 0.17 −2.29 | 0.23 | 0.00 |
| O2 | 2.98 | −1.04 −2.79 −0.13 | 0.17 | 0.00 |
| O5 | 3.00 | −0.35 1.16 2.74 | 0.11 | 0.00 |
| Pb83 | 3.03 | 0.63 −0.95 2.81 | 0.13 | 0.00 |
| K50 | 3.14 | −1.88 2.35 0.92 | 0.34 | 0.00 |
| K49 | 3.20 | 1.20 2.76 1.09 | 0.72 | 0.00 |
| O1 | 3.26 | 2.69 −0.05 1.83 | 0.08 | 0.00 |
| O25 | 3.71 | −3.26 −0.03 1.78 | 0.06 | 0.00 |
| Pb86 | 3.85 | 1.74 1.91 −2.85 | 0.08 | 0.00 |
| Au77 | 4.12 | 3.83 −1.31 0.77 | 0.10 | 0.00 |

These pairs are much closer than any of their kind in the perfect crystal: Pb–Au at 2.68 Å and Au–Au at 2.72 Å.

VASP's levels round the last filled one were these, in eV.

```
 spin component 1
 k-point     1 :       0.2300   -0.2300    0.4580
  band No.  band energies     occupation
    456       2.6128      1.00000
    457       2.6519      1.00000
    458       2.6916      1.00000
    459       2.7234      1.00000
    460       2.8257      1.00000
    461       2.8637      0.99825
    462       4.0722      0.00000
    463       4.9106      0.00000
    464       5.0078      0.00000
    465       5.0592      0.00000
    466       5.1249      0.00000
    467       5.1438      0.00000
 spin component 2
 k-point     1 :       0.2300   -0.2300    0.4580
  band No.  band energies     occupation
    455       2.6037      1.00000
    456       2.6521      1.00000
    457       2.6956      1.00000
    458       2.7266      1.00000
    459       2.7766      1.00000
    460       2.8612      0.99903
    461       2.9443      0.00272
    462       4.0768      0.00000
    463       4.9147      0.00000
    464       5.0162      0.00000
    465       5.0655      0.00000
    466       5.1342      0.00000
```

The mean potential at the atoms differs from the perfect cell's so that −0.082 eV is added to each, and the perfect cell's highest filled level, 2.776 eV, is taken away. The shares are from VASP's projections on the atoms.

| Spin | Band | Level (eV) | Filling | Atoms spanned | Largest shares |
|---|---|---|---|---|---|
| up | 461 | 0.01 | 1.00 | 46.7 | Au76 4%, Au80 4%, Ag71 4% |
| up | 462 | 1.21 | 0.00 | 11 | Au81 25%, Au73 9%, Pb82 7% |
| down | 460 | 0.00 | 1.00 | 45.5 | Au77 4%, Au74 4%, Ag69 4% |
| down | 461 | 0.09 | 0.00 | 36.2 | Au76 6%, Au80 6%, Ag67 5% |
| down | 462 | 1.22 | 0.00 | 11 | Au81 25%, Au73 9%, Pb82 7% |

The defect, or an ion beside it, has taken one or more electrons from the host, each of which leaves a hole. The orbital that holds the hole, or part of it, spans 36.2 atoms and lies near the valence band's edge, so the hole has gone to the band. From this start the defect doesn't localise that carrier, so this isn't counted as a charge state of its own. The carrier is taken as free, which leaves out any weaker binding.

##### Charge +1

VASP printed this energy after each step of the relaxation, in eV, and then these last iterations.

```
   1 F= -.24440122E+04 E0= -.24440122E+04  d E =-.706431E-17
   1 F= -.24441112E+04 E0= -.24441112E+04  d E =-.244411E+04
   2 F= -.24441672E+04 E0= -.24441672E+04  d E =-.244417E+04
   3 F= -.24441879E+04 E0= -.24441879E+04  d E =-.244419E+04
   4 F= -.24441975E+04 E0= -.24441975E+04  d E =-.244420E+04
   5 F= -.24442050E+04 E0= -.24442050E+04  d E =-.244420E+04
   6 F= -.24442079E+04 E0= -.24442079E+04  d E =-.244421E+04
   7 F= -.24442096E+04 E0= -.24442096E+04  d E =-.244421E+04
   8 F= -.24442116E+04 E0= -.24442116E+04  d E =-.244421E+04
   9 F= -.24442120E+04 E0= -.24442120E+04  d E =-.244421E+04
   1 F= -.24442126E+04 E0= -.24442126E+04  d E =-.173740E-16
   1 F= -.24441933E+04 E0= -.24441933E+04  d E =-.256925E-17
   1 F= -.24442129E+04 E0= -.24442129E+04  d E =-.184422E-16

       N       E                     dE             d eps       ncg     rms          rms(c)
...
DAV:   6    -0.244421490458E+04   -0.15271E-01   -0.54026E-01  1280   0.166E+00    0.108E+00
DAV:   7    -0.244421203797E+04    0.28666E-02   -0.90686E-02  1176   0.719E-01    0.583E-01
DAV:   8    -0.244421330067E+04   -0.12627E-02   -0.25829E-02  1312   0.405E-01    0.386E-01
DAV:   9    -0.244421252062E+04    0.78004E-03   -0.87359E-03  1312   0.296E-01    0.126E-01
DAV:  10    -0.244421290199E+04   -0.38136E-03   -0.62039E-03  1056   0.160E-01    0.104E-01
DAV:  11    -0.244421289600E+04    0.59895E-05   -0.87162E-04   744   0.719E-02
   1 F= -.24442129E+04 E0= -.24442129E+04  d E =-.184422E-16

  free  energy   TOTEN  =     -2444.21289600 eV
  energy  without entropy=    -2444.21289600  energy(sigma->0) =    -2444.21289600
```

It has 2 electrons more than the nominal charges would give. It started from PET-MAD's structure, slightly shaken. In 13 steps F fell by 0.20 eV, E0 ended at −2444.2129 eV, and the largest force ended at 0.034 eV/Å. Its electrons are even in number, and this run had no unpaired spins. The relaxation and the second sampling of k took 43 min of wall time on 16 CPU cores.

Its atoms are O 1 to 48, K 49 to 64, Ag 65 to 72, Au 73 to 81 and Pb 82 to 105. These are the relaxed atoms nearest to the defect, and any others that moved far.

| Atom | From the defect (Å) | Offset x, y, z (Å) | Moved (Å) |
|---|---|---|---|
| Au81 (the defect's) | 0.00 | 0.00 0.00 0.00 |  |
| O4 | 2.30 | −0.46 1.64 −1.55 | 0.15 |
| Pb82 | 2.69 | 1.14 −1.91 −1.51 | 0.17 |
| O5 | 2.74 | −0.45 1.05 2.49 | 0.12 |
| Au73 | 2.77 | −2.27 −1.44 0.64 | 0.05 |
| Ag66 | 2.90 | −1.72 0.10 −2.33 | 0.10 |
| Pb83 | 2.98 | 0.52 −1.07 2.73 | 0.12 |
| O1 | 3.04 | 2.54 −0.08 1.68 | 0.09 |
| O2 | 3.06 | −1.15 −2.81 −0.33 | 0.13 |
| K49 | 3.15 | 1.07 2.81 0.94 | 0.81 |
| K50 | 3.15 | −2.01 2.31 0.74 | 0.33 |
| O25 | 3.74 | −3.38 −0.07 1.59 | 0.06 |
| Pb86 | 3.87 | 1.56 1.88 −3.00 | 0.07 |
| Au77 | 3.96 | 3.68 −1.33 0.61 | 0.12 |

These pairs are much closer than any of their kind in the perfect crystal: Pb–Au at 2.69 Å and Au–Au at 2.77 Å.

VASP's levels round the last filled one were these, in eV.

```
 k-point     1 :       0.2300   -0.2300    0.4580
  band No.  band energies     occupation
    456       2.6950      2.00000
    457       2.7360      2.00000
    458       2.7445      2.00000
    459       2.8359      2.00000
    460       2.8751      2.00000
    461       2.9908      2.00000
    462       4.0104      0.00000
    463       4.8209      0.00000
    464       4.9542      0.00000
    465       5.0070      0.00000
    466       5.0922      0.00000
    467       5.1626      0.00000
```

The mean potential at the atoms differs from the perfect cell's so that −0.102 eV is added to each, and the perfect cell's highest filled level, 2.776 eV, is taken away. The shares are from VASP's projections on the atoms.

| Band | Level (eV) | Filling | Atoms spanned | Largest shares |
|---|---|---|---|---|
| 461 | 0.11 | 1.00 | 27.9 | Au76 8%, Au80 8%, Ag67 6% |
| 462 | 1.13 | 0.00 | 10.7 | Au81 26%, Pb82 9%, Au73 7% |
| 463 | 1.94 | 0.00 | 22 | Pb96 15%, Pb84 7%, O26 5% |

VASP's potentials at the atoms were these, in eV.

```
       1 -75.1844       2 -75.1705       3 -74.8324       4 -75.4472       5 -75.0797
       6 -75.1031       7 -75.3229       8 -75.0577       9 -75.0606      10 -74.9723
      11 -75.3438      12 -74.8419      13 -74.7159      14 -74.6464      15 -75.0329
      16 -74.8744      17 -74.8580      18 -74.7494      19 -74.6770      20 -74.8395
      21 -74.8615      22 -74.9168      23 -74.7396      24 -75.0225      25 -75.1762
      26 -75.3309      27 -74.8727      28 -75.0026      29 -74.9851      30 -75.3748
      31 -75.2487      32 -75.0493      33 -75.3074      34 -74.9698      35 -75.2087
      36 -74.8335      37 -74.7076      38 -74.6350      39 -75.0184      40 -74.8757
      41 -74.8639      42 -74.7489      43 -74.6708      44 -74.7355      45 -74.8589
      46 -74.9150      47 -74.7391      48 -74.9831      49 -13.2144      50 -12.9194
      51 -13.0703      52 -12.8302      53 -12.7853      54 -12.6864      55 -12.8421
      56 -12.7281      57 -13.0572      58 -12.8249      59 -13.0330      60 -12.8958
      61 -12.7788      62 -12.6868      63 -12.7973      64 -12.7702      65 -79.8124
      66 -79.8336      67 -79.5018      68 -79.6255      69 -79.7550      70 -79.8184
      71 -79.5034      72 -79.6586      73 -75.1328      74 -74.7668      75 -74.5904
      76 -74.5473      77 -74.9388      78 -74.7781      79 -74.5980      80 -74.5461
      81 -74.9541      82 -99.7639      83 -99.3082      84 -99.3513      85 -99.2238
      86 -99.4998      87 -99.1033      88 -99.1012      89 -99.1947      90 -98.9743
      91 -99.3868      92 -99.1057      93 -99.1481      94 -99.5195      95 -99.3604
      96 -99.4968      97 -99.2317      98 -99.5978      99 -99.0964     100 -99.1073
     101 -99.1871     102 -98.9718     103 -99.2934     104 -99.1127     105 -99.2030
```

The point-charge model gives +0.027 eV for the images. Beyond 4.39 Å the 86 far atoms' potentials differ from the model's by −0.088 V, with a scatter of 0.075 V. So E_corr = 0.027 − (+1)(−0.088) = +0.115 eV.

E_defect − E_perfect = −2444.2129 − (−2392.2462) = −51.967 eV.

With the second sampling of k the same atoms gave this.

```
   1 F= -.24440493E+04 E0= -.24440493E+04  d E =-.456562E-22
```

There the difference is −2444.0493 − (−2392.0623) = −51.987 eV. The error bar is √(0.020² + 0.075² + 0.001²), which is rounded to 0.08 eV.

Against the pure elements, with E_F = 0, E_f = −51.967 + (0.115) − (−50.383) + (+1)(2.382) = 0.91 ± 0.08 eV. It becomes 0.91 − (−0.07) = 0.98 eV when Ag-rich and 0.91 − (0.03) = 0.89 eV when Ag-poor.

##### Its transition levels

Only charge +1 counts as a state of its own, so no level is found.

#### The Au-on-K antisite, on site K2

##### Charge +2

VASP printed this energy after each step of the relaxation, in eV, and then these last iterations.

```
   1 F= -.24381900E+04 E0= -.24381789E+04  d E =-.222961E-01
   1 F= -.24383982E+04 E0= -.24383871E+04  d E =-.243840E+04
   2 F= -.24384865E+04 E0= -.24384759E+04  d E =-.243849E+04
   3 F= -.24385695E+04 E0= -.24385600E+04  d E =-.243857E+04
   4 F= -.24386652E+04 E0= -.24386602E+04  d E =-.243867E+04
   5 F= -.24387454E+04 E0= -.24387385E+04  d E =-.243875E+04
   6 F= -.24388198E+04 E0= -.24388143E+04  d E =-.243882E+04
   7 F= -.24388569E+04 E0= -.24388525E+04  d E =-.243886E+04
   8 F= -.24389081E+04 E0= -.24389026E+04  d E =-.243891E+04
   9 F= -.24389373E+04 E0= -.24389312E+04  d E =-.243894E+04
  10 F= -.24389626E+04 E0= -.24389560E+04  d E =-.243896E+04
  11 F= -.24389713E+04 E0= -.24389645E+04  d E =-.243897E+04
  12 F= -.24389753E+04 E0= -.24389680E+04  d E =-.243898E+04
  13 F= -.24389753E+04 E0= -.24389674E+04  d E =-.243898E+04
  14 F= -.24389787E+04 E0= -.24389708E+04  d E =-.243898E+04
  15 F= -.24389791E+04 E0= -.24389715E+04  d E =-.243898E+04
   1 F= -.24389800E+04 E0= -.24389718E+04  d E =-.165216E-01

       N       E                     dE             d eps       ncg     rms          rms(c)
...
DAV:   8    -0.243898006978E+04    0.36152E-02   -0.52158E-02  1304   0.652E-01    0.415E-01
DAV:   9    -0.243898078661E+04   -0.71683E-03   -0.29098E-02  1296   0.414E-01    0.428E-01
DAV:  10    -0.243898034182E+04    0.44478E-03   -0.49808E-03  1128   0.165E-01    0.336E-01
DAV:  11    -0.243897966525E+04    0.67657E-03   -0.20721E-03   528   0.115E-01    0.130E-01
DAV:  12    -0.243897986011E+04   -0.19485E-03   -0.31454E-03  1016   0.107E-01    0.996E-02
DAV:  13    -0.243898003081E+04   -0.17070E-03   -0.17557E-03   520   0.988E-02
   1 F= -.24389800E+04 E0= -.24389718E+04  d E =-.165216E-01

  free  energy   TOTEN  =     -2438.98003081 eV
  energy  without entropy=    -2438.96350924  energy(sigma->0) =    -2438.97177002
```

It started from the perfect crystal's positions, slightly shaken. In 17 steps F fell by 0.79 eV, E0 ended at −2438.9718 eV, and the largest force ended at 0.026 eV/Å. Its electrons are even in number, and this run had no unpaired spins. The relaxation and the second sampling of k took 49 min of wall time on 16 CPU cores.

Its atoms are O 1 to 48, K 49 to 63, Ag 64 to 71, Au 72 to 80 and Pb 81 to 104. These are the relaxed atoms nearest to the defect, and any others that moved far.

| Atom | From the defect (Å) | Offset x, y, z (Å) | Moved (Å) |
|---|---|---|---|
| Au72 (the defect's) | 0.00 | 0.00 0.00 0.00 | 0.03 |
| O5 | 2.11 | 1.05 −0.83 1.63 | 0.54 |
| O30 | 2.11 | −1.05 0.84 −1.63 | 0.54 |
| K56 | 3.00 | −3.00 −0.02 0.10 | 0.09 |
| K49 | 3.01 | 3.00 0.07 −0.06 | 0.10 |
| O25 | 3.05 | −1.73 −2.30 1.00 | 0.30 |
| O26 | 3.06 | 1.73 2.32 −1.01 | 0.33 |
| O4 | 3.06 | 1.83 −0.44 −2.42 | 0.35 |
| O27 | 3.09 | −1.83 0.43 2.45 | 0.36 |
| Pb95 | 3.25 | 0.81 1.44 −2.80 | 0.26 |
| Pb104 | 3.26 | −0.81 −1.44 2.81 | 0.26 |
| Ag64 | 3.44 | −0.53 1.98 2.76 | 0.26 |
| Ag65 | 3.46 | 0.53 −1.98 −2.78 | 0.27 |
| Au73 | 3.49 | −0.41 −3.46 0.02 | 0.12 |
| Pb81 | 4.15 | −2.12 3.04 −1.87 | 0.31 |
| Pb82 | 4.15 | 2.13 −3.03 1.87 | 0.30 |
| O11 | 5.09 | −3.11 1.87 −3.58 | 0.36 |
| O24 | 5.09 | 3.11 −1.87 3.58 | 0.36 |

VASP's levels round the last filled one were these, in eV.

```
 k-point     1 :       0.2300   -0.2300    0.4580
  band No.  band energies     occupation
    452       2.5883      2.00000
    453       2.6170      2.00000
    454       2.6731      2.00000
    455       2.6909      2.00000
    456       2.7405      2.00000
    457       2.8521      1.57032
    458       2.8745      0.42968
    459       4.8012      0.00000
    460       4.9284      0.00000
    461       4.9891      0.00000
    462       5.0396      0.00000
    463       5.0809      0.00000
```

The mean potential at the atoms differs from the perfect cell's so that −0.031 eV is added to each, and the perfect cell's highest filled level, 2.776 eV, is taken away. The shares are from VASP's projections on the atoms.

| Band | Level (eV) | Filling | Atoms spanned | Largest shares |
|---|---|---|---|---|
| 457 | 0.04 | 0.79 | 52.9 | Au76 4%, Au80 4%, Ag70 3% |
| 458 | 0.07 | 0.21 | 47.8 | Au73 5%, Au77 5%, Ag69 4% |

The defect, or an ion beside it, has taken one or more electrons from the host, each of which leaves a hole. The orbital that holds the hole, or part of it, spans 52.9 atoms and lies near the valence band's edge, so the hole has gone to the band. From this start the defect doesn't localise that carrier, so this isn't counted as a charge state of its own. The carrier is taken as free, which leaves out any weaker binding.

##### Charge +1

VASP printed this energy after each step of the relaxation, in eV, and then these last iterations.

```
   1 F= -.24348391E+04 E0= -.24348336E+04  d E =-.109399E-01  mag=     0.9521
   1 F= -.24354980E+04 E0= -.24354934E+04  d E =-.243550E+04  mag=     1.0239
   2 F= -.24356326E+04 E0= -.24356285E+04  d E =-.243563E+04  mag=     1.0225
   3 F= -.24357258E+04 E0= -.24357221E+04  d E =-.243573E+04  mag=     0.9907
   4 F= -.24358325E+04 E0= -.24358323E+04  d E =-.243583E+04  mag=     1.0000
   5 F= -.24359193E+04 E0= -.24359180E+04  d E =-.243592E+04  mag=     0.9626
   6 F= -.24359895E+04 E0= -.24359895E+04  d E =-.243599E+04  mag=     0.9267
   7 F= -.24360205E+04 E0= -.24360205E+04  d E =-.243602E+04  mag=     0.9146
   8 F= -.24360390E+04 E0= -.24360390E+04  d E =-.243604E+04  mag=     0.8666
   9 F= -.24359676E+04 E0= -.24359676E+04  d E =-.243597E+04  mag=     1.0049
  10 F= -.24360511E+04 E0= -.24360511E+04  d E =-.243605E+04  mag=     1.0104
  11 F= -.24360639E+04 E0= -.24360639E+04  d E =-.243606E+04  mag=     1.0115
  12 F= -.24360841E+04 E0= -.24360841E+04  d E =-.243608E+04  mag=     1.0012
  13 F= -.24361013E+04 E0= -.24361013E+04  d E =-.243610E+04  mag=     0.9955
  14 F= -.24361157E+04 E0= -.24361157E+04  d E =-.243612E+04  mag=     1.0119
  15 F= -.24360904E+04 E0= -.24360904E+04  d E =-.243609E+04  mag=     1.0075
  16 F= -.24361450E+04 E0= -.24361450E+04  d E =-.243614E+04  mag=     1.0022
  17 F= -.24361890E+04 E0= -.24361890E+04  d E =-.243619E+04  mag=     0.9994
  18 F= -.24358756E+04 E0= -.24358756E+04  d E =-.243588E+04  mag=     1.0007
  19 F= -.24362173E+04 E0= -.24362173E+04  d E =-.243622E+04  mag=     1.0018
  20 F= -.24362666E+04 E0= -.24362666E+04  d E =-.243627E+04  mag=     1.0020
  21 F= -.24362735E+04 E0= -.24362735E+04  d E =-.243627E+04  mag=     1.0003
  22 F= -.24362857E+04 E0= -.24362857E+04  d E =-.243629E+04  mag=     1.0005
  23 F= -.24362898E+04 E0= -.24362898E+04  d E =-.243629E+04  mag=     1.0021
   1 F= -.24362919E+04 E0= -.24362919E+04  d E =-.155808E-13  mag=     1.0000

       N       E                     dE             d eps       ncg     rms          rms(c)
...
DAV:   6    -0.243629441329E+04    0.19755E-02   -0.15758E-02  2168   0.308E-01    0.145E-01
DAV:   7    -0.243629379525E+04    0.61803E-03   -0.33990E-03  2480   0.176E-01    0.110E-01
DAV:   8    -0.243629258673E+04    0.12085E-02   -0.26395E-03  1960   0.274E-01    0.590E-02
DAV:   9    -0.243629241916E+04    0.16756E-03   -0.42992E-03  2408   0.204E-01    0.122E-01
DAV:  10    -0.243629210535E+04    0.31381E-03   -0.12836E-03  1600   0.981E-02    0.871E-02
DAV:  11    -0.243629191560E+04    0.18976E-03   -0.10979E-03  1576   0.764E-02
   1 F= -.24362919E+04 E0= -.24362919E+04  d E =-.155808E-13  mag=     1.0000

  free  energy   TOTEN  =     -2436.29191560 eV
  energy  without entropy=    -2436.29191560  energy(sigma->0) =    -2436.29191560
```

It has 1 electron more than the nominal charges would give. It started from the perfect crystal's positions, with the bonds round one or two ions bent to hold the extra charge, slightly shaken. In 25 steps F fell by 1.45 eV, E0 ended at −2436.2919 eV, and the largest force ended at 0.039 eV/Å. The cell's moment is 1.00 μB. The relaxation and the second sampling of k took 150 min of wall time on 16 CPU cores.

Its atoms are O 1 to 48, K 49 to 63, Ag 64 to 71, Au 72 to 80 and Pb 81 to 104. These are the relaxed atoms nearest to the defect, and any others that moved far or hold much spin, with the moments that VASP found in their spheres.

| Atom | From the defect (Å) | Offset x, y, z (Å) | Moved (Å) | Moment (μB) |
|---|---|---|---|---|
| Au72 (the defect's) | 0.00 | 0.00 0.00 0.00 | 0.04 | 0.42 |
| O25 | 2.11 | −1.11 −1.67 0.67 | 0.69 | 0.07 |
| O26 | 2.12 | 1.11 1.67 −0.66 | 0.66 | 0.07 |
| O5 | 2.40 | 1.31 −0.81 1.84 | 0.27 | 0.14 |
| O30 | 2.40 | −1.31 0.81 −1.84 | 0.27 | 0.15 |
| O4 | 3.01 | 1.69 −0.50 −2.44 | 0.25 | 0.00 |
| K56 | 3.03 | −3.02 0.18 0.13 | 0.20 | 0.00 |
| K49 | 3.03 | 3.02 −0.15 −0.10 | 0.21 | 0.00 |
| O27 | 3.05 | −1.69 0.50 2.48 | 0.27 | 0.00 |
| Pb95 | 3.22 | 0.65 1.34 −2.86 | 0.18 | 0.00 |
| Pb104 | 3.23 | −0.65 −1.34 2.87 | 0.18 | 0.00 |
| Au73 | 3.24 | −0.13 −3.24 −0.15 | 0.33 | 0.01 |
| Au77 | 3.24 | 0.12 3.24 0.15 | 0.30 | 0.01 |
| Ag64 | 3.50 | −0.36 2.03 2.84 | 0.10 | 0.00 |

VASP's levels round the last filled one were these, in eV.

```
 spin component 1
 k-point     1 :       0.2300   -0.2300    0.4580
  band No.  band energies     occupation
    453       2.6725      1.00000
    454       2.7488      1.00000
    455       2.8012      1.00000
    456       2.8455      1.00000
    457       2.8727      1.00000
    458       2.9513      1.00000
    459       4.7041      0.00000
    460       4.7900      0.00000
    461       4.9695      0.00000
    462       5.0279      0.00000
    463       5.0445      0.00000
    464       5.1123      0.00000
 spin component 2
 k-point     1 :       0.2300   -0.2300    0.4580
  band No.  band energies     occupation
    452       2.6573      1.00000
    453       2.6822      1.00000
    454       2.7553      1.00000
    455       2.8344      1.00000
    456       2.8465      1.00000
    457       2.9504      1.00000
    458       3.5780      0.00000
    459       4.7271      0.00000
    460       4.8192      0.00000
    461       4.9848      0.00000
    462       5.0384      0.00000
    463       5.0539      0.00000
```

The mean potential at the atoms differs from the perfect cell's so that −0.061 eV is added to each, and the perfect cell's highest filled level, 2.776 eV, is taken away. The shares are from VASP's projections on the atoms.

| Spin | Band | Level (eV) | Filling | Atoms spanned | Largest shares |
|---|---|---|---|---|---|
| up | 458 | 0.11 | 1.00 | 32.8 | Au79 6%, Au75 6%, Ag70 6% |
| up | 459 | 1.87 | 0.00 | 28.5 | Pb95 11%, Pb104 8%, O35 4% |
| up | 460 | 1.95 | 0.00 | 18.7 | Pb104 14%, Pb95 11%, O27 5% |
| down | 457 | 0.11 | 1.00 | 31.7 | Au79 6%, Au75 6%, Ag70 6% |
| down | 458 | 0.74 | 0.00 | 3.9 | Au72 47%, O30 12%, O5 11% |
| down | 459 | 1.89 | 0.00 | 30.3 | Pb95 10%, Pb104 7%, O35 3% |

VASP's potentials at the atoms were these, in eV.

```
       1 -75.2369       2 -75.2408       3 -74.9240       4 -75.0735       5 -75.4690
       6 -75.0734       7 -75.1480       8 -75.0167       9 -75.1834      10 -74.9483
      11 -75.1886      12 -74.8304      13 -74.7321      14 -74.7318      15 -74.9835
      16 -74.9379      17 -74.8510      18 -74.8227      19 -74.7517      20 -74.8987
      21 -74.9200      22 -75.1830      23 -74.8110      24 -75.1841      25 -75.9434
      26 -75.9387      27 -75.0706      28 -74.9647      29 -75.0723      30 -75.4628
      31 -75.1723      32 -75.0298      33 -75.1886      34 -74.9524      35 -75.1532
      36 -74.8334      37 -74.7267      38 -74.7253      39 -74.9959      40 -74.9351
      41 -74.8357      42 -74.8326      43 -74.7341      44 -74.9175      45 -74.9208
      46 -75.1746      47 -74.8127      48 -75.1468      49 -12.6958      50 -13.1251
      51 -12.8926      52 -12.8620      53 -12.7541      54 -13.0346      55 -12.9168
      56 -12.7117      57 -12.8310      58 -13.0404      59 -12.8787      60 -12.8822
      61 -12.7564      62 -12.9450      63 -12.9146      64 -79.8027      65 -79.7255
      66 -79.5317      67 -79.7246      68 -79.8647      69 -79.8057      70 -79.5229
      71 -79.6976      72 -75.3672      73 -75.0220      74 -74.6640      75 -74.5543
      76 -74.5942      77 -75.0282      78 -74.6850      79 -74.5510      80 -74.5923
      81 -99.5898      82 -99.5994      83 -99.3397      84 -99.1938      85 -99.4282
      86 -99.0757      87 -99.1749      88 -99.1770      89 -99.0353      90 -99.4757
      91 -99.1513      92 -99.3127      93 -99.5689      94 -99.5785      95 -99.4185
      96 -99.1839      97 -99.4914      98 -99.0856      99 -99.1779     100 -99.1793
     101 -99.0410     102 -99.4141     103 -99.1514     104 -99.3949
```

The point-charge model gives +0.027 eV for the images. Beyond 4.39 Å the 85 far atoms' potentials differ from the model's by −0.047 V, with a scatter of 0.079 V. So E_corr = 0.027 − (+1)(−0.047) = +0.074 eV.

E_defect − E_perfect = −2436.2919 − (−2392.2462) = −44.046 eV.

With the second sampling of k the same atoms gave this.

```
   1 F= -.24361223E+04 E0= -.24361223E+04  d E =-.374359E-20  mag=     1.0009
```

There the difference is −2436.1223 − (−2392.0623) = −44.060 eV. The error bar is √(0.014² + 0.079² + 0.001²), which is rounded to 0.08 eV.

Against the pure elements, with E_F = 0, E_f = −44.046 + (0.074) + (−5.710) − (−50.383) + (+1)(2.382) = 3.08 ± 0.08 eV. It becomes 3.08 + (−2.15) − (−0.07) = 1.01 eV when Ag-rich and 3.08 + (−2.15) − (0.03) = 0.91 eV when Ag-poor.

##### Charge +1, another start, from the atoms of charge 0

VASP printed this energy after each step of the relaxation, in eV, and then these last iterations.

```
   1 F= -.24364815E+04 E0= -.24364795E+04  d E =-.404897E-02  mag=     0.9166
   1 F= -.24364976E+04 E0= -.24364962E+04  d E =-.243650E+04  mag=     0.9905
   2 F= -.24365046E+04 E0= -.24365035E+04  d E =-.243650E+04  mag=     0.9918
   3 F= -.24365071E+04 E0= -.24365059E+04  d E =-.243651E+04  mag=     0.9906
   1 F= -.24365078E+04 E0= -.24365067E+04  d E =-.224575E-02  mag=     0.9922

       N       E                     dE             d eps       ncg     rms          rms(c)
...
DAV:   6    -0.243650974655E+04    0.13684E-02   -0.21987E-02  2496   0.427E-01    0.404E-01
DAV:   7    -0.243650812212E+04    0.16244E-02   -0.18544E-02  2040   0.361E-01    0.371E-01
DAV:   8    -0.243650819692E+04   -0.74803E-04   -0.69780E-03  2408   0.228E-01    0.265E-01
DAV:   9    -0.243650778517E+04    0.41175E-03   -0.31372E-03  2320   0.158E-01    0.138E-01
DAV:  10    -0.243650794492E+04   -0.15976E-03   -0.42835E-03  1992   0.135E-01    0.146E-01
DAV:  11    -0.243650783095E+04    0.11397E-03   -0.84587E-04  1360   0.858E-02
   1 F= -.24365078E+04 E0= -.24365067E+04  d E =-.224575E-02  mag=     0.9922

  free  energy   TOTEN  =     -2436.50783095 eV
  energy  without entropy=    -2436.50558520  energy(sigma->0) =    -2436.50670808
```

It started from an earlier relaxed structure of charge 0, whose atoms had ended in other places. In 5 steps F fell by 0.03 eV, E0 ended at −2436.5067 eV, and the largest force ended at 0.018 eV/Å. The cell's moment is 0.99 μB. The relaxation and the second sampling of k took 19 min of wall time on 16 CPU cores.

Its atoms are O 1 to 48, K 49 to 63, Ag 64 to 71, Au 72 to 80 and Pb 81 to 104. These are the relaxed atoms nearest to the defect, and any others that moved far or hold much spin, with the moments that VASP found in their spheres.

| Atom | From the defect (Å) | Offset x, y, z (Å) | Moved (Å) | Moment (μB) |
|---|---|---|---|---|
| Au72 (the defect's) | 0.00 | 0.00 0.00 0.00 | 1.13 | 0.06 |
| O4 | 2.05 | 1.23 0.61 −1.52 | 0.32 | 0.01 |
| O25 | 2.09 | −1.21 −0.95 1.42 | 0.40 | 0.02 |
| Au73 | 2.71 | −0.27 −2.62 0.67 | 0.18 | 0.08 |
| Ag65 | 2.79 | 0.21 −0.97 −2.60 | 0.31 | 0.02 |
| O30 | 2.96 | −1.52 2.13 −1.39 | 0.12 | 0.01 |
| O5 | 3.02 | 1.46 0.12 2.64 | 0.18 | 0.01 |
| K56 | 3.19 | −2.83 1.27 0.74 | 0.34 | 0.00 |
| K49 | 3.20 | 2.78 1.39 0.75 | 0.43 | 0.00 |
| Pb95 | 3.42 | 0.46 2.55 −2.23 | 0.11 | 0.00 |
| Pb104 | 3.53 | −0.53 −0.34 3.47 | 0.18 | 0.00 |
| O26 | 3.70 | 1.44 3.37 −0.47 | 0.23 | 0.03 |
| O27 | 3.76 | −1.54 1.51 3.08 | 0.20 | 0.01 |
| O2 | 4.02 | 0.84 −3.91 −0.37 | 0.14 | 0.01 |

These pairs are much closer than any of their kind in the perfect crystal: Au–Au at 2.71 Å.

VASP's levels round the last filled one were these, in eV.

```
 spin component 1
 k-point     1 :       0.2300   -0.2300    0.4580
  band No.  band energies     occupation
    453       2.6050      1.00000
    454       2.6415      1.00000
    455       2.6738      1.00000
    456       2.7192      1.00000
    457       2.7853      1.00000
    458       2.8338      0.99581
    459       4.9298      0.00000
    460       4.9577      0.00000
    461       5.0255      0.00000
    462       5.0746      0.00000
    463       5.1075      0.00000
    464       5.1291      0.00000
 spin component 2
 k-point     1 :       0.2300   -0.2300    0.4580
  band No.  band energies     occupation
    452       2.6150      1.00000
    453       2.6404      1.00000
    454       2.6935      1.00000
    455       2.7044      1.00000
    456       2.7745      1.00000
    457       2.8446      0.96930
    458       2.8967      0.03490
    459       4.9387      0.00000
    460       4.9659      0.00000
    461       5.0358      0.00000
    462       5.0854      0.00000
    463       5.1173      0.00000
```

The mean potential at the atoms differs from the perfect cell's so that −0.052 eV is added to each, and the perfect cell's highest filled level, 2.776 eV, is taken away. The shares are from VASP's projections on the atoms.

| Spin | Band | Level (eV) | Filling | Atoms spanned | Largest shares |
|---|---|---|---|---|---|
| up | 458 | 0.01 | 1.00 | 43.8 | Au79 5%, Au74 5%, Ag65 5% |
| up | 459 | 2.10 | 0.00 | 55.8 | Pb104 5%, Pb92 4%, Pb86 4% |
| down | 457 | 0.02 | 0.97 | 39.7 | Au74 6%, Ag65 5%, Au73 5% |
| down | 458 | 0.07 | 0.03 | 32.2 | Au73 9%, Au72 8%, Ag68 7% |

The defect, or an ion beside it, has taken one or more electrons from the host, each of which leaves a hole. The orbital that holds the hole, or part of it, spans 32.2 atoms and lies near the valence band's edge, so the hole has gone to the band. Another start for this charge left no carrier in a band, and that one counts as the defect's own state. Its cell's energy is 0.21 eV higher than this, so in this functional it is only metastable.

##### Charge 0

VASP printed this energy after each step of the relaxation, in eV, and then these last iterations.

```
   1 F= -.24334200E+04 E0= -.24334200E+04  d E =-.836312E-17
   1 F= -.24335402E+04 E0= -.24335402E+04  d E =-.243354E+04
   2 F= -.24335742E+04 E0= -.24335742E+04  d E =-.243357E+04
   3 F= -.24335888E+04 E0= -.24335888E+04  d E =-.243359E+04
   4 F= -.24335950E+04 E0= -.24335950E+04  d E =-.243360E+04
   5 F= -.24335991E+04 E0= -.24335991E+04  d E =-.243360E+04
   6 F= -.24336010E+04 E0= -.24336010E+04  d E =-.243360E+04
   7 F= -.24336011E+04 E0= -.24336011E+04  d E =-.243360E+04
   8 F= -.24336027E+04 E0= -.24336027E+04  d E =-.243360E+04
   9 F= -.24336003E+04 E0= -.24336003E+04  d E =-.243360E+04
  10 F= -.24336029E+04 E0= -.24336029E+04  d E =-.243360E+04
  11 F= -.24335947E+04 E0= -.24335947E+04  d E =-.243359E+04
  12 F= -.24336006E+04 E0= -.24336006E+04  d E =-.243360E+04
   1 F= -.24336006E+04 E0= -.24336006E+04  d E =-.248703E-13

       N       E                     dE             d eps       ncg     rms          rms(c)
DAV:   1    -0.243360065502E+04   -0.24336E+04   -0.62250E-04   680   0.822E-02    0.421E-02
DAV:   2    -0.243360058427E+04    0.70752E-04   -0.25260E-04   520   0.573E-02    0.249E-02
DAV:   3    -0.243360060011E+04   -0.15847E-04   -0.44841E-04   624   0.410E-02    0.195E-02
DAV:   4    -0.243360059770E+04    0.24133E-05   -0.90478E-05   496   0.312E-02
   1 F= -.24336006E+04 E0= -.24336006E+04  d E =-.248703E-13

  free  energy   TOTEN  =     -2433.60059770 eV
  energy  without entropy=    -2433.60059770  energy(sigma->0) =    -2433.60059770
```

It has 2 electrons more than the nominal charges would give. It started from PET-MAD's structure, slightly shaken. In 14 steps F fell by 0.18 eV, E0 ended at −2433.6006 eV, and the largest force ended at 0.028 eV/Å. Its electrons are even in number, and this run had no unpaired spins. The relaxation and the second sampling of k took 40 min of wall time on 16 CPU cores.

Its atoms are O 1 to 48, K 49 to 63, Ag 64 to 71, Au 72 to 80 and Pb 81 to 104. These are the relaxed atoms nearest to the defect, and any others that moved far.

| Atom | From the defect (Å) | Offset x, y, z (Å) | Moved (Å) |
|---|---|---|---|
| Au72 (the defect's) | 0.00 | 0.00 0.00 0.00 | 1.12 |
| O4 | 2.05 | 1.22 0.62 −1.53 | 0.31 |
| O25 | 2.09 | −1.22 −0.96 1.40 | 0.40 |
| Au73 | 2.73 | −0.28 −2.64 0.64 | 0.18 |
| Ag65 | 2.78 | 0.20 −0.99 −2.59 | 0.29 |
| O30 | 2.99 | −1.56 2.13 −1.40 | 0.14 |
| O5 | 3.02 | 1.45 0.12 2.65 | 0.20 |
| K56 | 3.19 | −2.83 1.26 0.73 | 0.35 |
| K49 | 3.19 | 2.76 1.41 0.76 | 0.46 |
| Pb95 | 3.41 | 0.43 2.55 −2.23 | 0.12 |
| Pb104 | 3.52 | −0.54 −0.35 3.46 | 0.18 |
| O26 | 3.70 | 1.43 3.38 −0.50 | 0.26 |
| O27 | 3.75 | −1.56 1.49 3.07 | 0.20 |
| Pb82 | 4.02 | 2.35 −1.97 2.60 | 0.16 |

These pairs are much closer than any of their kind in the perfect crystal: Au–Au at 2.73 Å.

VASP's levels round the last filled one were these, in eV.

```
 k-point     1 :       0.2300   -0.2300    0.4580
  band No.  band energies     occupation
    453       2.6488      2.00000
    454       2.6931      2.00000
    455       2.7262      2.00000
    456       2.7981      2.00000
    457       2.8406      2.00000
    458       2.9269      2.00000
    459       4.8931      0.00000
    460       4.9806      0.00000
    461       5.0226      0.00000
    462       5.0643      0.00000
    463       5.1020      0.00000
    464       5.1613      0.00000
```

The mean potential at the atoms differs from the perfect cell's so that −0.069 eV is added to each, and the perfect cell's highest filled level, 2.776 eV, is taken away. The shares are from VASP's projections on the atoms.

| Band | Level (eV) | Filling | Atoms spanned | Largest shares |
|---|---|---|---|---|
| 458 | 0.08 | 1.00 | 15.2 | Au73 16%, Au72 13%, Ag68 12% |
| 459 | 2.05 | 0.00 | 25.3 | Pb86 12%, Pb98 10%, O13 3% |

E_defect − E_perfect = −2433.6006 − (−2392.2462) = −41.354 eV.

With the second sampling of k the same atoms gave this.

```
   1 F= -.24334359E+04 E0= -.24334359E+04  d E =-.598117E-20
```

There the difference is −2433.4359 − (−2392.0623) = −41.374 eV. The error bar is √(0.019² + 0.008²), which is rounded to 0.02 eV.

Against the pure elements, with E_F = 0, E_f = −41.354 + (−5.710) − (−50.383) = 3.32 ± 0.02 eV. It becomes 3.32 + (−2.15) − (−0.07) = 1.24 eV when Ag-rich and 3.32 + (−2.15) − (0.03) = 1.15 eV when Ag-poor.

##### Charge 0, another start, from the atoms of charge +1

VASP printed this energy after each step of the relaxation, in eV, and then these last iterations.

```
   1 F= -.24323230E+04 E0= -.24323230E+04  d E =-.181985E-19
   1 F= -.24329042E+04 E0= -.24329042E+04  d E =-.243290E+04
   2 F= -.24330299E+04 E0= -.24330299E+04  d E =-.243303E+04
   3 F= -.24331095E+04 E0= -.24331095E+04  d E =-.243311E+04
   4 F= -.24331463E+04 E0= -.24331463E+04  d E =-.243315E+04
   5 F= -.24331623E+04 E0= -.24331623E+04  d E =-.243316E+04
   6 F= -.24331724E+04 E0= -.24331724E+04  d E =-.243317E+04
   7 F= -.24331787E+04 E0= -.24331787E+04  d E =-.243318E+04
   8 F= -.24331809E+04 E0= -.24331809E+04  d E =-.243318E+04
   9 F= -.24331825E+04 E0= -.24331825E+04  d E =-.243318E+04
  10 F= -.24331829E+04 E0= -.24331829E+04  d E =-.243318E+04
   1 F= -.24331831E+04 E0= -.24331831E+04  d E =-.100265E-25

       N       E                     dE             d eps       ncg     rms          rms(c)
...
DAV:   5    -0.243318624412E+04   -0.55489E-02   -0.10807E-01  1144   0.707E-01    0.579E-01
DAV:   6    -0.243318294468E+04    0.32994E-02   -0.37723E-02  1072   0.444E-01    0.216E-01
DAV:   7    -0.243318322302E+04   -0.27834E-03   -0.14509E-02  1432   0.309E-01    0.194E-01
DAV:   8    -0.243318304006E+04    0.18296E-03   -0.27584E-03  1064   0.151E-01    0.144E-01
DAV:   9    -0.243318312863E+04   -0.88570E-04   -0.75464E-03   920   0.173E-01    0.133E-01
DAV:  10    -0.243318307288E+04    0.55754E-04   -0.18999E-03   928   0.992E-02
   1 F= -.24331831E+04 E0= -.24331831E+04  d E =-.100265E-25

  free  energy   TOTEN  =     -2433.18307288 eV
  energy  without entropy=    -2433.18307288  energy(sigma->0) =    -2433.18307288
```

It has 2 electrons more than the nominal charges would give. It started from an earlier relaxed structure of charge +1, whose atoms had ended in other places. In 12 steps F fell by 0.86 eV, E0 ended at −2433.1831 eV, and the largest force ended at 0.022 eV/Å. Its electrons are even in number, and this run had no unpaired spins. The relaxation and the second sampling of k took 20 min of wall time on 16 CPU cores.

Its atoms are O 1 to 48, K 49 to 63, Ag 64 to 71, Au 72 to 80 and Pb 81 to 104. These are the relaxed atoms nearest to the defect, and any others that moved far.

| Atom | From the defect (Å) | Offset x, y, z (Å) | Moved (Å) |
|---|---|---|---|
| Au72 (the defect's) | 0.00 | 0.00 0.00 0.00 | 0.04 |
| O25 | 2.09 | −1.04 −1.66 0.74 | 0.70 |
| O26 | 2.10 | 1.03 1.67 −0.74 | 0.68 |
| O5 | 2.80 | 1.55 −1.02 2.10 | 0.19 |
| O30 | 2.82 | −1.55 1.03 −2.12 | 0.18 |
| K56 | 2.95 | −2.94 0.28 0.10 | 0.28 |
| K49 | 2.96 | 2.95 −0.21 −0.07 | 0.24 |
| O4 | 3.02 | 1.57 −0.46 −2.54 | 0.23 |
| O27 | 3.06 | −1.57 0.46 2.59 | 0.28 |
| Au73 | 3.23 | −0.10 −3.22 −0.13 | 0.34 |
| Au77 | 3.23 | 0.09 3.23 0.12 | 0.31 |
| Pb95 | 3.25 | 0.50 1.39 −2.89 | 0.13 |
| Pb104 | 3.25 | −0.50 −1.39 2.90 | 0.14 |
| Ag64 | 3.44 | −0.19 1.97 2.81 | 0.10 |

VASP's levels round the last filled one were these, in eV.

```
 k-point     1 :       0.2300   -0.2300    0.4580
  band No.  band energies     occupation
    453       2.6295      2.00000
    454       2.6551      2.00000
    455       2.6981      2.00000
    456       2.7904      2.00000
    457       2.8685      2.00000
    458       3.0230      2.00000
    459       4.9066      0.00000
    460       4.9428      0.00000
    461       4.9916      0.00000
    462       5.0630      0.00000
    463       5.1027      0.00000
    464       5.1314      0.00000
```

The mean potential at the atoms differs from the perfect cell's so that −0.068 eV is added to each, and the perfect cell's highest filled level, 2.776 eV, is taken away. The shares are from VASP's projections on the atoms.

| Band | Level (eV) | Filling | Atoms spanned | Largest shares |
|---|---|---|---|---|
| 458 | 0.18 | 1.00 | 7.5 | Au72 34%, O5 5%, O30 5% |
| 459 | 2.06 | 0.00 | 41.1 | Pb95 9%, Pb83 5%, Pb104 4% |

E_defect − E_perfect = −2433.1831 − (−2392.2462) = −40.937 eV.

With the second sampling of k the same atoms gave this.

```
   1 F= -.24330303E+04 E0= -.24330303E+04  d E =-.277254E-20
```

There the difference is −2433.0303 − (−2392.0623) = −40.968 eV. The error bar is √(0.031² + 0.000²), which is rounded to 0.03 eV.

Against the pure elements, with E_F = 0, E_f = −40.937 + (−5.710) − (−50.383) = 3.74 ± 0.03 eV. It becomes 3.74 + (−2.15) − (−0.07) = 1.66 eV when Ag-rich and 3.74 + (−2.15) − (0.03) = 1.56 eV when Ag-poor. The first start shown for this charge has a formation energy lower by 0.418 eV, and that one counts.

##### Its transition levels

Its lowest states cross where E_F = (3.32 − (3.08))/1 = 0.24 eV, from +1 to 0.

#### The Au-on-Ag antisite, on site Ag4

##### Charge +2

VASP printed this energy after each step of the relaxation, in eV, and then these last iterations.

```
   1 F= -.24270735E+04 E0= -.24270653E+04  d E =-.164443E-01
   1 F= -.24271953E+04 E0= -.24271871E+04  d E =-.242720E+04
   2 F= -.24272237E+04 E0= -.24272156E+04  d E =-.242722E+04
   3 F= -.24272323E+04 E0= -.24272242E+04  d E =-.242723E+04
   4 F= -.24272344E+04 E0= -.24272263E+04  d E =-.242723E+04
   5 F= -.24272354E+04 E0= -.24272274E+04  d E =-.242724E+04
   6 F= -.24272359E+04 E0= -.24272279E+04  d E =-.242724E+04
   7 F= -.24272360E+04 E0= -.24272281E+04  d E =-.242724E+04
   1 F= -.24272362E+04 E0= -.24272283E+04  d E =-.157629E-01

       N       E                     dE             d eps       ncg     rms          rms(c)
...
DAV:   5    -0.242723722014E+04    0.63697E-02   -0.11857E-01  1304   0.791E-01    0.461E-01
DAV:   6    -0.242723732815E+04   -0.10801E-03   -0.40447E-02  1344   0.489E-01    0.455E-01
DAV:   7    -0.242723703145E+04    0.29671E-03   -0.36731E-02  1096   0.456E-01    0.401E-01
DAV:   8    -0.242723623847E+04    0.79297E-03   -0.22141E-02  1176   0.360E-01    0.202E-01
DAV:   9    -0.242723625563E+04   -0.17153E-04   -0.29014E-03  1104   0.123E-01    0.135E-01
DAV:  10    -0.242723616235E+04    0.93273E-04   -0.36936E-04   504   0.519E-02
   1 F= -.24272362E+04 E0= -.24272283E+04  d E =-.157629E-01

  free  energy   TOTEN  =     -2427.23616235 eV
  energy  without entropy=    -2427.22039950  energy(sigma->0) =    -2427.22828093
```

It started from the perfect crystal's positions, slightly shaken. In 9 steps F fell by 0.16 eV, E0 ended at −2427.2283 eV, and the largest force ended at 0.030 eV/Å. Its electrons are even in number, and this run had no unpaired spins. The relaxation and the second sampling of k took 40 min of wall time on 16 CPU cores.

Its atoms are O 1 to 48, K 49 to 64, Ag 65 to 71, Au 72 to 80 and Pb 81 to 104. These are the relaxed atoms nearest to the defect, and any others that moved far.

| Atom | From the defect (Å) | Offset x, y, z (Å) | Moved (Å) |
|---|---|---|---|
| Au72 (the defect's) | 0.00 | 0.00 0.00 0.00 | 0.04 |
| O44 | 2.00 | 1.19 −1.29 −0.96 | 0.05 |
| O19 | 2.01 | −1.20 1.27 0.99 | 0.05 |
| Ag68 | 3.26 | 0.57 1.46 −2.85 | 0.01 |
| Au76 | 3.36 | −0.58 −1.56 2.91 | 0.03 |
| Pb90 | 3.36 | −2.67 −0.39 −2.01 | 0.03 |
| Pb103 | 3.39 | 2.71 0.31 2.01 | 0.02 |
| K64 | 3.42 | 0.30 3.41 0.02 | 0.02 |
| K56 | 3.45 | −0.28 −3.44 0.05 | 0.08 |
| O3 | 3.46 | −0.63 −0.10 −3.40 | 0.02 |
| Pb101 | 3.47 | −0.28 1.90 2.89 | 0.02 |
| O16 | 3.48 | 0.62 −0.04 3.42 | 0.02 |
| Pb92 | 3.48 | 0.28 −1.99 −2.84 | 0.02 |
| O23 | 3.54 | 1.71 2.38 2.00 | 0.02 |

VASP's levels round the last filled one were these, in eV.

```
 k-point     1 :       0.2300   -0.2300    0.4580
  band No.  band energies     occupation
    450       2.4779      2.00000
    451       2.4858      2.00000
    452       2.5689      2.00000
    453       2.5770      2.00000
    454       2.6135      2.00000
    455       2.7364      1.60311
    456       2.7604      0.39689
    457       4.8621      0.00000
    458       4.8890      0.00000
    459       4.9462      0.00000
    460       5.0100      0.00000
    461       5.0361      0.00000
```

The mean potential at the atoms differs from the perfect cell's so that +0.037 eV is added to each, and the perfect cell's highest filled level, 2.776 eV, is taken away. The shares are from VASP's projections on the atoms.

| Band | Level (eV) | Filling | Atoms spanned | Largest shares |
|---|---|---|---|---|
| 455 | 0.00 | 0.80 | 57.5 | Au72 4%, Au73 3%, Au77 3% |
| 456 | 0.02 | 0.20 | 51.2 | Au74 3%, Ag66 3%, Ag69 3% |

The defect, or an ion beside it, has taken one or more electrons from the host, each of which leaves a hole. The orbital that holds the hole, or part of it, spans 57.5 atoms and lies near the valence band's edge, so the hole has gone to the band. From this start the defect doesn't localise that carrier, so this isn't counted as a charge state of its own. The carrier is taken as free, which leaves out any weaker binding.

##### Charge +1

VASP printed this energy after each step of the relaxation, in eV, and then these last iterations.

```
   1 F= -.24240150E+04 E0= -.24240113E+04  d E =-.748342E-02  mag=     0.9076
   1 F= -.24244467E+04 E0= -.24244430E+04  d E =-.242445E+04  mag=     0.9945
   2 F= -.24244619E+04 E0= -.24244582E+04  d E =-.242446E+04  mag=     0.9988
   3 F= -.24244747E+04 E0= -.24244710E+04  d E =-.242447E+04  mag=     0.9994
   4 F= -.24244772E+04 E0= -.24244736E+04  d E =-.242448E+04  mag=     0.9977
   5 F= -.24244787E+04 E0= -.24244751E+04  d E =-.242448E+04  mag=     0.9976
   6 F= -.24244789E+04 E0= -.24244753E+04  d E =-.242448E+04  mag=     0.9980
   7 F= -.24244793E+04 E0= -.24244756E+04  d E =-.242448E+04  mag=     0.9981
   1 F= -.24244795E+04 E0= -.24244759E+04  d E =-.725137E-02  mag=     0.9966

       N       E                     dE             d eps       ncg     rms          rms(c)
...
DAV:   3    -0.242448610513E+04    0.72886E-02   -0.57302E-02  2224   0.716E-01    0.511E-01
DAV:   4    -0.242447962519E+04    0.64799E-02   -0.41961E-02  2768   0.734E-01    0.342E-01
DAV:   5    -0.242447981915E+04   -0.19397E-03   -0.18370E-02  2448   0.366E-01    0.311E-01
DAV:   6    -0.242447956749E+04    0.25166E-03   -0.48669E-03  2728   0.186E-01    0.199E-01
DAV:   7    -0.242447943496E+04    0.13253E-03   -0.30514E-03  1648   0.134E-01    0.113E-01
DAV:   8    -0.242447948381E+04   -0.48857E-04   -0.10261E-03  1360   0.825E-02
   1 F= -.24244795E+04 E0= -.24244759E+04  d E =-.725137E-02  mag=     0.9966

  free  energy   TOTEN  =     -2424.47948381 eV
  energy  without entropy=    -2424.47223245  energy(sigma->0) =    -2424.47585813
```

It started from the perfect crystal's positions, with the bonds round one or two ions bent to hold the extra charge, slightly shaken. In 9 steps F fell by 0.46 eV, E0 ended at −2424.4759 eV, and the largest force ended at 0.030 eV/Å. The cell's moment is 1.00 μB. The relaxation and the second sampling of k took 42 min of wall time on 16 CPU cores.

Its atoms are O 1 to 48, K 49 to 64, Ag 65 to 71, Au 72 to 80 and Pb 81 to 104. These are the relaxed atoms nearest to the defect, and any others that moved far or hold much spin, with the moments that VASP found in their spheres.

| Atom | From the defect (Å) | Offset x, y, z (Å) | Moved (Å) | Moment (μB) |
|---|---|---|---|---|
| Au72 (the defect's) | 0.00 | 0.00 0.00 0.00 | 0.04 | 0.03 |
| O44 | 2.01 | 1.19 −1.30 −0.96 | 0.05 | 0.01 |
| O19 | 2.01 | −1.20 1.28 0.99 | 0.04 | 0.01 |
| Ag68 | 3.26 | 0.58 1.46 −2.85 | 0.00 | 0.03 |
| Au76 | 3.36 | −0.57 −1.56 2.92 | 0.04 | 0.03 |
| Pb90 | 3.36 | −2.66 −0.38 −2.01 | 0.03 | 0.00 |
| Pb103 | 3.40 | 2.72 0.31 2.01 | 0.02 | 0.01 |
| K64 | 3.42 | 0.30 3.41 0.02 | 0.01 | 0.00 |
| K56 | 3.45 | −0.27 −3.44 0.05 | 0.07 | 0.00 |
| O3 | 3.46 | −0.63 −0.10 −3.41 | 0.03 | 0.01 |
| Pb101 | 3.47 | −0.28 1.90 2.89 | 0.02 | 0.00 |
| O16 | 3.48 | 0.62 −0.03 3.43 | 0.02 | 0.01 |
| Pb92 | 3.48 | 0.29 −1.99 −2.85 | 0.02 | 0.00 |
| O23 | 3.55 | 1.72 2.38 1.99 | 0.02 | 0.00 |

VASP's levels round the last filled one were these, in eV.

```
 spin component 1
 k-point     1 :       0.2300   -0.2300    0.4580
  band No.  band energies     occupation
    451       2.4984      1.00000
    452       2.5632      1.00000
    453       2.5732      1.00000
    454       2.6114      1.00000
    455       2.7207      1.00000
    456       2.7452      0.99898
    457       4.8536      0.00000
    458       4.8801      0.00000
    459       4.9415      0.00000
    460       5.0096      0.00000
    461       5.0351      0.00000
    462       5.0756      0.00000
 spin component 2
 k-point     1 :       0.2300   -0.2300    0.4580
  band No.  band energies     occupation
    450       2.5147      1.00000
    451       2.5335      1.00000
    452       2.6004      1.00000
    453       2.6093      1.00000
    454       2.6464      1.00000
    455       2.7754      0.82883
    456       2.8022      0.17219
    457       4.8630      0.00000
    458       4.8883      0.00000
    459       4.9519      0.00000
    460       5.0185      0.00000
    461       5.0416      0.00000
```

The mean potential at the atoms differs from the perfect cell's so that +0.017 eV is added to each, and the perfect cell's highest filled level, 2.776 eV, is taken away. The shares are from VASP's projections on the atoms.

| Spin | Band | Level (eV) | Filling | Atoms spanned | Largest shares |
|---|---|---|---|---|---|
| up | 456 | −0.01 | 1.00 | 49.4 | Au76 4%, Au72 4%, Ag68 4% |
| up | 457 | 2.10 | 0.00 | 50 | Pb98 7%, Pb86 6%, Pb95 3% |
| down | 455 | 0.02 | 0.83 | 55.2 | Au72 4%, Au76 3%, Ag67 3% |
| down | 456 | 0.04 | 0.17 | 48.6 | Au73 4%, Ag66 4%, Ag68 4% |

The defect, or an ion beside it, has taken one or more electrons from the host, each of which leaves a hole. The orbital that holds the hole, or part of it, spans 55.2 atoms and lies near the valence band's edge, so the hole has gone to the band. From this start the defect doesn't localise that carrier, so this isn't counted as a charge state of its own. The carrier is taken as free, which leaves out any weaker binding.

##### Charge 0

VASP printed this energy after each step of the relaxation, in eV, and then these last iterations.

```
   1 F= -.24216070E+04 E0= -.24216070E+04  d E =-.225142E-23
   1 F= -.24216610E+04 E0= -.24216610E+04  d E =-.242166E+04
   2 F= -.24216738E+04 E0= -.24216738E+04  d E =-.242167E+04
   3 F= -.24216765E+04 E0= -.24216765E+04  d E =-.242168E+04
   4 F= -.24216778E+04 E0= -.24216778E+04  d E =-.242168E+04
   5 F= -.24216783E+04 E0= -.24216783E+04  d E =-.242168E+04
   1 F= -.24216786E+04 E0= -.24216786E+04  d E =-.496409E-15
   1 F= -.24215101E+04 E0= -.24215101E+04  d E =-.272011E-12
   1 F= -.24216784E+04 E0= -.24216784E+04  d E =-.798977E-17

       N       E                     dE             d eps       ncg     rms          rms(c)
...
DAV:   8    -0.242167533551E+04    0.97902E-02   -0.17012E-01  1304   0.119E+00    0.820E-01
DAV:   9    -0.242168063769E+04   -0.53022E-02   -0.13171E-01  1096   0.826E-01    0.588E-01
DAV:  10    -0.242168118180E+04   -0.54411E-03   -0.35746E-02  1160   0.454E-01    0.463E-01
DAV:  11    -0.242167905836E+04    0.21234E-02   -0.13658E-02  1128   0.281E-01    0.275E-01
DAV:  12    -0.242167844882E+04    0.60955E-03   -0.10677E-02  1040   0.192E-01    0.116E-01
DAV:  13    -0.242167836223E+04    0.86587E-04   -0.16501E-03   872   0.967E-02
   1 F= -.24216784E+04 E0= -.24216784E+04  d E =-.798977E-17

  free  energy   TOTEN  =     -2421.67836223 eV
  energy  without entropy=    -2421.67836223  energy(sigma->0) =    -2421.67836223
```

It has 2 electrons more than the nominal charges would give. It started from PET-MAD's structure, slightly shaken. In 9 steps F fell by 0.07 eV, E0 ended at −2421.6784 eV, and the largest force ended at 0.036 eV/Å. Its electrons are even in number, and this run had no unpaired spins. The relaxation and the second sampling of k took 26 min of wall time on 16 CPU cores.

Its atoms are O 1 to 48, K 49 to 64, Ag 65 to 71, Au 72 to 80 and Pb 81 to 104. These are the relaxed atoms nearest to the defect, and any others that moved far.

| Atom | From the defect (Å) | Offset x, y, z (Å) | Moved (Å) |
|---|---|---|---|
| Au72 (the defect's) | 0.00 | 0.00 0.00 0.00 | 0.04 |
| O44 | 2.01 | 1.19 −1.30 −0.96 | 0.05 |
| O19 | 2.02 | −1.19 1.29 0.99 | 0.04 |
| Ag68 | 3.26 | 0.58 1.46 −2.85 | 0.00 |
| Au76 | 3.35 | −0.55 −1.56 2.92 | 0.04 |
| Pb90 | 3.36 | −2.66 −0.38 −2.02 | 0.03 |
| Pb103 | 3.40 | 2.72 0.31 2.00 | 0.02 |
| K64 | 3.42 | 0.31 3.41 0.01 | 0.01 |
| K56 | 3.45 | −0.27 −3.44 0.05 | 0.07 |
| O3 | 3.47 | −0.63 −0.10 −3.41 | 0.03 |
| Pb101 | 3.47 | −0.27 1.90 2.89 | 0.02 |
| Pb92 | 3.48 | 0.29 −1.99 −2.84 | 0.02 |
| O16 | 3.49 | 0.63 −0.03 3.43 | 0.02 |
| O23 | 3.55 | 1.73 2.38 1.99 | 0.02 |

VASP's levels round the last filled one were these, in eV.

```
 k-point     1 :       0.2300   -0.2300    0.4580
  band No.  band energies     occupation
    451       2.5525      2.00000
    452       2.5968      2.00000
    453       2.6064      2.00000
    454       2.6513      2.00000
    455       2.7621      2.00000
    456       2.7942      2.00000
    457       4.8546      0.00000
    458       4.8745      0.00000
    459       4.9418      0.00000
    460       5.0209      0.00000
    461       5.0327      0.00000
    462       5.0709      0.00000
```

The mean potential at the atoms differs from the perfect cell's so that −0.002 eV is added to each, and the perfect cell's highest filled level, 2.776 eV, is taken away. The shares are from VASP's projections on the atoms.

| Band | Level (eV) | Filling | Atoms spanned | Largest shares |
|---|---|---|---|---|
| 456 | 0.02 | 1.00 | 40.5 | Au73 5%, Ag66 5%, Au77 5% |
| 457 | 2.08 | 0.00 | 41.4 | Pb98 8%, Pb86 7% |

E_defect − E_perfect = −2421.6784 − (−2392.2462) = −29.432 eV.

With the second sampling of k the same atoms gave this.

```
   1 F= -.24214991E+04 E0= -.24214991E+04  d E =-.972973E-26
```

There the difference is −2421.4991 − (−2392.0623) = −29.437 eV. The error bar is √(0.005² + 0.001²), which is rounded to 0.01 eV.

Against the pure elements, with E_F = 0, E_f = −29.432 + (−21.035) − (−50.383) = −0.08 ± 0.01 eV. It becomes −0.08 + (0.02) − (−0.07) = 0.01 eV when Ag-rich and −0.08 + (−0.07) − (0.03) = −0.18 eV when Ag-poor.

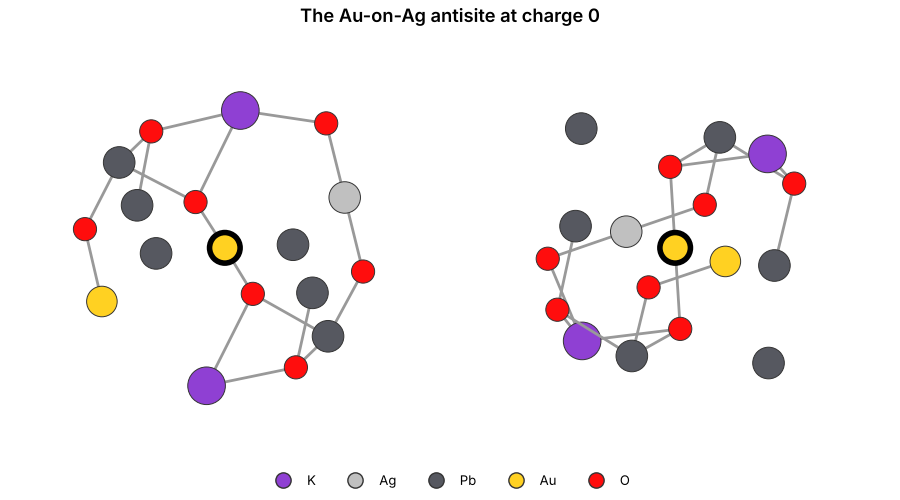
The relaxed atoms within 4.3 Å of the Au-on-Ag antisite at charge 0, in two views. The defect's own atom has a thick black ring. No atom here has moved over 0.1 Å.

##### Its transition levels

Only charge 0 counts as a state of its own, so no level is found.

#### The Au-on-Pb antisite, on site Pb6

##### Charge +1

VASP printed this energy after each step of the relaxation, in eV, and then these last iterations.

```
   1 F= -.23859180E+04 E0= -.23859180E+04  d E =-.442097E-04
   1 F= -.23864536E+04 E0= -.23864536E+04  d E =-.238645E+04
   2 F= -.23862598E+04 E0= -.23862598E+04  d E =-.238626E+04
   3 F= -.23866740E+04 E0= -.23866740E+04  d E =-.238667E+04
   4 F= -.23866531E+04 E0= -.23866531E+04  d E =-.238665E+04
   5 F= -.23867010E+04 E0= -.23867010E+04  d E =-.238670E+04
   6 F= -.23867006E+04 E0= -.23867006E+04  d E =-.238670E+04
   7 F= -.23867042E+04 E0= -.23867042E+04  d E =-.238670E+04
   8 F= -.23867045E+04 E0= -.23867045E+04  d E =-.238670E+04
   9 F= -.23867049E+04 E0= -.23867049E+04  d E =-.238670E+04
  10 F= -.23867049E+04 E0= -.23867049E+04  d E =-.238670E+04
  11 F= -.23867051E+04 E0= -.23867051E+04  d E =-.238671E+04
   1 F= -.23867052E+04 E0= -.23867052E+04  d E =-.525195E-16

       N       E                     dE             d eps       ncg     rms          rms(c)
DAV:   1    -0.238671395698E+04   -0.23867E+04   -0.67108E-01  1096   0.162E+00    0.541E-01
DAV:   2    -0.238670781822E+04    0.61388E-02   -0.54548E-02  1080   0.593E-01    0.345E-01
DAV:   3    -0.238670556446E+04    0.22538E-02   -0.64323E-03   848   0.299E-01    0.211E-01
DAV:   4    -0.238670515125E+04    0.41321E-03   -0.91341E-03  1120   0.297E-01    0.128E-01
DAV:   5    -0.238670529333E+04   -0.14208E-03   -0.31756E-03   992   0.123E-01    0.100E-01
DAV:   6    -0.238670519433E+04    0.98999E-04   -0.96671E-04   744   0.722E-02
   1 F= -.23867052E+04 E0= -.23867052E+04  d E =-.525195E-16

  free  energy   TOTEN  =     -2386.70519433 eV
  energy  without entropy=    -2386.70519433  energy(sigma->0) =    -2386.70519433
```

At this charge every ion could keep its nominal one. It started from the perfect crystal's positions, slightly shaken. In 13 steps F fell by 0.79 eV, E0 ended at −2386.7052 eV, and the largest force ended at 0.032 eV/Å. Its electrons are even in number, and this run had no unpaired spins. The relaxation and the second sampling of k took 60 min of wall time on 16 CPU cores.

Its atoms are O 1 to 48, K 49 to 64, Ag 65 to 72, Au 73 to 81 and Pb 82 to 104. These are the relaxed atoms nearest to the defect, and any others that moved far.

| Atom | From the defect (Å) | Offset x, y, z (Å) | Moved (Å) |
|---|---|---|---|
| Au77 (the defect's) | 0.00 | 0.00 0.00 0.00 | 0.02 |
| O13 | 2.04 | −0.83 −0.56 −1.77 | 0.14 |
| O10 | 2.05 | 0.76 −1.84 0.47 | 0.19 |
| O8 | 2.05 | 0.82 0.56 1.79 | 0.16 |
| O12 | 2.05 | −1.84 −0.40 0.80 | 0.19 |
| O17 | 2.05 | 1.85 0.39 −0.80 | 0.21 |
| O15 | 2.05 | −0.77 1.84 −0.49 | 0.17 |
| K54 | 3.27 | 0.58 1.52 −2.84 | 0.03 |
| K52 | 3.29 | −0.56 −1.53 2.85 | 0.03 |
| Au74 | 3.38 | −0.33 1.88 2.79 | 0.12 |
| Ag67 | 3.40 | 0.37 −1.91 −2.78 | 0.10 |
| Au75 | 3.42 | −0.40 −3.40 −0.04 | 0.15 |
| Au80 | 3.42 | 0.40 3.40 0.01 | 0.13 |
| Pb88 | 3.44 | −2.91 −1.58 −0.94 | 0.06 |

VASP's levels round the last filled one were these, in eV.

```
 k-point     1 :       0.2300   -0.2300    0.4580
  band No.  band energies     occupation
    449       2.5671      2.00000
    450       2.6050      2.00000
    451       2.6394      2.00000
    452       2.7220      2.00000
    453       2.7599      2.00000
    454       2.8695      2.00000
    455       3.4905      0.00000
    456       3.8077      0.00000
    457       4.5473      0.00000
    458       4.8062      0.00000
    459       4.9351      0.00000
    460       5.0016      0.00000
```

The mean potential at the atoms differs from the perfect cell's so that +0.066 eV is added to each, and the perfect cell's highest filled level, 2.776 eV, is taken away. The shares are from VASP's projections on the atoms.

| Band | Level (eV) | Filling | Atoms spanned | Largest shares |
|---|---|---|---|---|
| 454 | 0.16 | 1.00 | 26.6 | Au78 8%, Au73 7%, Ag65 7% |
| 455 | 0.78 | 0.00 | 5.3 | Au77 38%, O17 13%, O12 13% |
| 456 | 1.10 | 0.00 | 5.5 | Au77 36%, O13 12%, O8 12% |
| 457 | 1.84 | 0.00 | 8.8 | Pb98 27%, O32 8%, O37 8% |

VASP's potentials at the atoms were these, in eV.

```
       1 -74.9142       2 -75.0620       3 -74.6868       4 -74.9630       5 -74.8374
       6 -75.0590       7 -75.1823       8 -76.0505       9 -74.8960      10 -76.0953
      11 -75.0010      12 -76.0202      13 -75.7432      14 -74.9679      15 -76.0970
      16 -75.1252      17 -75.9721      18 -75.0143      19 -74.9180      20 -74.6566
      21 -75.1829      22 -74.7203      23 -75.0702      24 -74.8339      25 -74.9201
      26 -75.0626      27 -74.6820      28 -74.9425      29 -74.8344      30 -75.0396
      31 -75.1574      32 -75.6649      33 -74.9085      34 -75.6223      35 -75.0105
      36 -75.4959      37 -75.4112      38 -74.9527      39 -75.6440      40 -75.1306
      41 -75.4847      42 -75.0247      43 -74.9190      44 -74.6639      45 -75.1608
      46 -74.7150      47 -75.0499      48 -74.8300      49 -12.9586      50 -12.7841
      51 -13.4161      52 -13.0444      53 -13.3456      54 -13.0484      55 -12.9281
      56 -12.8384      57 -12.9494      58 -12.7747      59 -13.4534      60 -13.1034
      61 -13.3797      62 -13.1291      63 -12.9187      64 -12.8315      65 -79.5759
      66 -79.7084      67 -80.0302      68 -79.6933      69 -79.5784      70 -79.7036
      71 -79.9623      72 -79.6841      73 -74.6701      74 -75.0946      75 -75.3044
      76 -74.8223      77 -78.3418      78 -74.6652      79 -74.9754      80 -75.2855
      81 -74.8124      82 -99.3713      83 -99.2018      84 -99.2302      85 -99.9141
      86 -99.4104      87 -99.4182      88 -99.8911      89 -99.2642      90 -99.1770
      91 -99.3877      92 -99.0120      93 -99.3728      94 -99.1989      95 -99.2488
      96 -99.9399      97 -99.3905      98 -99.7588      99 -99.3953     100 -99.9064
     101 -99.2487     102 -99.1766     103 -99.3892     104 -99.0117
```

The point-charge model gives +0.027 eV for the images. Beyond 4.39 Å the 83 far atoms' potentials differ from the model's by +0.040 V, with a scatter of 0.055 V. So E_corr = 0.027 − (+1)(0.040) = −0.012 eV.

E_defect − E_perfect = −2386.7052 − (−2392.2462) = 5.541 eV.

With the second sampling of k the same atoms gave this.

```
   1 F= -.23865239E+04 E0= -.23865239E+04  d E =-.220732E-26
```

There the difference is −2386.5239 − (−2392.0623) = 5.538 eV. The error bar is √(0.003² + 0.055² + 0.000²), which is rounded to 0.06 eV.

Against the pure elements, with E_F = 0, E_f = 5.541 + (−0.012) + (−55.900) − (−50.383) + (+1)(2.382) = 2.39 ± 0.06 eV. It becomes 2.39 + (−1.63) − (−0.07) = 0.84 eV when Ag-rich and 2.39 + (−1.63) − (0.03) = 0.74 eV when Ag-poor.

##### Charge 0

VASP printed this energy after each step of the relaxation, in eV, and then these last iterations.

```
   1 F= -.23827381E+04 E0= -.23827361E+04  d E =-.398743E-02  mag=     0.9914
   1 F= -.23831857E+04 E0= -.23831825E+04  d E =-.238319E+04  mag=     0.9920
   2 F= -.23833361E+04 E0= -.23833361E+04  d E =-.238334E+04  mag=     0.9925
   3 F= -.23834928E+04 E0= -.23834928E+04  d E =-.238349E+04  mag=     1.0012
   4 F= -.23835410E+04 E0= -.23835410E+04  d E =-.238354E+04  mag=     1.0019
   5 F= -.23835590E+04 E0= -.23835590E+04  d E =-.238356E+04  mag=     1.0014
   6 F= -.23835619E+04 E0= -.23835619E+04  d E =-.238356E+04  mag=     1.0000
   7 F= -.23835636E+04 E0= -.23835636E+04  d E =-.238356E+04  mag=     1.0010
   8 F= -.23835639E+04 E0= -.23835639E+04  d E =-.238356E+04  mag=     1.0009
   9 F= -.23835643E+04 E0= -.23835643E+04  d E =-.238356E+04  mag=     1.0001
   1 F= -.23835646E+04 E0= -.23835646E+04  d E =-.535140E-21  mag=     1.0000

       N       E                     dE             d eps       ncg     rms          rms(c)
DAV:   1    -0.238359389112E+04   -0.23836E+04   -0.21269E+00  2160   0.298E+00    0.107E+00
DAV:   2    -0.238357503643E+04    0.18855E-01   -0.16346E-01  2184   0.982E-01    0.647E-01
DAV:   3    -0.238356731997E+04    0.77165E-02   -0.19534E-02  2232   0.427E-01    0.376E-01
DAV:   4    -0.238356482876E+04    0.24912E-02   -0.23041E-02  2560   0.480E-01    0.194E-01
DAV:   5    -0.238356482920E+04   -0.44481E-06   -0.81145E-03  2648   0.214E-01    0.126E-01
DAV:   6    -0.238356464888E+04    0.18033E-03   -0.18662E-03  1704   0.122E-01
   1 F= -.23835646E+04 E0= -.23835646E+04  d E =-.535140E-21  mag=     1.0000

  free  energy   TOTEN  =     -2383.56464888 eV
  energy  without entropy=    -2383.56464888  energy(sigma->0) =    -2383.56464888
```

It has 1 electron more than the nominal charges would give. It started from PET-MAD's structure, with the bonds round one or two ions bent to hold the extra charge, slightly shaken. In 11 steps F fell by 0.83 eV, E0 ended at −2383.5646 eV, and the largest force ended at 0.028 eV/Å. The cell's moment is 1.00 μB. The relaxation and the second sampling of k took 37 min of wall time on 16 CPU cores.

Its atoms are O 1 to 48, K 49 to 64, Ag 65 to 72, Au 73 to 81 and Pb 82 to 104. These are the relaxed atoms nearest to the defect, and any others that moved far or hold much spin, with the moments that VASP found in their spheres.

| Atom | From the defect (Å) | Offset x, y, z (Å) | Moved (Å) | Moment (μB) |
|---|---|---|---|---|
| Au77 (the defect's) | 0.00 | 0.00 0.00 0.00 | 0.02 | 0.35 |
| O13 | 2.05 | −0.88 −0.57 −1.76 | 0.13 | 0.02 |
| O10 | 2.05 | 0.84 −1.82 0.44 | 0.16 | 0.02 |
| O15 | 2.06 | −0.84 1.82 −0.46 | 0.14 | 0.02 |
| O8 | 2.06 | 0.87 0.56 1.78 | 0.14 | 0.02 |
| O12 | 2.33 | −2.08 −0.50 0.93 | 0.10 | 0.22 |
| O17 | 2.33 | 2.09 0.48 −0.93 | 0.08 | 0.22 |
| K54 | 3.24 | 0.60 1.51 −2.81 | 0.06 | 0.00 |
| K52 | 3.25 | −0.58 −1.54 2.81 | 0.06 | 0.00 |
| Au74 | 3.37 | −0.29 1.86 2.80 | 0.09 | 0.00 |
| Ag67 | 3.38 | 0.34 −1.91 −2.77 | 0.10 | 0.00 |
| Au75 | 3.41 | −0.32 −3.39 −0.05 | 0.09 | 0.00 |
| Au80 | 3.41 | 0.32 3.39 0.01 | 0.08 | 0.00 |
| Pb88 | 3.42 | −2.90 −1.58 −0.87 | 0.02 | 0.00 |

VASP's levels round the last filled one were these, in eV.

```
 spin component 1
 k-point     1 :       0.2300   -0.2300    0.4580
  band No.  band energies     occupation
    450       2.5364      1.00000
    451       2.5475      1.00000
    452       2.5902      1.00000
    453       2.6662      1.00000
    454       2.7365      1.00000
    455       2.7507      1.00000
    456       4.3251      0.00000
    457       4.8122      0.00000
    458       4.8739      0.00000
    459       4.9285      0.00000
    460       4.9820      0.00000
    461       5.0305      0.00000
 spin component 2
 k-point     1 :       0.2300   -0.2300    0.4580
  band No.  band energies     occupation
    449       2.4973      1.00000
    450       2.5418      1.00000
    451       2.5525      1.00000
    452       2.6023      1.00000
    453       2.7017      1.00000
    454       2.7565      1.00000
    455       3.6446      0.00000
    456       4.4778      0.00000
    457       4.8164      0.00000
    458       4.8777      0.00000
    459       4.9392      0.00000
    460       4.9868      0.00000
```

The mean potential at the atoms differs from the perfect cell's so that +0.054 eV is added to each, and the perfect cell's highest filled level, 2.776 eV, is taken away. The shares are from VASP's projections on the atoms.

| Spin | Band | Level (eV) | Filling | Atoms spanned | Largest shares |
|---|---|---|---|---|---|
| up | 455 | 0.03 | 1.00 | 30.9 | Au77 9%, Au75 5%, Ag71 5% |
| up | 456 | 1.60 | 0.00 | 5.2 | Au77 39%, O10 10%, O15 10% |
| down | 454 | 0.03 | 1.00 | 34.8 | Au75 6%, Au80 6%, Au74 6% |
| down | 455 | 0.92 | 0.00 | 4.3 | Au77 41%, O12 18%, O17 18% |
| down | 456 | 1.76 | 0.00 | 5.6 | Au77 38%, O15 9%, O10 9% |

E_defect − E_perfect = −2383.5646 − (−2392.2462) = 8.682 eV.

With the second sampling of k the same atoms gave this.

```
   1 F= -.23833996E+04 E0= -.23833996E+04  d E =-.258390E-21  mag=     1.0004
```

There the difference is −2383.3996 − (−2392.0623) = 8.663 eV. The error bar is √(0.019² + 0.001²), which is rounded to 0.02 eV.

Against the pure elements, with E_F = 0, E_f = 8.682 + (−55.900) − (−50.383) = 3.16 ± 0.02 eV. It becomes 3.16 + (−1.63) − (−0.07) = 1.61 eV when Ag-rich and 3.16 + (−1.63) − (0.03) = 1.51 eV when Ag-poor.

##### Charge −1

VASP printed this energy after each step of the relaxation, in eV, and then these last iterations.

```
   1 F= -.23789389E+04 E0= -.23789347E+04  d E =-.843854E-02
   1 F= -.23796169E+04 E0= -.23796169E+04  d E =-.237962E+04
   2 F= -.23799364E+04 E0= -.23799364E+04  d E =-.237994E+04
   3 F= -.23801721E+04 E0= -.23801721E+04  d E =-.238017E+04
   4 F= -.23802028E+04 E0= -.23802028E+04  d E =-.238020E+04
   5 F= -.23802474E+04 E0= -.23802474E+04  d E =-.238025E+04
   6 F= -.23802550E+04 E0= -.23802550E+04  d E =-.238025E+04
   7 F= -.23802620E+04 E0= -.23802620E+04  d E =-.238026E+04
   8 F= -.23802640E+04 E0= -.23802640E+04  d E =-.238026E+04
   9 F= -.23802649E+04 E0= -.23802649E+04  d E =-.238026E+04
  10 F= -.23802647E+04 E0= -.23802647E+04  d E =-.238026E+04
  11 F= -.23802654E+04 E0= -.23802654E+04  d E =-.238027E+04
  12 F= -.23802670E+04 E0= -.23802670E+04  d E =-.238027E+04
  13 F= -.23802653E+04 E0= -.23802653E+04  d E =-.238027E+04
  14 F= -.23802674E+04 E0= -.23802674E+04  d E =-.238027E+04
   1 F= -.23802563E+04 E0= -.23802563E+04  d E =-.136675E-14

       N       E                     dE             d eps       ncg     rms          rms(c)
...
DAV:   6    -0.238025467707E+04   -0.69046E-02   -0.55314E-01  1208   0.167E+00    0.106E+00
DAV:   7    -0.238025517572E+04   -0.49864E-03   -0.10400E-01  1136   0.728E-01    0.546E-01
DAV:   8    -0.238025627967E+04   -0.11039E-02   -0.22655E-02  1192   0.406E-01    0.345E-01
DAV:   9    -0.238025601128E+04    0.26839E-03   -0.92933E-03  1264   0.272E-01    0.135E-01
DAV:  10    -0.238025635930E+04   -0.34802E-03   -0.36683E-03  1032   0.132E-01    0.912E-02
DAV:  11    -0.238025633855E+04    0.20755E-04   -0.65121E-04   680   0.660E-02
   1 F= -.23802563E+04 E0= -.23802563E+04  d E =-.136675E-14

  free  energy   TOTEN  =     -2380.25633855 eV
  energy  without entropy=    -2380.25633855  energy(sigma->0) =    -2380.25633855
```

It has 2 electrons more than the nominal charges would give. It started from the perfect crystal's positions, slightly shaken. In 16 steps F fell by 1.32 eV, E0 ended at −2380.2563 eV, and the largest force ended at 0.091 eV/Å. Its electrons are even in number, and this run had no unpaired spins. The relaxation and the second sampling of k took 27 min of wall time on 16 CPU cores.

Its atoms are O 1 to 48, K 49 to 64, Ag 65 to 72, Au 73 to 81 and Pb 82 to 104. These are the relaxed atoms nearest to the defect, and any others that moved far.

| Atom | From the defect (Å) | Offset x, y, z (Å) | Moved (Å) |
|---|---|---|---|
| Au77 (the defect's) | 0.00 | 0.00 0.00 0.00 | 0.02 |
| O10 | 2.04 | 0.90 −1.79 0.40 | 0.19 |
| O15 | 2.04 | −0.91 1.78 −0.41 | 0.19 |
| O13 | 2.05 | −0.89 −0.57 −1.75 | 0.13 |
| O8 | 2.06 | 0.88 0.56 1.78 | 0.13 |
| O17 | 2.69 | 2.38 0.57 −1.11 | 0.43 |
| O12 | 2.69 | −2.38 −0.63 1.10 | 0.47 |
| K54 | 3.21 | 0.67 1.49 −2.76 | 0.13 |
| K52 | 3.23 | −0.66 −1.53 2.76 | 0.14 |
| Ag67 | 3.36 | 0.33 −1.90 −2.75 | 0.12 |
| Au80 | 3.37 | 0.23 3.36 0.02 | 0.12 |
| Au74 | 3.37 | −0.28 1.83 2.82 | 0.08 |
| Au75 | 3.38 | −0.24 −3.38 −0.06 | 0.10 |
| Pb88 | 3.41 | −2.92 −1.58 −0.78 | 0.11 |
| K59 | 5.01 | −3.68 −1.95 2.79 | 0.38 |

VASP's levels round the last filled one were these, in eV.

```
 k-point     1 :       0.2300   -0.2300    0.4580
  band No.  band energies     occupation
    450       2.5817      2.00000
    451       2.6648      2.00000
    452       2.7079      2.00000
    453       2.9397      2.00000
    454       3.0401      2.00000
    455       3.0651      2.00000
    456       4.6378      0.00000
    457       4.8011      0.00000
    458       4.8389      0.00000
    459       4.8660      0.00000
    460       4.9262      0.00000
    461       4.9380      0.00000
```

The mean potential at the atoms differs from the perfect cell's so that +0.046 eV is added to each, and the perfect cell's highest filled level, 2.776 eV, is taken away. The shares are from VASP's projections on the atoms.

| Band | Level (eV) | Filling | Atoms spanned | Largest shares |
|---|---|---|---|---|
| 453 | 0.21 | 1.00 | 17.7 | Au80 10%, Au75 9%, O15 8% |
| 454 | 0.31 | 1.00 | 17.4 | Au80 10%, O15 10%, O10 9% |
| 455 | 0.33 | 1.00 | 5.1 | Au77 32%, O12 21%, O17 21% |
| 456 | 1.91 | 0.00 | 37.7 | Pb104 6%, Pb92 6%, Pb90 5% |

VASP's potentials at the atoms were these, in eV.

```
       1 -75.4156       2 -75.2850       3 -75.1766       4 -75.0345       5 -75.3479
       6 -75.1206       7 -75.1472       8 -75.1733       9 -75.0590      10 -75.1383
      11 -75.1672      12 -73.9226      13 -74.8689      14 -75.0211      15 -75.1474
      16 -75.2906      17 -73.9242      18 -75.1938      19 -75.1135      20 -75.1699
      21 -75.2695      22 -75.2012      23 -75.1511      24 -75.3379      25 -75.4104
      26 -75.2529      27 -75.1851      28 -75.0223      29 -75.3499      30 -75.1597
      31 -75.1854      32 -74.9878      33 -75.0556      34 -74.8580      35 -75.1809
      36 -74.6893      37 -74.6651      38 -75.0569      39 -74.8941      40 -75.3015
      41 -74.6654      42 -75.2194      43 -75.1084      44 -75.1542      45 -75.2745
      46 -75.2067      47 -75.1972      48 -75.3391      49 -13.3143      50 -13.1344
      51 -13.2063      52 -12.7334      53 -13.1319      54 -12.7811      55 -13.2856
      56 -13.1796      57 -13.3386      58 -13.1258      59 -12.6848      60 -12.8945
      61 -12.6311      62 -12.9408      63 -13.3256      64 -13.1734      65 -80.0937
      66 -79.8600      67 -79.7277      68 -80.0683      69 -80.0850      70 -79.8694
      71 -79.6839      72 -80.0746      73 -75.0489      74 -74.7580      75 -74.5772
      76 -74.9684      77 -75.4949      78 -75.0402      79 -74.7048      80 -74.5659
      81 -74.9915      82 -99.5540      83 -99.7378      84 -99.3938      85 -98.9526
      86 -99.5844      87 -99.5986      88 -98.9215      89 -99.4195      90 -99.7257
      91 -99.5825      92 -99.5531      93 -99.5518      94 -99.7331      95 -99.3773
      96 -98.9250      97 -99.5545      98 -99.0177      99 -99.5889     100 -98.9196
     101 -99.4295     102 -99.7196     103 -99.6003     104 -99.5546
```

The point-charge model gives +0.027 eV for the images. Beyond 4.39 Å the 83 far atoms' potentials differ from the model's by +0.055 V, with a scatter of 0.077 V. So E_corr = 0.027 − (−1)(0.055) = +0.082 eV.

E_defect − E_perfect = −2380.2563 − (−2392.2462) = 11.990 eV.

With the second sampling of k the same atoms gave this.

```
   1 F= -.23801118E+04 E0= -.23801118E+04  d E =-.447324E-28
```

There the difference is −2380.1118 − (−2392.0623) = 11.951 eV. The error bar is √(0.039² + 0.077² + 0.017²), which is rounded to 0.09 eV.

Against the pure elements, with E_F = 0, E_f = 11.990 + (0.082) + (−55.900) − (−50.383) + (−1)(2.382) = 4.17 ± 0.09 eV. It becomes 4.17 + (−1.63) − (−0.07) = 2.62 eV when Ag-rich and 4.17 + (−1.63) − (0.03) = 2.52 eV when Ag-poor.

##### Its transition levels

Its lowest states cross where E_F = (3.16 − (2.39))/1 = 0.77 eV, from +1 to 0 and E_F = (4.17 − (3.16))/1 = 1.01 eV, from 0 to −1.

#### The O vacancy, on site O22

##### Charge +2

VASP printed this energy after each step of the relaxation, in eV, and then these last iterations.

```
   1 F= -.23892662E+04 E0= -.23892629E+04  d E =-.658681E-02
   1 F= -.23897619E+04 E0= -.23897600E+04  d E =-.238976E+04
   2 F= -.23899291E+04 E0= -.23899289E+04  d E =-.238993E+04
   3 F= -.23900109E+04 E0= -.23900100E+04  d E =-.239001E+04
   4 F= -.23900740E+04 E0= -.23900740E+04  d E =-.239007E+04
   5 F= -.23901236E+04 E0= -.23901236E+04  d E =-.239012E+04
   6 F= -.23901521E+04 E0= -.23901521E+04  d E =-.239015E+04
   7 F= -.23901850E+04 E0= -.23901850E+04  d E =-.239018E+04
   8 F= -.23902056E+04 E0= -.23902056E+04  d E =-.239021E+04
   9 F= -.23902262E+04 E0= -.23902262E+04  d E =-.239023E+04
  10 F= -.23902386E+04 E0= -.23902386E+04  d E =-.239024E+04
  11 F= -.23902406E+04 E0= -.23902406E+04  d E =-.239024E+04
  12 F= -.23902447E+04 E0= -.23902447E+04  d E =-.239024E+04
  13 F= -.23902471E+04 E0= -.23902471E+04  d E =-.239025E+04
  14 F= -.23902452E+04 E0= -.23902452E+04  d E =-.239025E+04
  15 F= -.23902479E+04 E0= -.23902479E+04  d E =-.239025E+04
  16 F= -.23901885E+04 E0= -.23901885E+04  d E =-.239019E+04
  17 F= -.23902487E+04 E0= -.23902487E+04  d E =-.239025E+04
  18 F= -.23902489E+04 E0= -.23902489E+04  d E =-.239025E+04
   1 F= -.23902491E+04 E0= -.23902491E+04  d E =-.284309E-15

       N       E                     dE             d eps       ncg     rms          rms(c)
...
DAV:   3    -0.239025303879E+04    0.17693E-01   -0.41053E-02  1128   0.821E-01    0.595E-01
DAV:   4    -0.239024831425E+04    0.47245E-02   -0.80457E-02  1488   0.113E+00    0.325E-01
DAV:   5    -0.239024968470E+04   -0.13704E-02   -0.30695E-02  1000   0.381E-01    0.295E-01
DAV:   6    -0.239024913951E+04    0.54519E-03   -0.12734E-02  1040   0.225E-01    0.126E-01
DAV:   7    -0.239024915091E+04   -0.11391E-04   -0.29337E-03  1104   0.153E-01    0.951E-02
DAV:   8    -0.239024905996E+04    0.90942E-04   -0.34226E-04   520   0.686E-02
   1 F= -.23902491E+04 E0= -.23902491E+04  d E =-.284309E-15

  free  energy   TOTEN  =     -2390.24905996 eV
  energy  without entropy=    -2390.24905996  energy(sigma->0) =    -2390.24905996
```

At this charge every ion could keep its nominal one. It started from the perfect crystal's positions, slightly shaken. In 20 steps F fell by 0.98 eV, E0 ended at −2390.2491 eV, and the largest force ended at 0.024 eV/Å. Its electrons are even in number, and this run had no unpaired spins. The relaxation and the second sampling of k took 66 min of wall time on 16 CPU cores.

Its atoms are O 1 to 47, K 48 to 63, Ag 64 to 71, Au 72 to 79 and Pb 80 to 103. These are the relaxed atoms nearest to the defect, and any others that moved far.

| Atom | From the defect (Å) | Offset x, y, z (Å) | Moved (Å) |
|---|---|---|---|
| Pb103 | 2.46 | −1.05 2.14 −0.60 | 0.28 |
| Ag68 | 2.52 | −1.53 −1.37 −1.46 | 0.98 |
| Pb81 | 2.55 | 2.12 0.40 −1.35 | 0.17 |
| O20 | 2.62 | −0.12 2.28 1.28 | 0.30 |
| K63 | 2.68 | −1.53 0.14 2.20 | 0.28 |
| O5 | 2.96 | 1.02 2.41 −1.38 | 0.10 |
| K54 | 3.10 | 1.53 0.63 2.63 | 0.34 |
| O24 | 3.21 | −1.74 1.22 −2.40 | 0.08 |
| O47 | 3.36 | −2.98 1.52 0.32 | 0.13 |
| O23 | 3.39 | 3.02 1.48 0.46 | 0.11 |
| Au72 | 3.47 | −0.51 −0.01 −3.44 | 0.15 |
| Pb101 | 3.63 | 1.40 −3.33 0.35 | 0.16 |
| Pb89 | 4.08 | 1.99 3.53 0.42 | 0.15 |
| O3 | 4.11 | −2.57 −3.07 −0.91 | 0.25 |
| K57 | 5.37 | −0.97 −3.84 −3.62 | 0.34 |

These pairs are much closer than any of their kind in the perfect crystal: Au–Ag at 2.61 Å.

VASP's levels round the last filled one were these, in eV.

```
 k-point     1 :       0.2300   -0.2300    0.4580
  band No.  band energies     occupation
    447       2.6837      2.00000
    448       2.7050      2.00000
    449       2.7441      2.00000
    450       2.8173      2.00000
    451       2.9542      2.00000
    452       3.0639      2.00000
    453       3.6087      0.00000
    454       4.2404      0.00000
    455       4.4578      0.00000
    456       4.7199      0.00000
    457       4.9221      0.00000
    458       5.0474      0.00000
```

The mean potential at the atoms differs from the perfect cell's so that +0.029 eV is added to each, and the perfect cell's highest filled level, 2.776 eV, is taken away. The shares are from VASP's projections on the atoms.

| Band | Level (eV) | Filling | Atoms spanned | Largest shares |
|---|---|---|---|---|
| 451 | 0.21 | 1.00 | 17 | Au74 11%, Au78 11%, O33 8% |
| 452 | 0.32 | 1.00 | 22.2 | Au74 11%, Au78 9%, O38 5% |
| 453 | 0.86 | 0.00 | 11 | Pb103 18%, O24 14%, O20 11% |
| 454 | 1.49 | 0.00 | 20.9 | Ag68 11%, Pb103 9%, Pb91 7% |
| 455 | 1.71 | 0.00 | 12.7 | Pb91 22%, O28 7%, O23 7% |

VASP's potentials at the atoms were these, in eV.

```
       1 -76.1466       2 -75.3985       3 -75.7296       4 -74.9004       5 -75.7759
       6 -74.9916       7 -75.0058       8 -74.8319       9 -75.0550      10 -74.7726
      11 -75.0218      12 -74.6574      13 -74.5152      14 -74.7617      15 -74.8241
      16 -75.0629      17 -74.6470      18 -74.9301      19 -74.8950      20 -75.8475
      21 -75.0088      22 -74.8667      23 -75.7407      24 -76.2376      25 -75.2261
      26 -75.6486      27 -74.9041      28 -75.7195      29 -74.9556      30 -75.0362
      31 -74.8271      32 -74.9518      33 -74.7800      34 -75.0838      35 -74.6488
      36 -74.5324      37 -74.7978      38 -74.7998      39 -75.0512      40 -74.6582
      41 -74.9339      42 -74.8512      43 -75.5088      44 -74.9948      45 -75.6480
      46 -74.8686      47 -75.7509      48 -13.4331      49 -13.1788      50 -12.7812
      51 -12.5990      52 -12.6781      53 -12.5866      54 -13.3464      55 -13.1109
      56 -13.2933      57 -13.3407      58 -12.8541      59 -12.5927      60 -12.6995
      61 -12.5844      62 -13.1797      63 -13.4776      64 -80.4277      65 -79.8457
      66 -79.4287      67 -80.0162      68 -80.7395      69 -79.7025      70 -79.4529
      71 -80.0571      72 -75.8251      73 -74.5454      74 -74.3719      75 -74.7116
      76 -75.3045      77 -74.5250      78 -74.3864      79 -74.6936      80 -99.3496
      81-100.2402      82 -99.2510      83 -99.0003      84 -99.3465      85 -98.8776
      86 -99.2746      87 -98.9710      88 -99.1000      89-100.0228      90 -99.2095
      91 -99.9292      92 -99.4214      93-100.0414      94 -99.2095      95 -99.0241
      96 -99.2989      97 -98.8741      98 -99.2447      99 -98.9686     100 -99.1088
     101-100.0549     102 -99.2195     103-100.2196
```

The point-charge model gives +0.109 eV for the images. Beyond 4.39 Å the 86 far atoms' potentials differ from the model's by +0.036 V, with a scatter of 0.161 V. So E_corr = 0.109 − (+2)(0.036) = +0.036 eV.

E_defect − E_perfect = −2390.2491 − (−2392.2462) = 1.997 eV.

With the second sampling of k the same atoms gave this.

```
   1 F= -.23900826E+04 E0= -.23900826E+04  d E =-.287687E-21
```

There the difference is −2390.0826 − (−2392.0623) = 1.980 eV. The error bar is √(0.017² + 0.322² + 0.001²), which is rounded to 0.32 eV.

Against the pure elements, with E_F = 0, E_f = 1.997 + (0.036) + (−5.676) + (+2)(2.382) = 1.12 ± 0.32 eV. It becomes 1.12 + (−0.87) = 0.25 eV when Ag-rich and 1.12 + (−0.87) = 0.25 eV when Ag-poor.

##### Charge +1

VASP printed this energy after each step of the relaxation, in eV, and then these last iterations.

```
   1 F= -.23864542E+04 E0= -.23864542E+04  d E =-.374783E-12  mag=     1.0012
   1 F= -.23868983E+04 E0= -.23868983E+04  d E =-.238690E+04  mag=     1.0000
   2 F= -.23870613E+04 E0= -.23870613E+04  d E =-.238706E+04  mag=     1.0000
   3 F= -.23871189E+04 E0= -.23871189E+04  d E =-.238712E+04  mag=     1.0000
   4 F= -.23871451E+04 E0= -.23871451E+04  d E =-.238715E+04  mag=     1.0000
   5 F= -.23871633E+04 E0= -.23871633E+04  d E =-.238716E+04  mag=     1.0000
   6 F= -.23871730E+04 E0= -.23871730E+04  d E =-.238717E+04  mag=     1.0000
   7 F= -.23871779E+04 E0= -.23871779E+04  d E =-.238718E+04  mag=     1.0000
   8 F= -.23871806E+04 E0= -.23871806E+04  d E =-.238718E+04  mag=     1.0000
   9 F= -.23871821E+04 E0= -.23871821E+04  d E =-.238718E+04  mag=     1.0000
  10 F= -.23871834E+04 E0= -.23871834E+04  d E =-.238718E+04  mag=     1.0000
  11 F= -.23871842E+04 E0= -.23871842E+04  d E =-.238718E+04  mag=     1.0000
   1 F= -.23871848E+04 E0= -.23871848E+04  d E =-.537414E-16  mag=     1.0030

       N       E                     dE             d eps       ncg     rms          rms(c)
...
DAV:   7    -0.238718673593E+04    0.63903E-03   -0.11375E-02  2704   0.283E-01    0.145E-01
DAV:   8    -0.238718626174E+04    0.47419E-03   -0.32010E-03  2384   0.166E-01    0.101E-01
DAV:   9    -0.238718574296E+04    0.51878E-03   -0.12722E-03  1768   0.139E-01    0.646E-02
DAV:  10    -0.238718544880E+04    0.29417E-03   -0.14159E-03  1872   0.140E-01    0.102E-01
DAV:  11    -0.238718493951E+04    0.50928E-03   -0.10591E-03  1680   0.141E-01    0.498E-02
DAV:  12    -0.238718484733E+04    0.92182E-04   -0.11529E-03  1696   0.101E-01
   1 F= -.23871848E+04 E0= -.23871848E+04  d E =-.537414E-16  mag=     1.0030

  free  energy   TOTEN  =     -2387.18484733 eV
  energy  without entropy=    -2387.18484733  energy(sigma->0) =    -2387.18484733
```

It has 1 electron more than the nominal charges would give. It started from the perfect crystal's positions, slightly shaken. In 13 steps F fell by 0.73 eV, E0 ended at −2387.1849 eV, and the largest force ended at 0.022 eV/Å. The cell's moment is 1.00 μB. The relaxation and the second sampling of k took 36 min of wall time on 16 CPU cores.

Its atoms are O 1 to 47, K 48 to 63, Ag 64 to 71, Au 72 to 79 and Pb 80 to 103. These are the relaxed atoms nearest to the defect, and any others that moved far or hold much spin, with the moments that VASP found in their spheres.

| Atom | From the defect (Å) | Offset x, y, z (Å) | Moved (Å) | Moment (μB) |
|---|---|---|---|---|
| Ag68 | 2.00 | −1.28 −1.16 −1.00 | 0.61 | 0.06 |
| Pb103 | 2.12 | −0.99 1.77 −0.62 | 0.16 | 0.09 |
| Pb81 | 2.67 | 2.21 0.42 −1.44 | 0.26 | 0.00 |
| O20 | 2.70 | 0.01 2.37 1.29 | 0.19 | 0.14 |
| K63 | 2.84 | −1.55 0.38 2.35 | 0.06 | 0.00 |
| K54 | 2.94 | 1.53 0.46 2.47 | 0.14 | 0.00 |
| O5 | 3.02 | 1.12 2.39 −1.47 | 0.05 | 0.06 |
| O47 | 3.40 | −3.05 1.46 0.40 | 0.13 | 0.07 |
| O23 | 3.41 | 3.04 1.49 0.40 | 0.09 | 0.00 |
| O24 | 3.47 | −1.88 1.26 −2.63 | 0.21 | 0.24 |
| Au72 | 3.55 | −0.65 −0.06 −3.49 | 0.08 | 0.05 |
| Pb101 | 3.72 | 1.52 −3.39 0.29 | 0.06 | 0.01 |
| O3 | 3.95 | −2.39 −2.98 −1.00 | 0.18 | 0.01 |
| Pb89 | 4.02 | 1.94 3.51 0.34 | 0.12 | 0.00 |

VASP's levels round the last filled one were these, in eV.

```
 spin component 1
 k-point     1 :       0.2300   -0.2300    0.4580
  band No.  band energies     occupation
    448       2.5830      1.00000
    449       2.5936      1.00000
    450       2.6395      1.00000
    451       2.6993      1.00000
    452       2.7582      1.00000
    453       2.8893      1.00000
    454       4.4234      0.00000
    455       4.6877      0.00000
    456       4.8663      0.00000
    457       4.9550      0.00000
    458       5.0099      0.00000
    459       5.0858      0.00000
 spin component 2
 k-point     1 :       0.2300   -0.2300    0.4580
  band No.  band energies     occupation
    447       2.5617      1.00000
    448       2.5897      1.00000
    449       2.5982      1.00000
    450       2.6828      1.00000
    451       2.7589      1.00000
    452       2.8872      1.00000
    453       3.2149      0.00000
    454       4.5173      0.00000
    455       4.7037      0.00000
    456       4.8881      0.00000
    457       4.9618      0.00000
    458       5.0170      0.00000
```

The mean potential at the atoms differs from the perfect cell's so that +0.022 eV is added to each, and the perfect cell's highest filled level, 2.776 eV, is taken away. The shares are from VASP's projections on the atoms.

| Spin | Band | Level (eV) | Filling | Atoms spanned | Largest shares |
|---|---|---|---|---|---|
| up | 453 | 0.13 | 1.00 | 26.6 | Au74 9%, Au78 8%, Au77 6% |
| up | 454 | 1.67 | 0.00 | 15.9 | Ag68 17%, Pb103 12%, O3 7% |
| up | 455 | 1.93 | 0.00 | 17.7 | Pb91 17%, O28 6%, O23 6% |
| down | 452 | 0.13 | 1.00 | 26.3 | Au74 9%, Au78 8%, Au77 6% |
| down | 453 | 0.46 | 0.00 | 9 | O24 22%, Pb103 15%, O20 12% |
| down | 454 | 1.76 | 0.00 | 19.6 | Ag68 13%, Pb103 11%, O3 6% |
| down | 455 | 1.95 | 0.00 | 19 | Pb91 17%, O28 6%, O3 6% |

VASP's potentials at the atoms were these, in eV.

```
       1 -75.8203       2 -75.1922       3 -75.1436       4 -74.9131       5 -75.2127
       6 -74.9982       7 -75.0612       8 -75.0366       9 -74.9948      10 -74.9999
      11 -75.0401      12 -74.8849      13 -74.7594      14 -74.8859      15 -75.0386
      16 -75.1820      17 -74.8731      18 -75.0433      19 -74.9814      20 -75.2731
      21 -75.1370      22 -75.0199      23 -75.4345      24 -75.4991      25 -75.1787
      26 -75.1215      27 -74.8924      28 -75.3898      29 -74.9890      30 -75.0600
      31 -75.0390      32 -74.9335      33 -75.0006      34 -75.0418      35 -74.8806
      36 -74.7633      37 -74.9278      38 -75.0292      39 -75.1486      40 -74.8777
      41 -75.0489      42 -74.9300      43 -75.1555      44 -75.1250      45 -75.3000
      46 -75.0052      47 -75.1534      48 -13.2131      49 -12.9299      50 -12.9674
      51 -12.7631      52 -12.9151      53 -12.8177      54 -13.4262      55 -13.1119
      56 -13.1227      57 -13.0848      58 -13.0142      59 -12.7642      60 -12.9444
      61 -12.8119      62 -13.1194      63 -13.3166      64 -80.1747      65 -79.7945
      66 -79.6411      67 -79.9382      68 -80.4217      69 -79.7014      70 -79.6411
      71 -80.0152      72 -75.3623      73 -74.6680      74 -74.5971      75 -74.8249
      76 -75.1020      77 -74.6426      78 -74.6057      79 -74.8165      80 -99.3777
      81 -99.9059      82 -99.2459      83 -99.2447      84 -99.3532      85 -99.1182
      86 -99.4000      87 -99.2153      88 -99.2357      89 -99.6930      90 -99.3729
      91 -99.5919      92 -99.4168      93 -99.6999      94 -99.2299      95 -99.2553
      96 -99.3538      97 -99.1155      98 -99.3788      99 -99.2181     100 -99.2623
     101 -99.6549     102 -99.4049     103 -99.5842
```

The point-charge model gives +0.027 eV for the images. Beyond 4.39 Å the 85 far atoms' potentials differ from the model's by +0.031 V, with a scatter of 0.081 V. So E_corr = 0.027 − (+1)(0.031) = −0.004 eV.

E_defect − E_perfect = −2387.1849 − (−2392.2462) = 5.061 eV.

With the second sampling of k the same atoms gave this.

```
   1 F= -.23869953E+04 E0= -.23869953E+04  d E =-.736861E-13  mag=     1.0001
```

There the difference is −2386.9954 − (−2392.0623) = 5.067 eV. The error bar is √(0.006² + 0.081² + 0.001²), which is rounded to 0.08 eV.

Against the pure elements, with E_F = 0, E_f = 5.061 + (−0.004) + (−5.676) + (+1)(2.382) = 1.76 ± 0.08 eV. It becomes 1.76 + (−0.87) = 0.89 eV when Ag-rich and 1.76 + (−0.87) = 0.89 eV when Ag-poor.

##### Charge 0

VASP printed this energy after each step of the relaxation, in eV, and then these last iterations.

```
   1 F= -.23840823E+04 E0= -.23840823E+04  d E =-.146523E-21
   1 F= -.23841502E+04 E0= -.23841502E+04  d E =-.238415E+04
   2 F= -.23841695E+04 E0= -.23841695E+04  d E =-.238417E+04
   3 F= -.23841764E+04 E0= -.23841764E+04  d E =-.238418E+04
   4 F= -.23841810E+04 E0= -.23841810E+04  d E =-.238418E+04
   5 F= -.23841846E+04 E0= -.23841846E+04  d E =-.238418E+04
   6 F= -.23841841E+04 E0= -.23841841E+04  d E =-.238418E+04
   7 F= -.23841871E+04 E0= -.23841871E+04  d E =-.238419E+04
   8 F= -.23841818E+04 E0= -.23841818E+04  d E =-.238418E+04
   9 F= -.23841883E+04 E0= -.23841883E+04  d E =-.238419E+04
  10 F= -.23841744E+04 E0= -.23841744E+04  d E =-.238417E+04
  11 F= -.23841882E+04 E0= -.23841882E+04  d E =-.238419E+04
  12 F= -.23841857E+04 E0= -.23841857E+04  d E =-.238419E+04
   1 F= -.23841887E+04 E0= -.23841887E+04  d E =-.745405E-22

       N       E                     dE             d eps       ncg     rms          rms(c)
...
DAV:   7    -0.238418937365E+04   -0.22545E-03   -0.17410E-02  1248   0.366E-01    0.262E-01
DAV:   8    -0.238418890697E+04    0.46668E-03   -0.35039E-03  1368   0.197E-01    0.163E-01
DAV:   9    -0.238418889251E+04    0.14459E-04   -0.98865E-03   968   0.236E-01    0.144E-01
DAV:  10    -0.238418894168E+04   -0.49174E-04   -0.30873E-03  1024   0.116E-01    0.134E-01
DAV:  11    -0.238418871697E+04    0.22471E-03   -0.87134E-04   736   0.598E-02    0.672E-02
DAV:  12    -0.238418865476E+04    0.62208E-04   -0.35800E-04   512   0.463E-02
   1 F= -.23841887E+04 E0= -.23841887E+04  d E =-.745405E-22

  free  energy   TOTEN  =     -2384.18865476 eV
  energy  without entropy=    -2384.18865476  energy(sigma->0) =    -2384.18865476
```

It has 2 electrons more than the nominal charges would give. It started from PET-MAD's structure, slightly shaken. In 14 steps F fell by 0.11 eV, E0 ended at −2384.1887 eV, and the largest force ended at 0.023 eV/Å. Its electrons are even in number, and this run had no unpaired spins. The relaxation and the second sampling of k took 35 min of wall time on 16 CPU cores.

Its atoms are O 1 to 47, K 48 to 63, Ag 64 to 71, Au 72 to 79 and Pb 80 to 103. These are the relaxed atoms nearest to the defect, and any others that moved far.

| Atom | From the defect (Å) | Offset x, y, z (Å) | Moved (Å) |
|---|---|---|---|
| Ag68 | 1.81 | −1.14 −1.19 −0.74 | 0.42 |
| Pb103 | 1.92 | −0.91 1.58 −0.60 | 0.33 |
| Pb81 | 2.74 | 2.25 0.43 −1.50 | 0.32 |
| O20 | 2.78 | 0.11 2.42 1.36 | 0.19 |
| K54 | 2.78 | 1.51 0.30 2.32 | 0.16 |
| K63 | 2.93 | −1.55 0.55 2.42 | 0.20 |
| O5 | 3.05 | 1.16 2.38 −1.51 | 0.11 |
| O47 | 3.39 | −3.05 1.43 0.42 | 0.12 |
| O23 | 3.41 | 3.06 1.47 0.37 | 0.06 |
| O24 | 3.58 | −2.03 1.26 −2.67 | 0.32 |
| Au72 | 3.59 | −0.76 −0.06 −3.51 | 0.15 |
| Pb101 | 3.80 | 1.60 −3.44 0.26 | 0.12 |
| O3 | 3.86 | −2.22 −2.98 −1.03 | 0.26 |
| Pb89 | 3.97 | 1.90 3.47 0.33 | 0.15 |
| K48 | 5.64 | 2.64 3.77 −3.25 | 0.38 |

These pairs are much closer than any of their kind in the perfect crystal: Ag–Pb at 2.78 Å.

VASP's levels round the last filled one were these, in eV.

```
 k-point     1 :       0.2300   -0.2300    0.4580
  band No.  band energies     occupation
    448       2.5062      2.00000
    449       2.5763      2.00000
    450       2.6233      2.00000
    451       2.7127      2.00000
    452       2.7662      2.00000
    453       2.8661      2.00000
    454       4.7114      0.00000
    455       4.8274      0.00000
    456       4.8682      0.00000
    457       4.9218      0.00000
    458       5.0020      0.00000
    459       5.0295      0.00000
```

The mean potential at the atoms differs from the perfect cell's so that +0.012 eV is added to each, and the perfect cell's highest filled level, 2.776 eV, is taken away. The shares are from VASP's projections on the atoms.

| Band | Level (eV) | Filling | Atoms spanned | Largest shares |
|---|---|---|---|---|
| 453 | 0.10 | 1.00 | 13.7 | O24 17%, Au72 11%, O20 9% |
| 454 | 1.95 | 0.00 | 23.4 | Ag68 12%, Pb103 10%, O3 6% |

E_defect − E_perfect = −2384.1887 − (−2392.2462) = 8.058 eV.

With the second sampling of k the same atoms gave this.

```
   1 F= -.23839882E+04 E0= -.23839882E+04  d E =-.459548E-21
```

There the difference is −2383.9882 − (−2392.0623) = 8.074 eV. The error bar is √(0.017² + 0.000²), which is rounded to 0.02 eV.

Against the pure elements, with E_F = 0, E_f = 8.058 + (−5.676) = 2.38 ± 0.02 eV. It becomes 2.38 + (−0.87) = 1.51 eV when Ag-rich and 2.38 + (−0.87) = 1.51 eV when Ag-poor.

##### Its transition levels

Its lowest states cross where E_F = (2.38 − (1.12))/2 = 0.63 eV, from +2 to 0.

#### The O interstitial, from void 3

##### Charge 0, started with one Pb oxidised by two

VASP printed this energy after each step of the relaxation, in eV, and then these last iterations.

```
   1 F= -.23926607E+04 E0= -.23926607E+04  d E =-.492985E-11
   1 F= -.23952555E+04 E0= -.23952555E+04  d E =-.239526E+04
   2 F= -.23959454E+04 E0= -.23959454E+04  d E =-.239595E+04
   3 F= -.23960704E+04 E0= -.23960704E+04  d E =-.239607E+04
   4 F= -.23961383E+04 E0= -.23961383E+04  d E =-.239614E+04
   5 F= -.23961671E+04 E0= -.23961671E+04  d E =-.239617E+04
   6 F= -.23961805E+04 E0= -.23961805E+04  d E =-.239618E+04
   7 F= -.23961901E+04 E0= -.23961901E+04  d E =-.239619E+04
   8 F= -.23961956E+04 E0= -.23961956E+04  d E =-.239620E+04
   9 F= -.23961991E+04 E0= -.23961991E+04  d E =-.239620E+04
  10 F= -.23962018E+04 E0= -.23962018E+04  d E =-.239620E+04
  11 F= -.23962039E+04 E0= -.23962039E+04  d E =-.239620E+04
  12 F= -.23962061E+04 E0= -.23962061E+04  d E =-.239621E+04
  13 F= -.23962080E+04 E0= -.23962080E+04  d E =-.239621E+04
  14 F= -.23962107E+04 E0= -.23962107E+04  d E =-.239621E+04
  15 F= -.23962171E+04 E0= -.23962171E+04  d E =-.239622E+04
  16 F= -.23962527E+04 E0= -.23962527E+04  d E =-.239625E+04
  17 F= -.23963095E+04 E0= -.23963095E+04  d E =-.239631E+04
  18 F= -.23963869E+04 E0= -.23963869E+04  d E =-.239639E+04
  19 F= -.23966991E+04 E0= -.23966991E+04  d E =-.239670E+04
  20 F= -.23969738E+04 E0= -.23969738E+04  d E =-.239697E+04
  21 F= -.23972517E+04 E0= -.23972517E+04  d E =-.239725E+04
  22 F= -.23973699E+04 E0= -.23973699E+04  d E =-.239737E+04
  23 F= -.23974454E+04 E0= -.23974454E+04  d E =-.239745E+04
  24 F= -.23974925E+04 E0= -.23974925E+04  d E =-.239749E+04
  25 F= -.23975173E+04 E0= -.23975173E+04  d E =-.239752E+04
  26 F= -.23975350E+04 E0= -.23975350E+04  d E =-.239754E+04
  27 F= -.23975443E+04 E0= -.23975443E+04  d E =-.239754E+04
  28 F= -.23975517E+04 E0= -.23975517E+04  d E =-.239755E+04
  29 F= -.23975579E+04 E0= -.23975579E+04  d E =-.239756E+04
  30 F= -.23975650E+04 E0= -.23975650E+04  d E =-.239756E+04
  31 F= -.23975733E+04 E0= -.23975733E+04  d E =-.239757E+04
  32 F= -.23975954E+04 E0= -.23975954E+04  d E =-.239760E+04
  33 F= -.23976079E+04 E0= -.23976079E+04  d E =-.239761E+04
  34 F= -.23976171E+04 E0= -.23976171E+04  d E =-.239762E+04
  35 F= -.23976211E+04 E0= -.23976211E+04  d E =-.239762E+04
  36 F= -.23976235E+04 E0= -.23976235E+04  d E =-.239762E+04
  37 F= -.23976261E+04 E0= -.23976261E+04  d E =-.239763E+04
   1 F= -.23976272E+04 E0= -.23976272E+04  d E =-.108738E-13

       N       E                     dE             d eps       ncg     rms          rms(c)
...
DAV:   5    -0.239763206880E+04   -0.10373E-01   -0.14788E-01  1096   0.744E-01    0.624E-01
DAV:   6    -0.239762697733E+04    0.50915E-02   -0.36624E-02  1168   0.459E-01    0.235E-01
DAV:   7    -0.239762727556E+04   -0.29823E-03   -0.15821E-02  1520   0.330E-01    0.161E-01
DAV:   8    -0.239762718837E+04    0.87196E-04   -0.22821E-03  1000   0.128E-01    0.120E-01
DAV:   9    -0.239762715712E+04    0.31244E-04   -0.40465E-03  1024   0.146E-01    0.879E-02
DAV:  10    -0.239762720325E+04   -0.46130E-04   -0.14931E-03   840   0.814E-02
   1 F= -.23976272E+04 E0= -.23976272E+04  d E =-.108738E-13

  free  energy   TOTEN  =     -2397.62720325 eV
  energy  without entropy=    -2397.62720325  energy(sigma->0) =    -2397.62720325
```

It has 2 holes more than the nominal charges would give. It started from the atoms of charge −1, with that cation's neighbours drawn in. In 39 steps F fell by 4.97 eV, E0 ended at −2397.6272 eV, and the largest force ended at 0.044 eV/Å. Its electrons are even in number, and this run had no unpaired spins. The relaxation and the second sampling of k took 49 min of wall time on 16 CPU cores.

Its atoms are O 1 to 49, K 50 to 65, Ag 66 to 73, Au 74 to 81 and Pb 82 to 105. These are the relaxed atoms nearest to the defect, and any others that moved far.

| Atom | From the defect (Å) | Offset x, y, z (Å) | Moved (Å) |
|---|---|---|---|
| O49 (the defect's) | 0.00 | 0.00 0.00 0.00 |  |
| Pb103 | 2.01 | −0.25 −1.89 −0.63 | 0.19 |
| Pb83 | 2.49 | 0.14 1.66 −1.85 | 0.41 |
| K56 | 2.64 | −0.23 2.07 1.62 | 0.04 |
| O22 | 2.68 | −1.91 1.73 −0.77 | 0.21 |
| O27 | 2.93 | 1.67 −1.49 −1.89 | 0.16 |
| O43 | 2.95 | 1.31 −0.01 2.64 | 0.15 |
| Ag73 | 3.15 | 2.44 −1.30 1.52 | 0.13 |
| Ag66 | 3.16 | 2.90 0.09 −1.25 | 0.15 |
| Ag70 | 3.30 | −3.03 0.09 −1.29 | 0.11 |
| O44 | 3.36 | −2.13 −2.57 0.42 | 0.26 |
| O24 | 3.36 | 1.28 3.09 −0.35 | 0.06 |
| Pb104 | 3.70 | −0.69 −0.99 3.50 | 0.12 |
| K57 | 3.87 | 2.75 2.17 1.64 | 0.17 |
| K50 | 6.41 | 0.87 4.73 −4.24 | 0.34 |

VASP's levels round the last filled one were these, in eV.

```
 k-point     1 :       0.2300   -0.2300    0.4580
  band No.  band energies     occupation
    454       2.5589      2.00000
    455       2.5850      2.00000
    456       2.6357      2.00000
    457       2.6728      2.00000
    458       2.7130      2.00000
    459       2.8091      2.00000
    460       4.2562      0.00000
    461       4.8774      0.00000
    462       4.9392      0.00000
    463       5.0128      0.00000
    464       5.0656      0.00000
    465       5.0772      0.00000
```

The mean potential at the atoms differs from the perfect cell's so that −0.004 eV is added to each, and the perfect cell's highest filled level, 2.776 eV, is taken away. The shares are from VASP's projections on the atoms.

| Band | Level (eV) | Filling | Atoms spanned | Largest shares |
|---|---|---|---|---|
| 459 | 0.03 | 1.00 | 36.1 | Au80 6%, Au76 6%, Au75 5% |
| 460 | 1.48 | 0.00 | 11.6 | Pb103 19%, O49 16%, O48 8% |

E_defect − E_perfect = −2397.6272 − (−2392.2462) = −5.381 eV.

With the second sampling of k the same atoms gave this.

```
   1 F= -.23974523E+04 E0= -.23974523E+04  d E =-.124495E-22
```

There the difference is −2397.4523 − (−2392.0623) = −5.390 eV. The error bar is √(0.009² + 0.001²), which is rounded to 0.01 eV.

Against the pure elements, with E_F = 0, E_f = −5.381 − (−5.676) = 0.30 ± 0.01 eV. It becomes 0.30 − (−0.87) = 1.16 eV when Ag-rich and 0.30 − (−0.87) = 1.16 eV when Ag-poor.

Another start ended at nearly the same energy, in 46 min of wall time on 16 CPU cores.

```
1 F= -.23976115E+04 E0= -.23976115E+04  d E =-.155615E-14  mag=    -0.0000
```

##### Charge −1

VASP printed this energy after each step of the relaxation, in eV, and then these last iterations.

```
   1 F= -.23928316E+04 E0= -.23928288E+04  d E =-.556466E-02  mag=     0.9589
   1 F= -.23934198E+04 E0= -.23934198E+04  d E =-.239342E+04  mag=     1.0055
   2 F= -.23936994E+04 E0= -.23936994E+04  d E =-.239370E+04  mag=     0.9993
   3 F= -.23938155E+04 E0= -.23938155E+04  d E =-.239382E+04  mag=     1.0006
   4 F= -.23938615E+04 E0= -.23938615E+04  d E =-.239386E+04  mag=     1.0012
   5 F= -.23938914E+04 E0= -.23938914E+04  d E =-.239389E+04  mag=     0.9990
   6 F= -.23939084E+04 E0= -.23939084E+04  d E =-.239391E+04  mag=     0.9999
   7 F= -.23939180E+04 E0= -.23939180E+04  d E =-.239392E+04  mag=     1.0002
   8 F= -.23939229E+04 E0= -.23939229E+04  d E =-.239392E+04  mag=     1.0002
   9 F= -.23939250E+04 E0= -.23939250E+04  d E =-.239393E+04  mag=     1.0000
  10 F= -.23939259E+04 E0= -.23939259E+04  d E =-.239393E+04  mag=     0.9996
  11 F= -.23939263E+04 E0= -.23939263E+04  d E =-.239393E+04  mag=     1.0000
   1 F= -.23939269E+04 E0= -.23939269E+04  d E =-.329887E-21  mag=     1.0000

       N       E                     dE             d eps       ncg     rms          rms(c)
...
DAV:  10    -0.239392772955E+04    0.67901E-03   -0.28751E-03  2080   0.137E-01    0.116E-01
DAV:  11    -0.239392731430E+04    0.41525E-03   -0.15725E-03  1680   0.101E-01    0.563E-02
DAV:  12    -0.239392705129E+04    0.26301E-03   -0.22014E-03  2144   0.179E-01    0.844E-02
DAV:  13    -0.239392673637E+04    0.31492E-03   -0.11003E-03  1592   0.181E-01    0.469E-02
DAV:  14    -0.239392690604E+04   -0.16966E-03   -0.25552E-03  1952   0.882E-02    0.584E-02
DAV:  15    -0.239392691616E+04   -0.10127E-04   -0.14644E-04  1040   0.292E-02
   1 F= -.23939269E+04 E0= -.23939269E+04  d E =-.329887E-21  mag=     1.0000

  free  energy   TOTEN  =     -2393.92691616 eV
  energy  without entropy=    -2393.92691616  energy(sigma->0) =    -2393.92691616
```

It has 1 hole more than the nominal charges would give. It started from PET-MAD's structure, with the bonds round one or two ions bent to hold the extra charge, slightly shaken. In 13 steps F fell by 1.10 eV, E0 ended at −2393.9269 eV, and the largest force ended at 0.037 eV/Å. The cell's moment is 1.00 μB. The relaxation and the second sampling of k took 127 min of wall time on 16 CPU cores.

Its atoms are O 1 to 49, K 50 to 65, Ag 66 to 73, Au 74 to 81 and Pb 82 to 105. These are the relaxed atoms nearest to the defect, and any others that moved far or hold much spin, with the moments that VASP found in their spheres.

| Atom | From the defect (Å) | Offset x, y, z (Å) | Moved (Å) | Moment (μB) |
|---|---|---|---|---|
| O49 (the defect's) | 0.00 | 0.00 0.00 0.00 |  | 0.38 |
| Pb103 | 2.28 | −0.90 −2.06 −0.33 | 0.20 | 0.12 |
| Pb83 | 2.31 | −0.52 1.38 −1.77 | 0.21 | 0.00 |
| Ag66 | 2.47 | 2.18 −0.31 −1.13 | 0.06 | 0.03 |
| K56 | 2.67 | −1.06 1.72 1.75 | 0.05 | 0.00 |
| O27 | 2.81 | 0.97 −1.95 −1.77 | 0.13 | 0.02 |
| K57 | 2.85 | 1.85 1.42 1.64 | 0.24 | 0.00 |
| O24 | 2.85 | 0.52 2.80 −0.19 | 0.16 | 0.01 |
| O22 | 2.94 | −2.59 1.27 −0.59 | 0.08 | 0.00 |
| O43 | 2.98 | 0.42 −0.59 2.89 | 0.17 | 0.00 |
| Ag73 | 3.06 | 1.61 −1.87 1.80 | 0.06 | 0.00 |
| O46 | 3.72 | 3.45 1.28 −0.55 | 0.06 | 0.01 |
| Ag70 | 3.95 | −3.76 −0.30 −1.16 | 0.06 | 0.00 |
| Pb93 | 4.21 | 2.51 3.20 −1.09 | 0.08 | 0.00 |

VASP's levels round the last filled one were these, in eV.

```
 spin component 1
 k-point     1 :       0.2300   -0.2300    0.4580
  band No.  band energies     occupation
    455       2.6328      1.00000
    456       2.6631      1.00000
    457       2.7453      1.00000
    458       2.9148      1.00000
    459       3.0365      1.00000
    460       3.1412      1.00000
    461       4.6893      0.00000
    462       4.8465      0.00000
    463       4.8524      0.00000
    464       4.9582      0.00000
    465       5.0549      0.00000
    466       5.0993      0.00000
 spin component 2
 k-point     1 :       0.2300   -0.2300    0.4580
  band No.  band energies     occupation
    454       2.5866      1.00000
    455       2.6802      1.00000
    456       2.6970      1.00000
    457       2.7951      1.00000
    458       2.9836      1.00000
    459       3.1588      1.00000
    460       3.9255      0.00000
    461       4.6895      0.00000
    462       4.8466      0.00000
    463       4.8533      0.00000
    464       4.9642      0.00000
    465       5.0563      0.00000
```

The mean potential at the atoms differs from the perfect cell's so that −0.023 eV is added to each, and the perfect cell's highest filled level, 2.776 eV, is taken away. The shares are from VASP's projections on the atoms.

| Spin | Band | Level (eV) | Filling | Atoms spanned | Largest shares |
|---|---|---|---|---|---|
| up | 458 | 0.12 | 1.00 | 14.4 | O1 16%, Au78 11%, O49 10% |
| up | 459 | 0.24 | 1.00 | 9.2 | Ag66 27%, O49 12%, O27 8% |
| up | 460 | 0.34 | 1.00 | 12.7 | O49 15%, Pb103 15%, O44 9% |
| up | 461 | 1.89 | 0.00 | 21.4 | Pb99 12%, Pb87 11%, O37 4% |
| down | 458 | 0.19 | 1.00 | 12.1 | O1 16%, O49 15%, Pb83 11% |
| down | 459 | 0.36 | 1.00 | 6 | Ag66 32%, O49 22%, O27 9% |
| down | 460 | 1.13 | 0.00 | 6.1 | O49 33%, Pb103 18%, O48 8% |
| down | 461 | 1.89 | 0.00 | 21.4 | Pb99 12%, Pb87 11%, O37 4% |

VASP's potentials at the atoms were these, in eV.

```
       1 -74.7020       2 -75.1378       3 -74.5683       4 -74.9953       5 -74.4156
       6 -75.0939       7 -75.2299       8 -75.4406       9 -74.9475      10 -75.4098
      11 -75.0633      12 -75.2788      13 -75.1771      14 -75.0766      15 -75.4384
      16 -75.1308      17 -75.2772      18 -75.0496      19 -74.9557      20 -74.5069
      21 -75.1538      22 -74.7261      23 -75.0804      24 -74.5942      25 -74.7654
      26 -75.1345      27 -74.5640      28 -74.9956      29 -74.7647      30 -75.1132
      31 -75.2340      32 -75.4431      33 -74.9490      34 -75.4073      35 -75.0577
      36 -75.2877      37 -75.1731      38 -74.9789      39 -75.4408      40 -75.0985
      41 -75.2760      42 -74.9902      43 -74.9188      44 -74.6699      45 -75.1949
      46 -74.6068      47 -75.0706      48 -74.7767      49 -74.1568      50 -12.9142
      51 -12.7009      52 -13.3053      53 -13.1074      54 -13.1982      55 -13.1174
      56 -12.5942      57 -12.7159      58 -12.9021      59 -12.7272      60 -13.2926
      61 -13.1173      62 -13.2264      63 -13.1041      64 -12.9489      65 -12.8384
      66 -79.1864      67 -79.7971      68 -79.9493      69 -79.6483      70 -79.5932
      71 -79.7897      72 -79.9306      73 -79.6427      74 -74.6426      75 -74.9650
      76 -75.0463      77 -74.8354      78 -74.6884      79 -74.9712      80 -75.0409
      81 -74.8396      82 -99.4710      83 -98.7787      84 -99.3445      85 -99.6997
      86 -99.4967      87 -99.5735      88 -99.4349      89 -99.6635      90 -99.2858
      91 -98.9098      92 -99.4344      93 -98.9215      94 -99.4447      95 -99.1616
      96 -99.3463      97 -99.6958      98 -99.5183      99 -99.5779     100 -99.4915
     101 -99.6692     102 -99.3155     103 -99.1247     104 -99.4047     105 -98.8642
```

The point-charge model gives +0.027 eV for the images. Beyond 4.39 Å the 85 far atoms' potentials differ from the model's by −0.034 V, with a scatter of 0.078 V. So E_corr = 0.027 − (−1)(−0.034) = −0.006 eV.

E_defect − E_perfect = −2393.9269 − (−2392.2462) = −1.681 eV.

With the second sampling of k the same atoms gave this.

```
   1 F= -.23937546E+04 E0= -.23937546E+04  d E =-.122798E-20  mag=     0.9999
```

There the difference is −2393.7546 − (−2392.0623) = −1.692 eV. The error bar is √(0.012² + 0.078² + 0.001²), which is rounded to 0.08 eV.

Against the pure elements, with E_F = 0, E_f = −1.681 + (−0.006) − (−5.676) + (−1)(2.382) = 1.61 ± 0.08 eV. It becomes 1.61 − (−0.87) = 2.48 eV when Ag-rich and 1.61 − (−0.87) = 2.48 eV when Ag-poor.

##### Charge −2

VASP printed this energy after each step of the relaxation, in eV, and then these last iterations.

```
   1 F= -.23882225E+04 E0= -.23882128E+04  d E =-.193827E-01
   1 F= -.23888854E+04 E0= -.23888780E+04  d E =-.238889E+04
   2 F= -.23896291E+04 E0= -.23896291E+04  d E =-.238963E+04
   3 F= -.23896115E+04 E0= -.23896115E+04  d E =-.238961E+04
   4 F= -.23898173E+04 E0= -.23898173E+04  d E =-.238982E+04
   5 F= -.23900620E+04 E0= -.23900620E+04  d E =-.239006E+04
   6 F= -.23901026E+04 E0= -.23901026E+04  d E =-.239010E+04
   7 F= -.23901279E+04 E0= -.23901279E+04  d E =-.239013E+04
   8 F= -.23901754E+04 E0= -.23901754E+04  d E =-.239018E+04
   9 F= -.23901979E+04 E0= -.23901979E+04  d E =-.239020E+04
  10 F= -.23902090E+04 E0= -.23902090E+04  d E =-.239021E+04
  11 F= -.23902181E+04 E0= -.23902181E+04  d E =-.239022E+04
  12 F= -.23902184E+04 E0= -.23902184E+04  d E =-.239022E+04
  13 F= -.23902217E+04 E0= -.23902217E+04  d E =-.239022E+04
  14 F= -.23902220E+04 E0= -.23902220E+04  d E =-.239022E+04
  15 F= -.23902235E+04 E0= -.23902235E+04  d E =-.239022E+04
  16 F= -.23902222E+04 E0= -.23902222E+04  d E =-.239022E+04
  17 F= -.23902239E+04 E0= -.23902239E+04  d E =-.239022E+04
  18 F= -.23901806E+04 E0= -.23901806E+04  d E =-.239018E+04
   1 F= -.23902241E+04 E0= -.23902241E+04  d E =-.156081E-21

       N       E                     dE             d eps       ncg     rms          rms(c)
...
DAV:  13    -0.239023054225E+04    0.43508E-02   -0.69416E-02  1344   0.648E-01    0.640E-01
DAV:  14    -0.239022732598E+04    0.32163E-02   -0.59698E-02  1288   0.504E-01    0.363E-01
DAV:  15    -0.239022398152E+04    0.33445E-02   -0.10819E-02  1392   0.578E-01    0.201E-01
DAV:  16    -0.239022380651E+04    0.17501E-03   -0.10631E-02  1280   0.341E-01    0.174E-01
DAV:  17    -0.239022410021E+04   -0.29370E-03   -0.44028E-03  1152   0.138E-01    0.119E-01
DAV:  18    -0.239022409184E+04    0.83713E-05   -0.17464E-04   520   0.431E-02
   1 F= -.23902241E+04 E0= -.23902241E+04  d E =-.156081E-21

  free  energy   TOTEN  =     -2390.22409184 eV
  energy  without entropy=    -2390.22409184  energy(sigma->0) =    -2390.22409184
```

At this charge every ion could keep its nominal one. It started from PET-MAD's structure, slightly shaken. In 20 steps F fell by 2.00 eV, E0 ended at −2390.2241 eV, and the largest force ended at 0.034 eV/Å. Its electrons are even in number, and this run had no unpaired spins. The relaxation and the second sampling of k took 81 min of wall time on 16 CPU cores.

Its atoms are O 1 to 49, K 50 to 65, Ag 66 to 73, Au 74 to 81 and Pb 82 to 105. These are the relaxed atoms nearest to the defect, and any others that moved far.

| Atom | From the defect (Å) | Offset x, y, z (Å) | Moved (Å) |
|---|---|---|---|
| O49 (the defect's) | 0.00 | 0.00 0.00 0.00 |  |
| Pb83 | 2.18 | −0.51 1.26 −1.71 | 0.25 |
| Pb103 | 2.26 | −0.81 −2.10 −0.05 | 0.37 |
| Ag66 | 2.48 | 2.19 −0.40 −1.09 | 0.04 |
| K56 | 2.64 | −1.08 1.64 1.77 | 0.09 |
| K57 | 2.75 | 1.80 1.30 1.62 | 0.32 |
| O27 | 2.77 | 0.93 −2.06 −1.60 | 0.08 |
| O24 | 2.81 | 0.46 2.76 −0.17 | 0.20 |
| O22 | 2.87 | −2.56 1.17 −0.57 | 0.07 |
| O43 | 3.07 | 0.38 −0.68 2.96 | 0.20 |
| Ag73 | 3.19 | 1.59 −2.00 1.91 | 0.14 |
| O46 | 3.69 | 3.45 1.20 −0.55 | 0.10 |
| Ag70 | 3.97 | −3.80 −0.37 −1.10 | 0.06 |
| Pb93 | 4.15 | 2.49 3.16 −0.99 | 0.13 |

VASP's levels round the last filled one were these, in eV.

```
 k-point     1 :       0.2300   -0.2300    0.4580
  band No.  band energies     occupation
    455       2.8347      2.00000
    456       2.8919      2.00000
    457       3.0563      2.00000
    458       3.2742      2.00000
    459       3.4129      2.00000
    460       3.6541      2.00000
    461       4.4756      0.00000
    462       4.6261      0.00000
    463       4.7014      0.00000
    464       4.8912      0.00000
    465       4.9310      0.00000
    466       4.9973      0.00000
```

The mean potential at the atoms differs from the perfect cell's so that −0.029 eV is added to each, and the perfect cell's highest filled level, 2.776 eV, is taken away. The shares are from VASP's projections on the atoms.

| Band | Level (eV) | Filling | Atoms spanned | Largest shares |
|---|---|---|---|---|
| 457 | 0.25 | 1.00 | 17.8 | O25 11%, O46 9%, Ag70 9% |
| 458 | 0.47 | 1.00 | 10.6 | O49 22%, O1 13%, Pb83 11% |
| 459 | 0.61 | 1.00 | 9.5 | O49 25%, Ag66 12%, Pb103 10% |
| 460 | 0.85 | 1.00 | 6 | O49 31%, Ag66 24%, O27 8% |
| 461 | 1.67 | 0.00 | 18.9 | Pb99 13%, Pb87 12%, O37 4% |
| 462 | 1.82 | 0.00 | 14.4 | Pb87 15%, Pb99 14%, O17 6% |
| 463 | 1.90 | 0.00 | 46 | Pb89 4%, Pb85 4%, Pb84 4% |

VASP's potentials at the atoms were these, in eV.

```
       1 -74.4061       2 -75.1873       3 -74.2338       4 -75.0834       5 -74.0242
       6 -75.1893       7 -75.3442       8 -75.6789       9 -74.9868      10 -75.6484
      11 -75.1129      12 -75.5080      13 -75.4022      14 -75.1462      15 -75.6601
      16 -75.1796      17 -75.5059      18 -75.0761      19 -74.9987      20 -74.1618
      21 -75.2460      22 -74.3991      23 -75.1476      24 -74.1599      25 -74.4398
      26 -75.1679      27 -74.2301      28 -75.0970      29 -74.1437      30 -75.2049
      31 -75.3571      32 -75.6818      33 -74.9968      34 -75.6456      35 -75.0942
      36 -75.5187      37 -75.4089      38 -75.0750      39 -75.6779      40 -75.1458
      41 -75.5037      42 -75.0197      43 -74.9652      44 -74.0408      45 -75.2736
      46 -74.1940      47 -75.1393      48 -74.0288      49 -73.1086      50 -12.7918
      51 -12.5544      52 -13.4856      53 -13.2919      54 -13.3743      55 -13.2878
      56 -12.4071      57 -12.3761      58 -12.8130      59 -12.6006      60 -13.4761
      61 -13.2974      62 -13.4091      63 -13.2780      64 -12.7108      65 -12.6571
      66 -78.8013      67 -79.8584      68 -80.1195      69 -79.4799      70 -79.2336
      71 -79.8520      72 -80.1016      73 -79.6398      74 -74.5234      75 -75.1537
      76 -75.2916      77 -74.9080      78 -74.5889      79 -75.1625      80 -75.2840
      81 -74.9282      82 -99.5602      83 -98.2527      84 -99.4438      85 -99.9555
      86 -99.5981      87 -99.8233      88 -99.5240      89 -99.9114      90 -99.3681
      91 -98.5642      92 -99.5002      93 -98.5236      94 -99.5302      95 -98.6322
      96 -99.4334      97 -99.9474      98 -99.6143      99 -99.8315     100 -99.5692
     101 -99.9232     102 -99.4082     103 -98.5006     104 -99.4986     105 -98.4828
```

The point-charge model gives +0.109 eV for the images. Beyond 4.39 Å the 88 far atoms' potentials differ from the model's by −0.040 V, with a scatter of 0.153 V. So E_corr = 0.109 − (−2)(−0.040) = +0.029 eV.

E_defect − E_perfect = −2390.2241 − (−2392.2462) = 2.022 eV.

With the second sampling of k the same atoms gave this.

```
   1 F= -.23900480E+04 E0= -.23900480E+04  d E =-.990356E-18
```

There the difference is −2390.0480 − (−2392.0623) = 2.014 eV. The error bar is √(0.008² + 0.306² + 0.006²), which is rounded to 0.31 eV.

Against the pure elements, with E_F = 0, E_f = 2.022 + (0.029) − (−5.676) + (−2)(2.382) = 2.96 ± 0.31 eV. It becomes 2.96 − (−0.87) = 3.83 eV when Ag-rich and 2.96 − (−0.87) = 3.83 eV when Ag-poor.

##### Its transition levels

Its lowest states cross where E_F = (1.61 − (0.30))/1 = 1.31 eV, from 0 to −1 and E_F = (2.96 − (1.61))/1 = 1.36 eV, from −1 to −2.

### Self-trapping

A carrier can trap itself in the perfect crystal, if the ions' relaxation pays for its confinement. To test that, it's added to the perfect supercell and started on one ion of the kind that makes up its band's edge, which needn't be the best site.

#### An added hole

VASP printed this energy after each step of the relaxation, in eV, and then these last iterations.

```
   1 F= -.23945065E+04 E0= -.23945023E+04  d E =-.840041E-02  mag=     0.9546
   1 F= -.23948736E+04 E0= -.23948700E+04  d E =-.239487E+04  mag=     0.9982
   2 F= -.23950199E+04 E0= -.23950163E+04  d E =-.239502E+04  mag=     0.9977
   3 F= -.23950307E+04 E0= -.23950271E+04  d E =-.239503E+04  mag=     0.9962
   4 F= -.23950327E+04 E0= -.23950292E+04  d E =-.239503E+04  mag=     0.9980
   5 F= -.23950338E+04 E0= -.23950304E+04  d E =-.239503E+04  mag=     0.9977
   6 F= -.23950339E+04 E0= -.23950305E+04  d E =-.239503E+04  mag=     0.9980
   7 F= -.23950342E+04 E0= -.23950308E+04  d E =-.239503E+04  mag=     0.9982
   1 F= -.23950344E+04 E0= -.23950310E+04  d E =-.680808E-02  mag=     0.9967

       N       E                     dE             d eps       ncg     rms          rms(c)
...
DAV:   4    -0.239503750808E+04    0.77495E-02   -0.37754E-02  2376   0.597E-01    0.441E-01
DAV:   5    -0.239503519988E+04    0.23082E-02   -0.24194E-02  2752   0.500E-01    0.292E-01
DAV:   6    -0.239503462401E+04    0.57586E-03   -0.66022E-03  2720   0.198E-01    0.235E-01
DAV:   7    -0.239503461324E+04    0.10777E-04   -0.51569E-03  1944   0.184E-01    0.129E-01
DAV:   8    -0.239503432331E+04    0.28992E-03   -0.27794E-03  1520   0.165E-01    0.143E-01
DAV:   9    -0.239503435752E+04   -0.34208E-04   -0.17436E-03  1680   0.123E-01
   1 F= -.23950344E+04 E0= -.23950310E+04  d E =-.680808E-02  mag=     0.9967

  free  energy   TOTEN  =     -2395.03435752 eV
  energy  without entropy=    -2395.02754944  energy(sigma->0) =    -2395.03095348
```

It started from the perfect crystal's positions, with the bonds round one or two ions bent to hold the extra charge, slightly shaken. In 9 steps F fell by 0.53 eV, E0 ended at −2395.0309 eV, and the largest force ended at 0.021 eV/Å. The cell's moment is 1.00 μB. The relaxation and the second sampling of k took 59 min of wall time on 16 CPU cores.

Its atoms are O 1 to 48, K 49 to 64, Ag 65 to 72, Au 73 to 80 and Pb 81 to 104. None ended more than 0.03 Å from its place in the perfect crystal.

VASP's levels round the last filled one were these, in eV.

```
 spin component 1
 k-point     1 :       0.2300   -0.2300    0.4580
  band No.  band energies     occupation
    451       2.4926      1.00000
    452       2.5487      1.00000
    453       2.5671      1.00000
    454       2.5985      1.00000
    455       2.7036      1.00000
    456       2.7297      0.99881
    457       4.8367      0.00000
    458       4.8817      0.00000
    459       4.9411      0.00000
    460       5.0190      0.00000
    461       5.0242      0.00000
    462       5.0786      0.00000
 spin component 2
 k-point     1 :       0.2300   -0.2300    0.4580
  band No.  band energies     occupation
    450       2.5034      1.00000
    451       2.5263      1.00000
    452       2.5911      1.00000
    453       2.5996      1.00000
    454       2.6340      1.00000
    455       2.7583      0.84516
    456       2.7870      0.15603
    457       4.8458      0.00000
    458       4.8903      0.00000
    459       4.9514      0.00000
    460       5.0256      0.00000
    461       5.0334      0.00000
```

The mean potential at the atoms differs from the perfect cell's so that +0.020 eV is added to each, and the perfect cell's highest filled level, 2.776 eV, is taken away. The shares are from VASP's projections on the atoms.

| Spin | Band | Level (eV) | Filling | Atoms spanned | Largest shares |
|---|---|---|---|---|---|
| up | 456 | −0.03 | 1.00 | 50.6 | Au76 4%, Au80 4%, Au79 3% |
| up | 457 | 2.08 | 0.00 | 49 | Pb86 6%, Pb98 6%, Pb95 3% |
| down | 455 | 0.00 | 0.85 | 55.4 | Au76 4%, Au80 4%, Au73 3% |
| down | 456 | 0.03 | 0.16 | 48.4 | Au74 4%, Ag66 4%, Ag70 4% |

The orbital that holds the hole, or part of it, spans 48.4 atoms and lies near the valence band's edge, so the hole has gone to the band. It didn't trap itself from this one start, though another start might find a trapped state.

#### An added electron

VASP printed this energy after each step of the relaxation, in eV, and then these last iterations.

```
   1 F= -.23868903E+04 E0= -.23868860E+04  d E =-.869562E-02  mag=     0.9256
   1 F= -.23872732E+04 E0= -.23872692E+04  d E =-.238727E+04  mag=     0.9395
   2 F= -.23874312E+04 E0= -.23874277E+04  d E =-.238743E+04  mag=     0.9632
   3 F= -.23874460E+04 E0= -.23874429E+04  d E =-.238745E+04  mag=     0.9854
   4 F= -.23874555E+04 E0= -.23874532E+04  d E =-.238746E+04  mag=     0.9827
   5 F= -.23874652E+04 E0= -.23874637E+04  d E =-.238747E+04  mag=     0.9880
   6 F= -.23874684E+04 E0= -.23874684E+04  d E =-.238747E+04  mag=     1.0103
   7 F= -.23874887E+04 E0= -.23874885E+04  d E =-.238749E+04  mag=     1.0045
   8 F= -.23871347E+04 E0= -.23871347E+04  d E =-.238713E+04  mag=     0.9925
   9 F= -.23875913E+04 E0= -.23875913E+04  d E =-.238759E+04  mag=     1.0072
  10 F= -.23875349E+04 E0= -.23875349E+04  d E =-.238753E+04  mag=     1.0064
  11 F= -.23876774E+04 E0= -.23876774E+04  d E =-.238768E+04  mag=     1.0009
  12 F= -.23876994E+04 E0= -.23876994E+04  d E =-.238770E+04  mag=     0.9981
  13 F= -.23877248E+04 E0= -.23877248E+04  d E =-.238772E+04  mag=     0.9972
  14 F= -.23877403E+04 E0= -.23877403E+04  d E =-.238774E+04  mag=     0.9970
  15 F= -.23877453E+04 E0= -.23877453E+04  d E =-.238775E+04  mag=     0.9994
  16 F= -.23877466E+04 E0= -.23877466E+04  d E =-.238775E+04  mag=     1.0000
   1 F= -.23877474E+04 E0= -.23877474E+04  d E =-.883741E-16  mag=     1.0000

       N       E                     dE             d eps       ncg     rms          rms(c)
...
DAV:   6    -0.238775632501E+04    0.63456E-02   -0.77109E-03  2536   0.456E-01    0.169E-01
DAV:   7    -0.238775185209E+04    0.44729E-02   -0.79664E-03  2664   0.365E-01    0.114E-01
DAV:   8    -0.238774871407E+04    0.31380E-02   -0.56295E-03  2688   0.383E-01    0.119E-01
DAV:   9    -0.238774677786E+04    0.19362E-02   -0.98119E-03  2704   0.508E-01    0.114E-01
DAV:  10    -0.238774750566E+04   -0.72780E-03   -0.11842E-02  2360   0.205E-01    0.179E-01
DAV:  11    -0.238774736212E+04    0.14354E-03   -0.13648E-03  1672   0.757E-02
   1 F= -.23877474E+04 E0= -.23877474E+04  d E =-.883741E-16  mag=     1.0000

  free  energy   TOTEN  =     -2387.74736212 eV
  energy  without entropy=    -2387.74736212  energy(sigma->0) =    -2387.74736212
```

It started from the perfect crystal's positions, with the bonds round one or two ions bent to hold the extra charge, slightly shaken. In 18 steps F fell by 0.86 eV, E0 ended at −2387.7474 eV, and the largest force ended at 0.021 eV/Å. The cell's moment is 1.00 μB. The relaxation and the second sampling of k took 172 min of wall time on 16 CPU cores.

Its atoms are O 1 to 48, K 49 to 64, Ag 65 to 72, Au 73 to 80 and Pb 81 to 104. These are the relaxed atoms nearest to the carrier, which is placed at the centre of the change in the moments, and any others that moved far or hold much spin, with the moments that VASP found in their spheres.

| Atom | From the carrier (Å) | Offset x, y, z (Å) | Moved (Å) | Moment (μB) |
|---|---|---|---|---|
| Pb98 | 0.03 | −0.02 −0.02 −0.02 | 0.01 | 0.20 |
| O34 | 2.36 | 1.04 −2.05 0.52 | 0.18 | 0.12 |
| O32 | 2.36 | 1.02 0.56 2.05 | 0.21 | 0.12 |
| O41 | 2.36 | 2.08 0.52 −0.97 | 0.13 | 0.11 |
| O39 | 2.38 | −1.12 2.01 −0.61 | 0.22 | 0.12 |
| O36 | 2.39 | −2.12 −0.58 0.92 | 0.14 | 0.10 |
| O37 | 2.39 | −1.08 −0.64 −2.03 | 0.18 | 0.11 |
| K62 | 3.27 | 0.54 1.53 −2.84 | 0.04 | 0.00 |
| K60 | 3.27 | −0.58 −1.63 2.78 | 0.08 | 0.00 |
| Pb96 | 3.45 | 2.95 1.57 0.84 | 0.02 | 0.00 |
| Pb84 | 3.47 | −2.98 1.54 0.87 | 0.05 | 0.00 |
| Au78 | 3.47 | −0.23 1.82 2.94 | 0.11 | 0.01 |
| Au75 | 3.47 | 0.14 3.47 −0.06 | 0.13 | 0.01 |
| Pb100 | 3.48 | −2.95 −1.62 −0.90 | 0.02 | 0.00 |

VASP's levels round the last filled one were these, in eV.

```
 spin component 1
 k-point     1 :       0.2300   -0.2300    0.4580
  band No.  band energies     occupation
    452       2.6154      1.00000
    453       2.6287      1.00000
    454       2.7184      1.00000
    455       2.9120      1.00000
    456       2.9967      1.00000
    457       4.0060      1.00000
    458       4.7044      0.00000
    459       4.8674      0.00000
    460       4.9065      0.00000
    461       4.9115      0.00000
    462       4.9914      0.00000
    463       5.0508      0.00000
 spin component 2
 k-point     1 :       0.2300   -0.2300    0.4580
  band No.  band energies     occupation
    451       2.6204      1.00000
    452       2.6458      1.00000
    453       2.6717      1.00000
    454       2.7550      1.00000
    455       2.9736      1.00000
    456       3.0475      1.00000
    457       4.5254      0.00000
    458       4.7059      0.00000
    459       4.8685      0.00000
    460       4.9068      0.00000
    461       4.9167      0.00000
    462       4.9927      0.00000
```

The mean potential at the atoms differs from the perfect cell's so that −0.014 eV is added to each, and the perfect cell's highest filled level, 2.776 eV, is taken away. The shares are from VASP's projections on the atoms.

| Spin | Band | Level (eV) | Filling | Atoms spanned | Largest shares |
|---|---|---|---|---|---|
| up | 455 | 0.12 | 1.00 | 16.9 | Au75 11%, O39 9%, Au79 9% |
| up | 456 | 0.21 | 1.00 | 20.5 | Au79 10%, Au75 9%, O34 7% |
| up | 457 | 1.22 | 1.00 | 7.7 | Pb98 26%, O39 11%, O34 11% |
| up | 458 | 1.91 | 0.00 | 35.3 | Pb104 6%, Pb92 6%, Pb102 5% |
| down | 455 | 0.18 | 1.00 | 16.8 | Au75 11%, O39 11%, Au79 8% |
| down | 456 | 0.26 | 1.00 | 19.2 | Au79 10%, O34 9%, Au75 8% |
| down | 457 | 1.73 | 0.00 | 8.1 | Pb98 26%, O39 10%, O34 10% |
| down | 458 | 1.92 | 0.00 | 35.1 | Pb92 6%, Pb104 6%, Pb102 5% |

VASP's potentials at the atoms were these, in eV.

```
       1 -75.3358       2 -75.1997       3 -75.1125       4 -74.9396       5 -75.2622
       6 -75.0659       7 -75.1350       8 -74.8905       9 -74.9954      10 -74.8250
      11 -75.0999      12 -74.7253      13 -74.6045      14 -75.0088      15 -74.8632
      16 -75.2578      17 -74.7217      18 -75.1408      19 -75.0561      20 -75.0885
      21 -75.2153      22 -75.1365      23 -75.1113      24 -75.2547      25 -75.3383
      26 -75.2030      27 -75.1124      28 -74.9416      29 -75.2626      30 -75.0411
      31 -75.1068      32 -74.6536      33 -75.0055      34 -74.6388      35 -75.1154
      36 -74.4885      37 -74.4033      38 -74.9965      39 -74.6653      40 -75.2638
      41 -74.4745      42 -75.1492      43 -75.0614      44 -75.0914      45 -75.2205
      46 -75.1317      47 -75.0852      48 -75.2556      49 -13.2525      50 -13.0734
      51 -12.9135      52 -12.8192      53 -12.8768      54 -12.8881      55 -13.2541
      56 -13.1412      57 -13.2314      58 -13.0697      59 -12.8499      60 -12.8138
      61 -12.8225      62 -12.8799      63 -13.2368      64 -13.1433      65 -80.0437
      66 -79.7827      67 -79.6841      68 -80.0345      69 -80.0445      70 -79.7714
      71 -79.6852      72 -80.0295      73 -74.9870      74 -74.6700      75 -74.5223
      76 -74.9460      77 -74.9844      78 -74.6650      79 -74.5242      80 -74.9334
      81 -99.4857      82 -99.6732      83 -99.3182      84 -99.0559      85 -99.4735
      86 -98.9950      87 -99.5274      88 -99.0287      89 -99.3914      90 -99.6572
      91 -99.5327      92 -99.4916      93 -99.4939      94 -99.6708      95 -99.3263
      96 -99.0749      97 -99.4552      98 -98.6488      99 -99.5156     100 -99.0365
     101 -99.3852     102 -99.6580     103 -99.5392     104 -99.4918
```

The point-charge model gives +0.027 eV for the images. Beyond 4.39 Å the 83 far atoms' potentials differ from the model's by +0.001 V, with a scatter of 0.053 V. So E_corr = 0.027 − (−1)(0.001) = +0.028 eV.

E_defect − E_perfect = −2387.7474 − (−2392.2462) = 4.499 eV.

With the second sampling of k the same atoms gave this.

```
   1 F= -.23875522E+04 E0= -.23875522E+04  d E =-.732106E-20  mag=     0.9997
```

There the difference is −2387.5522 − (−2392.0623) = 4.510 eV. The error bar is √(0.011² + 0.053² + 0.001²), which is rounded to 0.06 eV.

Against a free electron at the band's edge its energy is 4.499 + 0.028 + (−1)(4.854) = −0.33 ± 0.06 eV, or −0.02 eV with the edge of r²SCAN+rVV10. A negative value means that it traps itself.

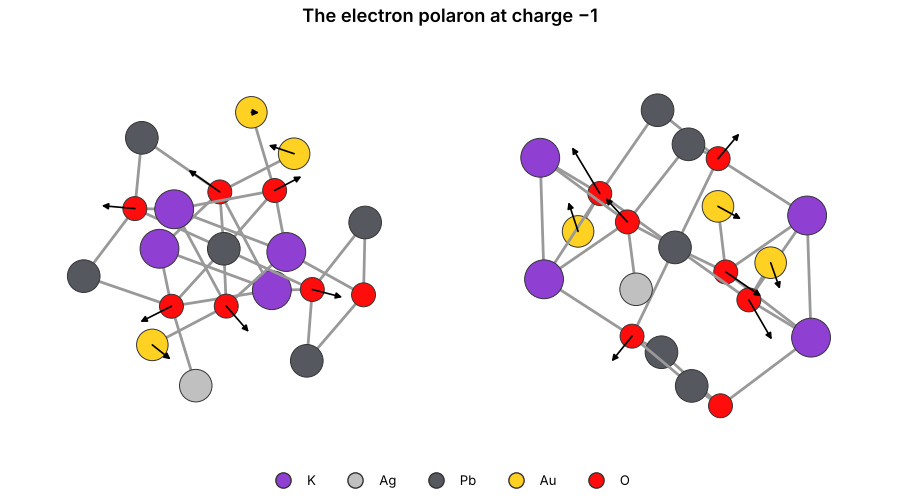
The relaxed atoms within 4.1 Å of the electron polaron at charge −1, in two views. An arrow starts at an atom's new place and shows the move that brought it there, 6 times enlarged, where that is over 0.1 Å.

### All the formation energies

| Defect | Charge | Ag-rich (eV) | Ag-poor (eV) | Error bar (eV) |
|---|---|---|---|---|
| K vacancy | −1 | 1.30 | 1.30 | 0.06 |
| K interstitial | +1 | 0.14 | 0.14 | 0.07 |
| K interstitial | 0 | 2.08 | 2.08 | 0.03 |
| K interstitial | −1 | 3.65 | 3.65 | 0.29 |
| K-on-Ag antisite | +2 | 2.04 | 1.94 | 0.66 |
| K-on-Ag antisite | 0 | 0.97 | 0.88 | 0.05 |
| K-on-Pb antisite | −1 | 1.34 | 1.34 | 0.11 |
| K-on-Au antisite | 0 | 0.99 | 1.09 | 0.02 |
| K-on-Au antisite | −1 | 3.06 | 3.16 | 0.37 |
| K-on-Au antisite | −2 | 4.20 | 4.29 | 1.17 |
| Ag vacancy | +1 | 1.63 | 1.53 | 0.11 |
| Ag vacancy | −1 | 1.94 | 1.84 | 0.07 |
| Ag interstitial | +1 | 0.04 | 0.13 | 0.07 |
| Ag interstitial | 0 | 2.08 | 2.18 | 0.03 |
| Ag interstitial | −1 | 3.10 | 3.20 | 0.30 |
| Ag-on-K antisite | 0 | 0.52 | 0.62 | 0.01 |
| Ag-on-K antisite | −1 | 2.52 | 2.61 | 0.36 |
| Ag-on-K antisite | −2 | 3.73 | 3.83 | 1.14 |
| Ag-on-Pb antisite | 0 | 1.39 | 1.48 | 0.06 |
| Ag-on-Pb antisite | −1 | 1.99 | 2.09 | 0.09 |
| Ag-on-Au antisite | 0 | −0.01 | 0.18 | 0.01 |
| Ag-on-Au antisite | −1 | 2.11 | 2.30 | 0.20 |
| Ag-on-Au antisite | −2 | 3.84 | 4.03 | 0.73 |
| Pb vacancy | 0 | 2.60 | 2.60 | 0.04 |
| Pb vacancy | −1 | 3.09 | 3.09 | 0.08 |
| Pb vacancy | −2 | 3.91 | 3.91 | 0.29 |
| Pb interstitial | +2 | 0.33 | 0.33 | 0.24 |
| Pb interstitial | +1 | 1.82 | 1.82 | 0.09 |
| Pb interstitial | 0 | 3.39 | 3.39 | 0.05 |
| Pb-on-K antisite | +1 | −0.09 | −0.09 | 0.07 |
| Pb-on-K antisite | 0 | 1.73 | 1.73 | 0.01 |
| Pb-on-K antisite | −1 | 3.03 | 3.03 | 0.15 |
| Pb-on-Ag antisite | +1 | 0.19 | 0.09 | 0.11 |
| Pb-on-Ag antisite | 0 | 2.15 | 2.05 | 0.08 |
| Pb-on-Ag antisite | −1 | 4.35 | 4.25 | 0.15 |
| Pb-on-Au antisite | +1 | 0.17 | 0.27 | 0.07 |
| Pb-on-Au antisite | 0 | 2.10 | 2.20 | 0.05 |
| Pb-on-Au antisite | −1 | 4.28 | 4.37 | 0.09 |
| Au vacancy | 0 | 1.22 | 1.31 | 0.06 |
| Au vacancy | −1 | 1.70 | 1.79 | 0.10 |
| Au vacancy | −2 | 3.50 | 3.60 | 0.77 |
| Au vacancy | −3 | 4.76 | 4.85 | 1.94 |
| Au interstitial | +1 | 0.98 | 0.89 | 0.08 |
| Au-on-K antisite | +1 | 1.01 | 0.91 | 0.08 |
| Au-on-K antisite | 0 | 1.24 | 1.15 | 0.02 |
| Au-on-Ag antisite | 0 | 0.01 | −0.18 | 0.01 |
| Au-on-Pb antisite | +1 | 0.84 | 0.74 | 0.06 |
| Au-on-Pb antisite | 0 | 1.61 | 1.51 | 0.02 |
| Au-on-Pb antisite | −1 | 2.62 | 2.52 | 0.09 |
| O vacancy | +2 | 0.25 | 0.25 | 0.32 |
| O vacancy | +1 | 0.89 | 0.89 | 0.08 |
| O vacancy | 0 | 1.51 | 1.51 | 0.02 |
| O interstitial | 0 | 1.16 | 1.16 | 0.01 |
| O interstitial | −1 | 2.48 | 2.48 | 0.08 |
| O interstitial | −2 | 3.83 | 3.83 | 0.31 |

These are for a Fermi level at the valence band's top, and each grows by its charge times the Fermi level.

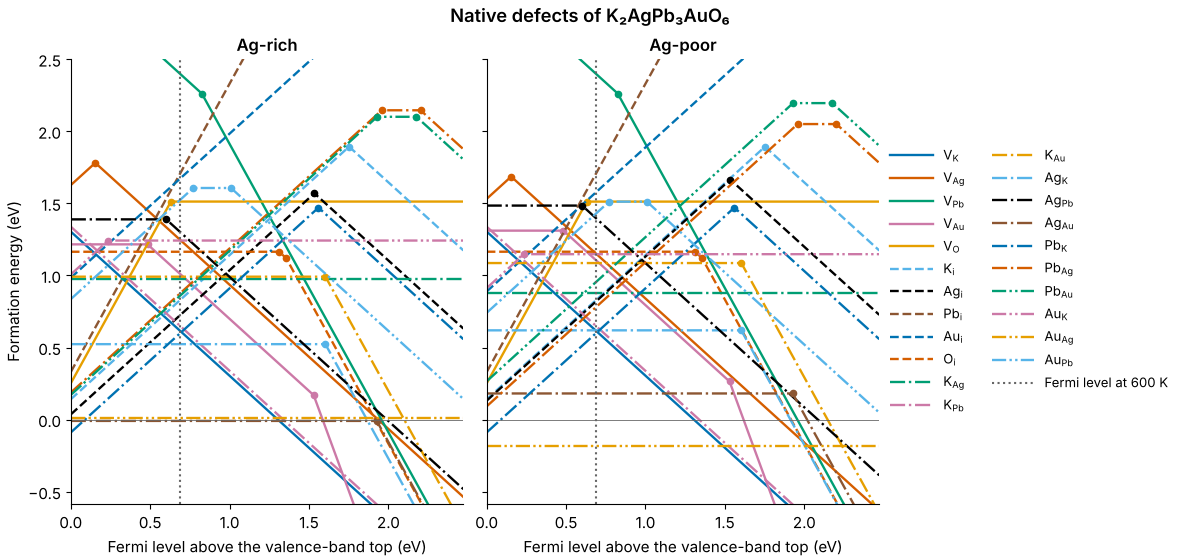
Each defect's formation energy against the Fermi level, in the lowest of the charge states that gave an energy, under Ag-rich and Ag-poor conditions. A line's slope is the charge, and a dot is a transition level. Vacancies (V) are solid, interstitials (i) dashed and antisites dash-dotted. The dotted line is the Fermi level at which the undoped crystal is neutral at 600 K. Lines above 2.5 eV or below −0.6 eV are cut off.

| Defect | Transition levels (eV above the valence band's top) |
|---|---|
| K vacancy | −1 throughout, of the charges tried |
| K interstitial | (+1/−1) at 1.75 ± 0.15 |
| K-on-Ag antisite | 0 throughout, of the charges tried |
| K-on-Pb antisite | −1 throughout, of the charges tried |
| K-on-Au antisite | (0/−2) at 1.60 ± 0.58 |
| Ag vacancy | (+1/−1) at 0.15 ± 0.07 |
| Ag interstitial | (+1/−1) at 1.53 ± 0.15 |
| Ag-on-K antisite | (0/−2) at 1.60 ± 0.57 |
| Ag-on-Pb antisite | (0/−1) at 0.60 ± 0.08 |
| Ag-on-Au antisite | (0/−2) at 1.93 ± 0.36 |
| Pb vacancy | (0/−1) at 0.48 ± 0.06; (−1/−2) at 0.83 ± 0.29 |
| Pb interstitial | (+2/+1) at 1.49 ± 0.25; (+1/0) at 1.57 ± 0.08 |
| Pb-on-K antisite | (+1/−1) at 1.56 ± 0.08 |
| Pb-on-Ag antisite | (+1/0) at 1.96 ± 0.08; (0/−1) at 2.20 ± 0.09 |
| Pb-on-Au antisite | (+1/0) at 1.93 ± 0.08; (0/−1) at 2.18 ± 0.08 |
| Au vacancy | (0/−1) at 0.48 ± 0.08; (−1/−3) at 1.53 ± 0.97 |
| Au interstitial | +1 throughout, of the charges tried |
| Au-on-K antisite | (+1/0) at 0.24 ± 0.08 |
| Au-on-Ag antisite | 0 throughout, of the charges tried |
| Au-on-Pb antisite | (+1/0) at 0.77 ± 0.06; (0/−1) at 1.01 ± 0.08 |
| O vacancy | (+2/0) at 0.63 ± 0.16 |
| O interstitial | (0/−1) at 1.31 ± 0.08; (−1/−2) at 1.36 ± 0.32 |

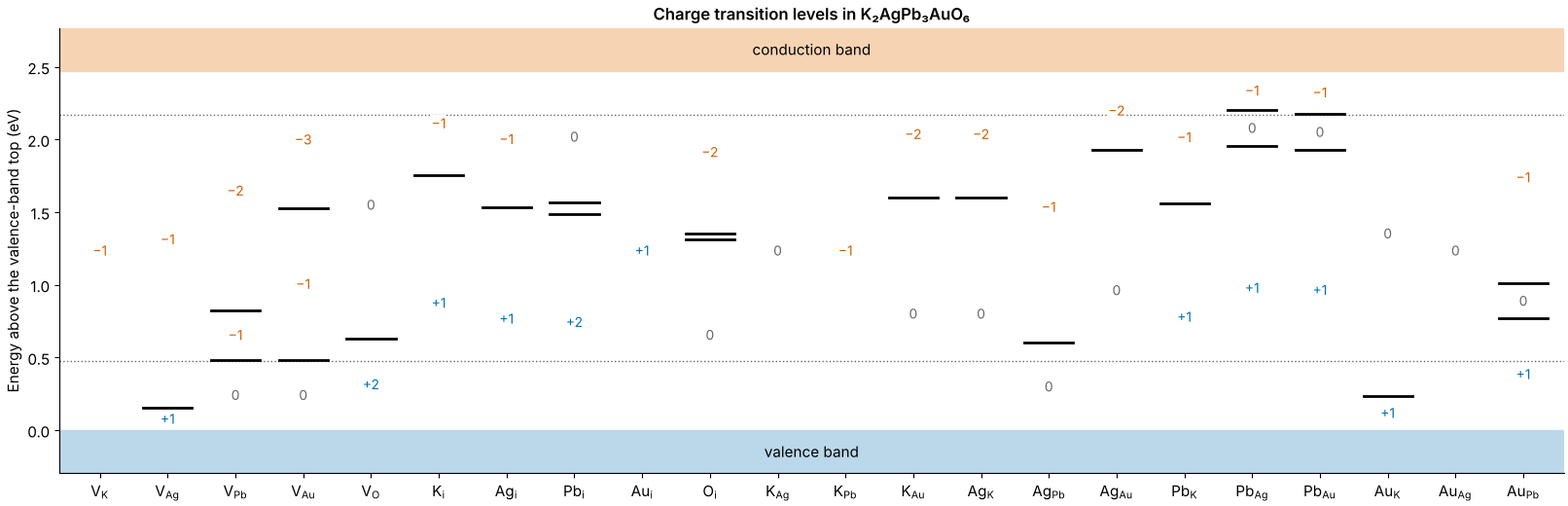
Each defect's transition levels in the gap, as black bars, with the charge that it takes for a Fermi level between them. Only some charges were tried, so a level can be missing, most of all for a dear defect. A defect without a bar keeps one of those charges across the gap, and a range too narrow for a label has none. The band edges are HSE06's, and the dotted lines are those of r²SCAN+rVV10.

### Disorder that keeps the composition

A set of defects that changes neither the composition nor the charge has an energy that depends on no chemical potential or band edge. Its members are far apart, and take the cheapest of their calculated charges that cancel, one for each kind. Where a charge gave no energy, that can force unlikely ones, and the sum is only an upper bound. In its error bar their changes with k add with their signs.

| Set | Defects | Their E_f against the pure elements (eV) | Sum (eV) | For each defect (eV) |
|---|---|---|---|---|
| Ag–Au exchange | Ag-on-Au antisite at 0, Au-on-Ag antisite at 0 | (0.08) + (−0.08) | 0.00 ± 0.01 | 0.00 |
| K–Pb exchange | K-on-Pb antisite at −1, Pb-on-K antisite at +1 | (0.82) + (0.43) | 1.25 ± 0.13 | 0.62 |
| K Frenkel pair | K vacancy at −1, K interstitial at +1 | (3.45) + (−2.01) | 1.44 ± 0.09 | 0.72 |
| K–Ag exchange | K-on-Ag antisite at 0, Ag-on-K antisite at 0 | (−1.20) + (2.69) | 1.50 ± 0.05 | 0.75 |
| Ag Frenkel pair | Ag vacancy at −1, Ag interstitial at +1 | (1.91) + (0.06) | 1.97 ± 0.09 | 0.99 |
| Ag–Pb exchange | Ag-on-Pb antisite at −1, Pb-on-Ag antisite at +1 | (3.64) + (−1.46) | 2.18 ± 0.16 | 1.09 |
| K–Au exchange | K-on-Au antisite at 0, Au-on-K antisite at 0 | (−1.09) + (3.32) | 2.23 ± 0.02 | 1.12 |
| O Frenkel pair | O vacancy at 0, O interstitial at 0 | (2.38) + (0.30) | 2.68 ± 0.01 | 1.34 |
| Au Frenkel pair | Au vacancy at −1, Au interstitial at +1 | (1.77) + (0.91) | 2.68 ± 0.14 | 1.34 |
| Pb–Au exchange | Pb-on-Au antisite at +1, Au-on-Pb antisite at −1 | (−1.39) + (4.17) | 2.79 ± 0.13 | 1.39 |
| Schottky set | Ag vacancy at −1, Au vacancy at 0, 2 × K vacancy at −1, 6 × O vacancy at +1, 3 × Pb vacancy at −1 | (1.91) + (1.29) + 2 × (3.45) + 6 × (1.76) + 3 × (4.71), with 13 atoms returned to the crystal at −1.111 each | 20.38 ± 0.57 | 1.57 |
| Pb Frenkel pair | Pb vacancy at −2, Pb interstitial at +2 | (5.54) + (−1.30) | 4.24 ± 0.38 | 2.12 |

### A larger supercell

The error bars leave out the supercell's size, so the leading defects were relaxed again in 208 atoms, a cell with edges of 13.30, 13.90 and 23.10 Å. Only the directions in which it grew are tested. Each started from the smaller cell's displacements, with the k-point (0.188, 0.228, 0.042).

The perfect supercell's runs took 4 min of wall time on 60 CPU cores. VASP's last iterations for it, and its energy in eV, were these.

```
       N       E                     dE             d eps       ncg     rms          rms(c)
...
DAV:   2    -0.478465101908E+04    0.36065E+00   -0.57180E+00  2505   0.469E+00    0.470E+00
DAV:   3    -0.478460978829E+04    0.41231E-01   -0.60724E-01  2145   0.136E+00    0.278E+00
DAV:   4    -0.478463059291E+04   -0.20805E-01   -0.25385E-01  2685   0.878E-01    0.949E-01
DAV:   5    -0.478462709086E+04    0.35020E-02   -0.65149E-02  2445   0.439E-01    0.348E-01
DAV:   6    -0.478462767606E+04   -0.58520E-03   -0.23523E-02  2280   0.214E-01    0.185E-01
DAV:   7    -0.478462747085E+04    0.20521E-03   -0.39598E-03  1950   0.102E-01
   1 F= -.47846275E+04 E0= -.47846275E+04  d E =-.497503E-19

  free  energy   TOTEN  =     -4784.62747085 eV
  energy  without entropy=    -4784.62747085  energy(sigma->0) =    -4784.62747085
```

It printed this electrostatic potential at each atom, as an electron's energy in eV. Its atoms are O 1 to 96, K 97 to 128, Ag 129 to 144, Au 145 to 160 and Pb 161 to 208.

```
       1 -75.1158       2 -75.1194       3 -74.8845       4 -74.9238       5 -75.0354
       6 -75.0348       7 -75.1256       8 -75.2426       9 -74.9341      10 -75.2032
      11 -75.0356      12 -75.0831      13 -74.9629      14 -74.9635      15 -75.2284
      16 -75.1737      17 -75.0724      18 -75.0628      19 -74.9701      20 -74.8541
      21 -75.1721      22 -74.9092      23 -75.0638      24 -75.0248      25 -75.1157
      26 -75.1213      27 -74.8852      28 -74.9254      29 -75.0353      30 -75.0344
      31 -75.1238      32 -75.2421      33 -74.9326      34 -75.2009      35 -75.0348
      36 -75.0848      37 -74.9629      38 -74.9635      39 -75.2264      40 -75.1734
      41 -75.0744      42 -75.0625      43 -74.9702      44 -74.8539      45 -75.1719
      46 -74.9088      47 -75.0623      48 -75.0239      49 -75.1138      50 -75.1195
      51 -74.8845      52 -74.9255      53 -75.0344      54 -75.0341      55 -75.1236
      56 -75.2426      57 -74.9338      58 -75.2004      59 -75.0365      60 -75.0853
      61 -74.9628      62 -74.9634      63 -75.2268      64 -75.1733      65 -75.0746
      66 -75.0641      67 -74.9702      68 -74.8540      69 -75.1721      70 -74.9086
      71 -75.0625      72 -75.0245      73 -75.1149      74 -75.1176      75 -74.8846
      76 -74.9253      77 -75.0345      78 -75.0335      79 -75.1247      80 -75.2427
      81 -74.9331      82 -75.2033      83 -75.0356      84 -75.0848      85 -74.9632
      86 -74.9636      87 -75.2289      88 -75.1740      89 -75.0743      90 -75.0620
      91 -74.9714      92 -74.8560      93 -75.1704      94 -74.9089      95 -75.0626
      96 -75.0258      97 -13.0704      98 -12.9039      99 -13.1521     100 -12.9341
     101 -13.1053     102 -12.9705     103 -13.0533     104 -12.9551     105 -13.0706
     106 -12.9040     107 -13.1521     108 -12.9340     109 -13.1053     110 -12.9705
     111 -13.0533     112 -12.9552     113 -13.0705     114 -12.9040     115 -13.1520
     116 -12.9343     117 -13.1053     118 -12.9706     119 -13.0532     120 -12.9553
     121 -13.0706     122 -12.9041     123 -13.1521     124 -12.9343     125 -13.1054
     126 -12.9706     127 -13.0534     128 -12.9554     129 -79.7961     130 -79.7375
     131 -79.7958     132 -79.8346     133 -79.7957     134 -79.7374     135 -79.7961
     136 -79.8348     137 -79.7958     138 -79.7379     139 -79.7958     140 -79.8348
     141 -79.7959     142 -79.7377     143 -79.7963     144 -79.8349     145 -74.8158
     146 -74.7974     147 -74.8222     148 -74.8591     149 -74.8156     150 -74.7973
     151 -74.8224     152 -74.8595     153 -74.8158     154 -74.7976     155 -74.8224
     156 -74.8594     157 -74.8156     158 -74.7976     159 -74.8226     160 -74.8597
     161 -99.4087     162 -99.4062     163 -99.2697     164 -99.4650     165 -99.4066
     166 -99.3494     167 -99.4369     168 -99.4369     169 -99.3076     170 -99.3907
     171 -99.4326     172 -99.2371     173 -99.4082     174 -99.4059     175 -99.2692
     176 -99.4650     177 -99.4067     178 -99.3497     179 -99.4368     180 -99.4366
     181 -99.3077     182 -99.3908     183 -99.4327     184 -99.2371     185 -99.4085
     186 -99.4062     187 -99.2699     188 -99.4647     189 -99.4066     190 -99.3499
     191 -99.4365     192 -99.4367     193 -99.3076     194 -99.3907     195 -99.4324
     196 -99.2372     197 -99.4086     198 -99.4063     199 -99.2699     200 -99.4651
     201 -99.4068     202 -99.3499     203 -99.4372     204 -99.4372     205 -99.3080
     206 -99.3911     207 -99.4327     208 -99.2371
```

#### The Ag-on-Au antisite at 0

VASP's energies, step by step, were these.

```
   1 F= -.47551753E+04 E0= -.47551753E+04  d E =-.316220E-24
   1 F= -.47551897E+04 E0= -.47551897E+04  d E =-.475519E+04
   2 F= -.47551923E+04 E0= -.47551923E+04  d E =-.475519E+04
   3 F= -.47551937E+04 E0= -.47551937E+04  d E =-.475519E+04
   1 F= -.47551942E+04 E0= -.47551942E+04  d E =-.815063E-15
   1 F= -.47550400E+04 E0= -.47550400E+04  d E =-.197753E-12
   1 F= -.47551940E+04 E0= -.47551940E+04  d E =-.999781E-15

  free  energy   TOTEN  =     -4755.19397812 eV
  energy  without entropy=    -4755.19397812  energy(sigma->0) =    -4755.19397812
```

The difference from the perfect cell is −4755.1940 − (−4784.6275) = 29.433 eV. So the formation energy changes by (29.433) − (29.431) = 0.00 eV. The relaxation took 53 min of wall time on 60 CPU cores.

#### The Au-on-Ag antisite at 0

VASP's energies, step by step, were these.

```
   1 F= -.48140407E+04 E0= -.48140407E+04  d E =-.255781E-14
   1 F= -.48140558E+04 E0= -.48140558E+04  d E =-.481406E+04
   2 F= -.48140595E+04 E0= -.48140595E+04  d E =-.481406E+04
   3 F= -.48140608E+04 E0= -.48140608E+04  d E =-.481406E+04
   1 F= -.48140613E+04 E0= -.48140613E+04  d E =-.292930E-18

  free  energy   TOTEN  =     -4814.06131442 eV
  energy  without entropy=    -4814.06131442  energy(sigma->0) =    -4814.06131442
```

The difference from the perfect cell is −4814.0613 − (−4784.6275) = −29.434 eV. So the formation energy changes by (−29.434) − (−29.432) = 0.00 eV. The relaxation took 12 min of wall time on 60 CPU cores.

The tables and diagrams keep the smaller cell's energies, so that all the defects are treated alike.

### Equilibrium

A charge state's concentration is its sites per cm³ times exp(−E_f/kT), held below the number of sites, which a defect's charges share, and the Fermi level is where all charges cancel. Different defects don't compete for a site. Only the chosen site and its equivalents are counted. The entropy of vibrations and of spins is left out, as are clusters of defects. Free carriers follow Boltzmann's statistics in one parabolic valley, whose mass comes from the curvatures along x, y and z at the band's very edge. Those are taken from the calculation that relaxed the crystal. In a band this undercounts the states, and so the carriers, if there are several valleys, other bands near the edge, or a heavy direction between the axes. For holes the inverse masses along x, y and z are 1.024, 0.446 and 1.449, so the mass is (1² × 0.98 × 2.24 × 0.69)^(1/3) = 1.15, where the first factor is the edge's degeneracy. For electrons the inverse masses along x, y and z are 1.218, 1.942 and 1.774, so the mass is (1² × 0.82 × 0.51 × 0.56)^(1/3) = 0.62, where the first factor is the edge's degeneracy. A band then offers 2(2πmkT/h²)^(3/2) states, which at 600 K is 8.7×10¹⁹ cm⁻³ for holes and 3.5×10¹⁹ cm⁻³ for electrons. Self-trapped carriers count towards the neutrality too, with one site on each ion of the kind that holds them. The temperatures are chosen to show the trend, and aren't a recipe for growth. The crystal may not survive the higher ones.

#### Ag-rich

|  | 450 K | 600 K | 750 K | 900 K | E_f at 600 K (eV) |
|---|---|---|---|---|---|
| Fermi level (eV) | 0.69 | 0.69 | 0.69 | 0.69 |  |
| Ag-on-Au antisite at 0 (cm⁻³) | 5.9×10²⁰ | 5.8×10²⁰ | 5.7×10²⁰ | 5.6×10²⁰ | −0.01 |
| Au-on-Ag antisite at 0 (cm⁻³) | 4.8×10²⁰ | 4.9×10²⁰ | 5.0×10²⁰ | 5.0×10²⁰ | 0.01 |
| Ag-on-K antisite at 0 (cm⁻³) | 1.5×10¹⁵ | 4.3×10¹⁶ | 3.2×10¹⁷ | 1.2×10¹⁸ | 0.52 |
| Pb-on-K antisite at +1 (cm⁻³) | 1.9×10¹⁴ | 9.7×10¹⁵ | 1.0×10¹⁷ | 4.6×10¹⁷ | 0.60 |
| K vacancy at −1 (cm⁻³) | 1.4×10¹⁴ | 7.2×10¹⁵ | 7.7×10¹⁶ | 3.8×10¹⁷ | 0.61 |
| K-on-Pb antisite at −1 (cm⁻³) | 5.9×10¹³ | 3.7×10¹⁵ | 4.5×10¹⁶ | 2.5×10¹⁷ | 0.65 |
| Ag interstitial at +1 (cm⁻³) | 7.7×10¹² | 8.6×10¹⁴ | 1.4×10¹⁶ | 9.2×10¹⁶ | 0.72 |
| K interstitial at +1 (cm⁻³) | 5.1×10¹¹ | 1.1×10¹⁴ | 2.8×10¹⁵ | 2.4×10¹⁶ | 0.83 |
| Pb-on-Au antisite at +1 (cm⁻³) | 2.4×10¹¹ | 6.3×10¹³ | 1.8×10¹⁵ | 1.6×10¹⁶ | 0.86 |
| Pb-on-Ag antisite at +1 (cm⁻³) | 1.5×10¹¹ | 4.6×10¹³ | 1.4×10¹⁵ | 1.3×10¹⁶ | 0.88 |
| K-on-Ag antisite at 0 (cm⁻³) | 1.3×10¹⁰ | 7.1×10¹² | 3.0×10¹⁴ | 3.8×10¹⁵ | 0.97 |
| K-on-Au antisite at 0 (cm⁻³) | 8.4×10⁹ | 5.0×10¹² | 2.3×10¹⁴ | 3.0×10¹⁵ | 0.99 |
| Au vacancy at −1 (cm⁻³) | 5.5×10⁹ | 3.5×10¹² | 1.7×10¹⁴ | 2.4×10¹⁵ | 1.01 |
| O interstitial at 0 (cm⁻³) | 9.7×10⁷ | 1.8×10¹¹ | 1.6×10¹³ | 3.2×10¹⁴ | 1.16 |
| Free holes (cm⁻³) | 1.0×10¹² | 1.4×10¹⁴ | 2.9×10¹⁵ | 2.2×10¹⁶ |  |
| Free electrons (cm⁻³) | under 1 | 3.6×10⁴ | 5.0×10⁷ | 6.6×10⁹ |  |
| Fermi level after cooling to 300 K (eV) | 0.45 | 0.32 | 0.24 | 0.19 |  |
| Free holes after cooling (cm⁻³) | 1.0×10¹² | 1.4×10¹⁴ | 2.7×10¹⁵ | 2.0×10¹⁶ |  |
| Free electrons after cooling (cm⁻³) | under 1 | under 1 | under 1 | under 1 |  |
| Self-trapped electrons (cm⁻³) | 6.6×10⁵ | 7.5×10⁹ | 2.1×10¹² | 9.0×10¹³ |  |
| Self-trapped electrons after cooling (cm⁻³) | under 1 | under 1 | under 1 | under 1 |  |

The neutrality was solved again 300 times, with each formation and trapping energy drawn independently from its error bar. The middle 68% of those put the Fermi level at 600 K at 0.56 to 0.71 eV and the Ag-on-Au antisite at 0 at 5.2×10²⁰ to 6.2×10²⁰ cm⁻³, and after cooling gave 8.9×10¹¹ to 5.4×10¹⁴ free holes and under 1 free electrons per cm³.

When Ag-rich, the Ag-on-Au antisite at 0 fills 54% of the sites equivalent to its own at 600 K, which is beyond the dilute limit, so the figures only show that such disorder is easy.

#### Ag-poor

|  | 450 K | 600 K | 750 K | 900 K | E_f at 600 K (eV) |
|---|---|---|---|---|---|
| Fermi level (eV) | 0.69 | 0.69 | 0.69 | 0.69 |  |
| Au-on-Ag antisite at 0 (cm⁻³) | 1.0×10²¹ | 1.0×10²¹ | 1.0×10²¹ | 9.7×10²⁰ | −0.18 |
| Ag-on-Au antisite at 0 (cm⁻³) | 9.8×10¹⁸ | 3.1×10¹⁹ | 6.0×10¹⁹ | 9.3×10¹⁹ | 0.18 |
| Pb-on-K antisite at +1 (cm⁻³) | 2.0×10¹⁴ | 9.9×10¹⁵ | 1.0×10¹⁷ | 4.8×10¹⁷ | 0.60 |
| K vacancy at −1 (cm⁻³) | 1.4×10¹⁴ | 7.0×10¹⁵ | 7.4×10¹⁶ | 3.7×10¹⁷ | 0.62 |
| Ag-on-K antisite at 0 (cm⁻³) | 1.2×10¹⁴ | 6.7×10¹⁵ | 7.3×10¹⁶ | 3.6×10¹⁷ | 0.62 |
| K-on-Pb antisite at −1 (cm⁻³) | 5.9×10¹³ | 3.6×10¹⁵ | 4.4×10¹⁶ | 2.4×10¹⁷ | 0.65 |
| Pb-on-Ag antisite at +1 (cm⁻³) | 1.8×10¹² | 3.0×10¹⁴ | 6.2×10¹⁵ | 4.6×10¹⁶ | 0.78 |
| Ag interstitial at +1 (cm⁻³) | 6.7×10¹¹ | 1.4×10¹⁴ | 3.4×10¹⁵ | 2.8×10¹⁶ | 0.82 |
| K interstitial at +1 (cm⁻³) | 5.2×10¹¹ | 1.2×10¹⁴ | 2.9×10¹⁵ | 2.5×10¹⁶ | 0.83 |
| K-on-Ag antisite at 0 (cm⁻³) | 1.6×10¹¹ | 4.5×10¹³ | 1.3×10¹⁵ | 1.3×10¹⁶ | 0.88 |
| Pb-on-Au antisite at +1 (cm⁻³) | 2.1×10¹⁰ | 1.0×10¹³ | 4.2×10¹⁴ | 4.9×10¹⁵ | 0.95 |
| K-on-Au antisite at 0 (cm⁻³) | 7.3×10⁸ | 8.0×10¹¹ | 5.4×10¹³ | 8.8×10¹⁴ | 1.09 |
| Au vacancy at −1 (cm⁻³) | 4.6×10⁸ | 5.4×10¹¹ | 3.8×10¹³ | 6.7×10¹⁴ | 1.11 |
| Au-on-K antisite at 0 (cm⁻³) | 1.5×10⁸ | 2.4×10¹¹ | 2.1×10¹³ | 4.0×10¹⁴ | 1.15 |
| Free holes (cm⁻³) | 1.0×10¹² | 1.5×10¹⁴ | 3.0×10¹⁵ | 2.3×10¹⁶ |  |
| Free electrons (cm⁻³) | under 1 | 3.6×10⁴ | 4.8×10⁷ | 6.4×10⁹ |  |
| Fermi level after cooling to 300 K (eV) | 0.44 | 0.32 | 0.24 | 0.19 |  |
| Free holes after cooling (cm⁻³) | 1.0×10¹² | 1.5×10¹⁴ | 2.9×10¹⁵ | 2.2×10¹⁶ |  |
| Free electrons after cooling (cm⁻³) | under 1 | under 1 | under 1 | under 1 |  |
| Self-trapped electrons (cm⁻³) | 6.5×10⁵ | 7.3×10⁹ | 2.0×10¹² | 8.6×10¹³ |  |
| Self-trapped electrons after cooling (cm⁻³) | under 1 | under 1 | under 1 | under 1 |  |

The neutrality was solved again 300 times, with each formation and trapping energy drawn independently from its error bar. The middle 68% of those put the Fermi level at 600 K at 0.58 to 0.71 eV and the Au-on-Ag antisite at 0 at 1.0×10²¹ cm⁻³, and after cooling gave 8.6×10¹² to 5.6×10¹⁴ free holes and under 1 free electrons per cm³.

When Ag-poor, the Au-on-Ag antisite at 0 fills 97% of the sites equivalent to its own at 600 K, which is beyond the dilute limit, so the figures only show that such disorder is easy.

In cooling, each kind of defect keeps the number that it had when hot, and only its charge changes.

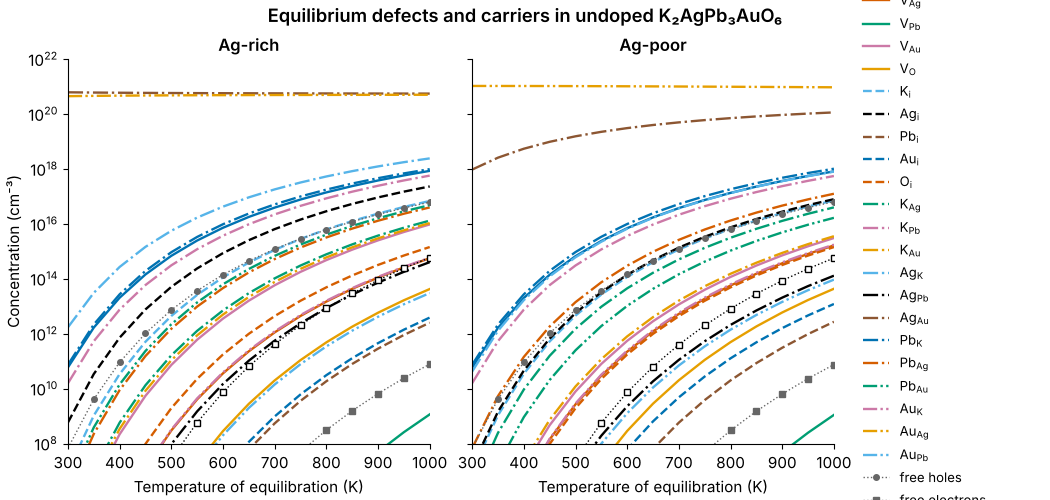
The concentrations of defects, summed over their charge states, and of carriers, if the crystal reaches equilibrium at each temperature. The formation energies and chemical potentials are those at 0 K. Two defects that compensate each other have nearly the same curve, so one can hide the other. What stays below the axis is left out.

#### With the masses of the whole bands

The calculation of the carriers' transport fitted the whole of its own r²SCAN bands, and gave density-of-states masses at 300 K of 1.75 for holes and 0.68 for electrons. Such masses change with the temperature, but held at those values they make 2(2πmkT/h²)^(3/2) at 600 K 1.6×10²⁰ and 4.0×10¹⁹ cm⁻³. Solving the neutrality again with them shows how much the masses matter.

| Condition | Fermi level at 600 K (eV) | Free holes (cm⁻³) | Free electrons (cm⁻³) | Holes after cooling (cm⁻³) | Electrons after cooling (cm⁻³) |
|---|---|---|---|---|---|
| Ag-rich | 0.69 | 2.7×10¹⁴ | 4.2×10⁴ | 2.6×10¹⁴ | under 1 |
| Ag-poor | 0.69 | 2.7×10¹⁴ | 4.1×10⁴ | 2.7×10¹⁴ | under 1 |

Everything else here keeps the masses at the edges.

### Limits on doping

Doping moves the Fermi level towards a band, which makes the defects of opposite sign cheaper, and it stops where one of them costs nothing. Each limit is taken at the point of the chemical potentials' region that favours it most, which a linear programme finds, and which can lie between corners. For p-type doping that is Δμ = −2.15 eV for K, −0.07 eV for Ag, −1.63 eV for Pb, 0.03 eV for Au and −0.87 eV for O. For n-type doping that is Δμ = −2.15 eV for K, −0.07 eV for Ag, −1.63 eV for Pb, 0.03 eV for Au and −0.87 eV for O. Even under the best conditions for p-type doping, the Pb-on-K antisite at +1 costs nothing once the Fermi level falls to 0.09 eV, which is 0.09 eV short of the valence band. Even under the best conditions for n-type doping, the K vacancy at −1 costs nothing once the Fermi level rises to 1.30 eV, which is 1.17 eV short of the conduction band. This says nothing of whether a suitable dopant exists.

### Limits

The supercell has 104 atoms. In 208 atoms the energy changed by 0.00 eV for the Ag-on-Au antisite at 0 and 0.00 eV for the Au-on-Ag antisite at 0. Each kind was calculated on one site, from one start for each charge, except for the few that were started again, where the lowest corrected formation energy counts. Clusters and impurities are left out, so the commonest defect is only that among defects of single atoms. In 1 of the states that count the energy had nearly stopped falling, but a force of over 0.1 eV/Å was left. The error bars cover the k-points, the charge correction and the unfinished relaxation, and leave out the cell's size, the functional and any lower minimum that no start found. The two functionals put the valence and conduction edges 0.47 and 0.30 eV apart. A level's distance from an edge depends on the functional by at least that much, and by more for any that gives a wider gap than HSE06. A level outside the semilocal gap is in the gap only by that shift, and may really be shallow. Charges beyond those listed weren't tried. Semilocal DFT tends to bind holes too weakly. Only one of the polymorph's orderings was used, and it stands for orderings with 52% of the weight at 300 K.

